# Simulated properties of Cs2KZn6H12Au3N6O30, polymorph F2

The nominal charges in Cs2KZn6H12Au3N6O30 are Cs +1, K +1, Zn +2, H +1, Au +1, N +5 and O -2. A structure search gave the polymorphs and their orderings their names. “The learned potential” is the interatomic potential of that search. Our DFT code, like VASP, is a plane-wave DFT code. These logs supplement a report on the compound, whose other calculations supply the inputs that aren't derived here.

F2-1, one ordering of polymorph F2, as partly relaxed in r²SCAN+rVV10 with no U, in fractional coordinates:
P1; a 8.166, b 8.167, c 12.541, α 103.5, β 90.6, γ 112.4
Cs 0.073 0.920 0.509
Cs 0.605 0.144 0.450
K 0.322 0.607 0.684
Zn 0.863 0.427 0.822
Zn 0.655 0.073 0.967
Zn 0.538 0.379 0.942
Zn 0.204 0.463 0.973
Zn 0.871 0.564 0.101
Zn 0.533 0.808 0.140
H 0.051 0.927 0.158
H 0.742 0.836 0.814
H 0.358 0.958 0.852
H 0.730 0.134 0.167
H 0.288 0.247 0.057
H 0.059 0.276 0.791
H 0.259 0.824 0.213
H 0.061 0.390 0.139
H 0.580 0.312 0.130
H 0.502 0.682 0.943
H 0.802 0.693 0.936
H 0.602 0.126 0.781
Au 0.287 0.651 0.343
Au 0.023 0.050 0.930
Au 0.227 0.851 0.010
N 0.063 0.361 0.433
N 0.885 0.554 0.635
N 0.752 0.704 0.287
N 0.325 0.220 0.262
N 0.687 0.928 0.653
N 0.378 0.266 0.716
O 0.763 0.879 0.895
O 0.075 0.817 0.137
O 0.702 0.023 0.108
O 0.398 0.892 0.894
O 0.090 0.405 0.823
O 0.277 0.247 0.979
O 0.223 0.218 0.185
O 0.707 0.792 0.366
O 0.310 0.115 0.738
O 0.828 0.058 0.650
O 0.217 0.505 0.456
O 0.018 0.673 0.696
O 0.689 0.781 0.667
O 0.365 0.283 0.621
O 0.021 0.283 0.508
O 0.855 0.548 0.538
O 0.852 0.625 0.295
O 0.261 0.154 0.339
O 0.696 0.693 0.187
O 0.773 0.430 0.675
O 0.539 0.943 0.644
O 0.491 0.288 0.260
O 0.973 0.318 0.345
O 0.460 0.411 0.793
O 0.646 0.325 0.066
O 0.463 0.616 0.999
O 0.044 0.448 0.084
O 0.368 0.822 0.246
O 0.667 0.209 0.851
O 0.800 0.576 0.946
Cs has 9 or 11 O at 2.99–3.43 Å; K has 9 O at 2.73–3.19 Å; Zn has 4 to 6 O at 1.91–2.24 Å; H has 1 O at 0.96–0.99 Å; Au has 2 O at 2.00–2.06 Å; N has 3 O at 1.22–1.32 Å.
By those neighbours, the Cs polyhedra share corners, edges and faces with one another and form sheets; no two K share an anion; the Zn polyhedra share corners and edges with one another and form sheets; no two H share an anion; no two Au share an anion; no two N share an anion. All the bonds between cations and anions together form a three-dimensional network.

F2-2, an ordering of polymorph F2, as relaxed in r²SCAN+rVV10 with no U, in fractional coordinates:
P1; a 8.213, b 8.287, c 12.235, α 90.0, β 104.0, γ 112.4
Cs 0.100 0.937 0.497
Cs 0.385 0.647 0.342
K 0.849 0.408 0.548
Zn 0.560 0.134 0.172
Zn 0.915 0.334 0.024
Zn 0.612 0.459 0.048
Zn 0.542 0.799 0.023
Zn 0.424 0.127 0.889
Zn 0.188 0.481 0.855
H 0.064 0.950 0.829
H 0.136 0.232 0.187
H 0.032 0.630 0.137
H 0.878 0.248 0.821
H 0.744 0.706 0.926
H 0.701 0.937 0.216
H 0.151 0.730 0.763
H 0.606 0.959 0.855
H 0.682 0.407 0.858
H 0.316 0.515 0.057
H 0.298 0.203 0.059
H 0.865 0.382 0.216
Au 0.373 0.739 0.662
Au 0.939 0.966 0.061
Au 0.136 0.765 0.975
N 0.697 0.003 0.629
N 0.465 0.130 0.373
N 0.301 0.271 0.706
N 0.778 0.655 0.719
N 0.015 0.251 0.354
N 0.774 0.623 0.285
O 0.106 0.222 0.105
O 0.173 0.925 0.849
O 0.982 0.302 0.886
O 0.094 0.590 0.091
O 0.576 0.908 0.172
O 0.745 0.716 0.007
O 0.774 0.760 0.792
O 0.230 0.323 0.621
O 0.924 0.677 0.261
O 0.878 0.114 0.350
O 0.570 0.851 0.582
O 0.344 0.995 0.317
O 0.158 0.244 0.340
O 0.764 0.629 0.384
O 0.822 0.068 0.584
O 0.487 0.163 0.475
O 0.372 0.163 0.703
O 0.849 0.713 0.641
O 0.305 0.324 0.806
O 0.573 0.242 0.323
O 0.010 0.399 0.373
O 0.711 0.492 0.725
O 0.682 0.074 0.713
O 0.626 0.562 0.206
O 0.665 0.346 0.926
O 0.383 0.544 0.000
O 0.541 0.959 0.911
O 0.165 0.627 0.733
O 0.782 0.322 0.144
O 0.413 0.206 0.048
Cs has 8 or 10 O at 2.97–3.31 Å; K has 8 O at 2.77–3.03 Å; Zn has 4 to 6 O at 1.90–2.33 Å; H has 1 O at 0.97–0.99 Å; Au has 2 O at 2.01–2.06 Å; N has 3 O at 1.22–1.31 Å.
By those neighbours, the Cs polyhedra share corners with one another and form sheets; no two K share an anion; the Zn polyhedra share corners and edges with one another and form sheets; no two H share an anion; no two Au share an anion; no two N share an anion. All the bonds between cations and anions together form a three-dimensional network.

A calculation below may use another cell or other axes, or relax the structure again.

## Charges and bonding of Cs2KZn6H12Au3N6O30 in polymorph F2

Values are weighted means over 2 orderings of this polymorph, ordering F2-1 (P1) (80%) and ordering F2-2 (P1) (20%), which together stand for 100% of its weight at 300 K. Each one's share includes the orderings that it stands for, which have no DFT of their own.

Bader's analysis divides space at the surfaces across which the electron density has no gradient, so that each nucleus has a basin. The basins were found in the density of all electrons, rebuilt from the projector-augmented waves, with the weights of Yu and Trinkle in critic2. The smooth valence density was then added up in them, since a grid can't resolve the cusps at the nuclei.

### Ordering F2-1 (P1)

The cell has 60 atoms, and these vectors in Å, which fix the axes x, y and z and all fractional coordinates: a₁ = (8.1661, 0.0278, -0.0188); a₂ = (-3.1318, 7.5427, 0.0002); a₃ = (-0.0886, -3.2052, 12.1245). The density is that of r²SCAN+rVV10 in VASP at 600 eV, on a 3×3×2 mesh of k-points, and is tabulated on a grid of 144×144×216 points.

```
       N       E                     dE             d eps       ncg     rms          rms(c)
DAV:   1    -0.585073257021E+03   -0.58507E+03   -0.94956E+00  7672   0.224E+01    0.453E+00
DAV:   2    -0.584955201779E+03    0.11806E+00   -0.12528E+00  8472   0.170E+01    0.501E+00
DAV:   3    -0.584962629317E+03   -0.74275E-02   -0.19056E-01  9064   0.315E+00    0.425E+00
DAV:   4    -0.584968327655E+03   -0.56983E-02   -0.66254E-02  8888   0.505E+00    0.132E+00
DAV:   5    -0.584951379551E+03    0.16948E-01   -0.38497E-02  8568   0.388E+00    0.635E-01
DAV:   6    -0.584950701748E+03    0.67780E-03   -0.26739E-02  9008   0.116E+00    0.418E-01
DAV:   7    -0.584950748921E+03   -0.47173E-04   -0.28954E-03  8680   0.691E-01    0.321E-01
DAV:   8    -0.584950208472E+03    0.54045E-03   -0.91438E-04  8872   0.486E-01    0.163E-01
DAV:   9    -0.584949931572E+03    0.27690E-03   -0.77196E-04  8232   0.346E-01    0.774E-02
DAV:  10    -0.584949916471E+03    0.15101E-04   -0.27816E-04  8160   0.138E-01    0.473E-02
DAV:  11    -0.584949899137E+03    0.17334E-04   -0.31284E-05  4104   0.691E-02
   1 F= -.58494990E+03 E0= -.58494990E+03  d E =-.134611E-23
```

This is critic2's table, with the atoms in order of atomic number. Volumes are in bohr³, each of 0.14818 Å³. The last column has the valence electrons in each basin, and the columns cp, ncp and mult, which label the sites, aren't used. Nor are Pop and Lap, the sums of the whole density and its Laplacian, which the cusps spoil.

```
* Integrated atomic properties
# Integrable properties 1 to 4
# Id   cp   ncp   Name  Z   mult     Volume            Pop             Lap          electrons
  1    1    1      H    1   --   1.95443884E+01  3.68578537E-01  5.56340820E-02  3.66175809E-01
  2    2    2      H    1   --   1.13418605E+01  3.50604903E-01 -4.75319650E-02  3.48208901E-01
  3    3    3      H    1   --   1.65265990E+01  3.90692636E-01  5.45455221E-02  3.88385466E-01
  4    4    4      H    1   --   2.02534885E+01  3.70564257E-01 -4.38506322E-02  3.68036982E-01
  5    5    5      H    1   --   1.03517357E+01  3.45267986E-01 -4.68752211E-03  3.42960236E-01
  6    6    6      H    1   --   1.65759715E+01  3.82883619E-01  2.03228479E-03  3.80482240E-01
  7    7    7      H    1   --   1.00006536E+01  3.49834243E-01 -2.00435029E-01  3.47613136E-01
  8    8    8      H    1   --   1.84459451E+01  3.82342898E-01  4.78685839E-02  3.79960812E-01
  9    9    9      H    1   --   1.16129987E+01  3.62466042E-01  2.92348527E-03  3.60149707E-01
  10   10   10     H    1   --   1.47021770E+01  3.76841146E-01 -1.65809247E-02  3.74479284E-01
  11   11   11     H    1   --   1.16078867E+01  3.55029604E-01  2.22168346E-01  3.52721669E-01
  12   12   12     H    1   --   1.01119217E+01  3.52354747E-01 -6.52098729E-02  3.49915469E-01
  13   13   13     N    7   --   3.50732459E+01  6.03090676E+00  4.76978490E-02  4.02926234E+00
  14   14   14     N    7   --   3.58276465E+01  6.01965633E+00 -2.37515471E-01  4.02607840E+00
  15   15   15     N    7   --   4.10748262E+01  6.03641346E+00 -5.28242870E-02  4.03252748E+00
  16   16   16     N    7   --   3.80355900E+01  6.03974395E+00  7.84821303E-01  4.03915656E+00
  17   17   17     N    7   --   3.93621138E+01  6.06482748E+00  6.33453136E-01  4.05877477E+00
  18   18   18     N    7   --   3.75296755E+01  6.03349836E+00 -1.67340749E-03  4.04324691E+00
  19   19   19     O    8   --   9.96919828E+01  9.16601109E+00 -5.90002131E-02  7.17860086E+00
  20   20   20     O    8   --   9.50764144E+01  9.14146763E+00  3.24364635E-01  7.15929606E+00
  21   21   21     O    8   --   1.22400136E+02  9.24907272E+00 -9.86359577E-01  7.25984443E+00
  22   22   22     O    8   --   1.00814067E+02  9.14276558E+00 -1.58204806E-01  7.15010526E+00
  23   23   23     O    8   --   1.07633826E+02  9.25922966E+00 -6.90934431E-01  7.25705357E+00
  24   24   24     O    8   --   8.61179545E+01  9.18877427E+00 -1.61488517E-01  7.20561783E+00
  25   25   25     O    8   --   1.01034785E+02  8.65013002E+00  5.92832741E-02  6.63660342E+00
  26   26   26     O    8   --   1.20883263E+02  8.57848894E+00 -2.77250009E-02  6.54519503E+00
  27   27   27     O    8   --   1.01589475E+02  8.55864012E+00  9.68292253E-03  6.57742414E+00
  28   28   28     O    8   --   1.04556381E+02  8.58217918E+00  1.07631352E-01  6.59038123E+00
  29   29   29     O    8   --   1.01996410E+02  8.58239454E+00 -1.03026583E+00  6.60307850E+00
  30   30   30     O    8   --   1.12437499E+02  8.57819223E+00 -8.20499785E-01  6.59634262E+00
  31   31   31     O    8   --   1.14340125E+02  8.60889541E+00 -1.78463092E-01  6.60530923E+00
  32   32   32     O    8   --   1.08645179E+02  8.57842340E+00  4.55029808E-01  6.57378440E+00
  33   33   33     O    8   --   1.03653892E+02  8.55212060E+00 -2.58543233E+00  6.55778511E+00
  34   34   34     O    8   --   1.07987179E+02  8.57913304E+00 -3.81204552E-01  6.55100898E+00
  35   35   35     O    8   --   1.05166423E+02  8.54770185E+00 -1.45434408E+00  6.55114210E+00
  36   36   36     O    8   --   1.10655380E+02  8.57436441E+00  3.53142449E-01  6.58714836E+00
  37   37   37     O    8   --   9.08445432E+01  8.67103892E+00  4.66855418E-02  6.68381983E+00
  38   38   38     O    8   --   9.26277707E+01  8.66319882E+00 -6.38330058E-02  6.64312552E+00
  39   39   39     O    8   --   1.08588033E+02  8.63757733E+00 -3.07449780E-01  6.63096702E+00
  40   40   40     O    8   --   1.18160938E+02  8.60543309E+00  1.73615727E-02  6.61565281E+00
  41   41   41     O    8   --   1.17785277E+02  8.51920693E+00  1.74537625E-01  6.53117776E+00
  42   42   42     O    8   --   8.74110721E+01  8.66588333E+00 -2.52249749E-01  6.65320767E+00
  43   43   43     O    8   --   9.50882778E+01  9.31375348E+00  9.62960303E-02  7.28862603E+00
  44   44   44     O    8   --   8.92484833E+01  9.25553183E+00  7.26494238E-01  7.24770056E+00
  45   45   45     O    8   --   1.07333744E+02  9.26069460E+00  3.59523721E-01  7.26533390E+00
  46   46   46     O    8   --   9.72504304E+01  9.18462435E+00  1.18145831E-02  7.17647666E+00
  47   47   47     O    8   --   9.20364222E+01  9.32659731E+00  7.72083876E-03  7.30021672E+00
  48   48   48     O    8   --   9.35463404E+01  9.29903633E+00  2.04378378E-01  7.29403791E+00
  49   49   49     K    19  --   1.32211607E+02  1.77667577E+01  3.60605661E-01  8.11151194E+00
  50   50   50     Zn   30  --   7.29586275E+01  2.75169199E+01  6.79981383E-01  1.06602447E+01
  51   51   51     Zn   30  --   6.89234136E+01  2.81936736E+01  6.88749238E-01  1.06421192E+01
  52   52   52     Zn   30  --   6.17702098E+01  2.74425709E+01  6.36072148E-02  1.06168374E+01
  53   53   53     Zn   30  --   7.05078071E+01  2.77596252E+01  7.61046436E-01  1.06953278E+01
  54   54   54     Zn   30  --   6.34877398E+01  2.80747955E+01 -1.03600172E+00  1.06037837E+01
  55   55   55     Zn   30  --   7.58093949E+01  2.78147294E+01  1.72497429E-01  1.06731355E+01
  56   56   56     Cs   55  --   2.30626882E+02  5.25014522E+01  2.71563517E+00  8.08721231E+00
  57   57   57     Cs   55  --   2.31776734E+02  5.28812018E+01 -1.50099902E-01  8.08750691E+00
  58   58   58     Au   79  --   1.99758713E+02  7.67620384E+01  1.72568194E+00  1.85304118E+01
  59   59   59     Au   79  --   1.81616649E+02  7.77703812E+01 -4.02583862E-01  1.85846290E+01
  60   60   60     Au   79  --   1.63434088E+02  7.56407772E+01 -5.56446685E-01  1.86030799E+01
------------------------------------------------------------------------------------------------
  Sum                            5.04546229E+03  8.26257991E+02 -2.52630139E-11  3.78000000E+02
```

critic2 took 14.6 s, reading the grids included, with 16 threads (AMD EPYC).

The basins hold 378.000 of the cell's 378 valence electrons, and fill 747.66 of its 747.66 Å³. An atom's charge is the valence count that the calculation gives it, less the electrons N in its basin. Its radius is that of a sphere of the basin's volume.

| Site | Atoms | Fractional position | Valence | N | Charge (e) | Volume (Å³) | Radius (Å) |
| --- | --- | --- | --- | --- | --- | --- | --- |
| Cs1 | 1 | 0.073 0.920 0.509 | 9 | 8.087 | +0.913 | 34.18 | 2.01 |
| Cs2 | 1 | 0.605 0.144 0.450 | 9 | 8.088 | +0.912 | 34.35 | 2.02 |
| K | 1 | 0.322 0.607 0.684 | 9 | 8.111 | +0.889 | 19.59 | 1.67 |
| Zn1 | 1 | 0.863 0.427 0.822 | 12 | 10.660 | +1.340 | 10.81 | 1.37 |
| Zn2 | 1 | 0.655 0.073 0.967 | 12 | 10.642 | +1.358 | 10.21 | 1.35 |
| Zn3 | 1 | 0.538 0.379 0.942 | 12 | 10.617 | +1.383 | 9.15 | 1.30 |
| Zn4 | 1 | 0.204 0.463 0.973 | 12 | 10.695 | +1.305 | 10.45 | 1.36 |
| Zn5 | 1 | 0.871 0.564 0.101 | 12 | 10.604 | +1.396 | 9.41 | 1.31 |
| Zn6 | 1 | 0.533 0.808 0.140 | 12 | 10.673 | +1.327 | 11.23 | 1.39 |
| H1 | 1 | 0.051 0.927 0.158 | 1 | 0.366 | +0.634 | 2.90 | 0.88 |
| H2 | 1 | 0.742 0.836 0.814 | 1 | 0.348 | +0.652 | 1.68 | 0.74 |
| H3 | 1 | 0.358 0.958 0.852 | 1 | 0.388 | +0.612 | 2.45 | 0.84 |
| H4 | 1 | 0.730 0.134 0.167 | 1 | 0.368 | +0.632 | 3.00 | 0.89 |
| H5 | 1 | 0.288 0.247 0.057 | 1 | 0.343 | +0.657 | 1.53 | 0.72 |
| H6 | 1 | 0.059 0.276 0.791 | 1 | 0.381 | +0.619 | 2.46 | 0.84 |
| H7 | 1 | 0.259 0.824 0.213 | 1 | 0.348 | +0.652 | 1.48 | 0.71 |
| H8 | 1 | 0.061 0.390 0.139 | 1 | 0.380 | +0.620 | 2.73 | 0.87 |
| H9 | 1 | 0.580 0.312 0.130 | 1 | 0.360 | +0.640 | 1.72 | 0.74 |
| H10 | 1 | 0.502 0.682 0.943 | 1 | 0.374 | +0.625 | 2.18 | 0.80 |
| H11 | 1 | 0.802 0.693 0.936 | 1 | 0.353 | +0.647 | 1.72 | 0.74 |
| H12 | 1 | 0.602 0.126 0.781 | 1 | 0.350 | +0.650 | 1.50 | 0.71 |
| Au1 | 1 | 0.287 0.651 0.343 | 19 | 18.530 | +0.470 | 29.60 | 1.92 |
| Au2 | 1 | 0.023 0.050 0.930 | 19 | 18.585 | +0.415 | 26.91 | 1.86 |
| Au3 | 1 | 0.227 0.851 0.010 | 19 | 18.603 | +0.397 | 24.22 | 1.79 |
| N1 | 1 | 0.063 0.361 0.433 | 5 | 4.029 | +0.971 | 5.20 | 1.07 |
| N2 | 1 | 0.885 0.554 0.635 | 5 | 4.026 | +0.974 | 5.31 | 1.08 |
| N3 | 1 | 0.752 0.704 0.287 | 5 | 4.032 | +0.968 | 6.09 | 1.13 |
| N4 | 1 | 0.325 0.220 0.262 | 5 | 4.039 | +0.961 | 5.64 | 1.10 |
| N5 | 1 | 0.687 0.928 0.653 | 5 | 4.059 | +0.941 | 5.83 | 1.12 |
| N6 | 1 | 0.378 0.266 0.716 | 5 | 4.043 | +0.957 | 5.56 | 1.10 |
| O1 | 1 | 0.763 0.879 0.895 | 6 | 7.179 | -1.179 | 14.77 | 1.52 |
| O2 | 1 | 0.075 0.817 0.137 | 6 | 7.159 | -1.159 | 14.09 | 1.50 |
| O3 | 1 | 0.702 0.023 0.108 | 6 | 7.260 | -1.260 | 18.14 | 1.63 |
| O4 | 1 | 0.398 0.892 0.894 | 6 | 7.150 | -1.150 | 14.94 | 1.53 |
| O5 | 1 | 0.090 0.405 0.823 | 6 | 7.257 | -1.257 | 15.95 | 1.56 |
| O6 | 1 | 0.277 0.247 0.979 | 6 | 7.206 | -1.206 | 12.76 | 1.45 |
| O7 | 1 | 0.223 0.218 0.185 | 6 | 6.637 | -0.637 | 14.97 | 1.53 |
| O8 | 1 | 0.707 0.792 0.366 | 6 | 6.545 | -0.545 | 17.91 | 1.62 |
| O9 | 1 | 0.310 0.115 0.738 | 6 | 6.577 | -0.577 | 15.05 | 1.53 |
| O10 | 1 | 0.828 0.058 0.650 | 6 | 6.590 | -0.590 | 15.49 | 1.55 |
| O11 | 1 | 0.217 0.505 0.456 | 6 | 6.603 | -0.603 | 15.11 | 1.53 |
| O12 | 1 | 0.018 0.673 0.696 | 6 | 6.596 | -0.596 | 16.66 | 1.58 |
| O13 | 1 | 0.689 0.781 0.667 | 6 | 6.605 | -0.605 | 16.94 | 1.59 |
| O14 | 1 | 0.365 0.283 0.621 | 6 | 6.574 | -0.574 | 16.10 | 1.57 |
| O15 | 1 | 0.021 0.283 0.508 | 6 | 6.558 | -0.558 | 15.36 | 1.54 |
| O16 | 1 | 0.855 0.548 0.538 | 6 | 6.551 | -0.551 | 16.00 | 1.56 |
| O17 | 1 | 0.852 0.625 0.295 | 6 | 6.551 | -0.551 | 15.58 | 1.55 |
| O18 | 1 | 0.261 0.154 0.339 | 6 | 6.587 | -0.587 | 16.40 | 1.58 |
| O19 | 1 | 0.696 0.693 0.187 | 6 | 6.684 | -0.684 | 13.46 | 1.48 |
| O20 | 1 | 0.773 0.430 0.675 | 6 | 6.643 | -0.643 | 13.73 | 1.49 |
| O21 | 1 | 0.539 0.943 0.644 | 6 | 6.631 | -0.631 | 16.09 | 1.57 |
| O22 | 1 | 0.491 0.288 0.260 | 6 | 6.616 | -0.616 | 17.51 | 1.61 |
| O23 | 1 | 0.973 0.318 0.345 | 6 | 6.531 | -0.531 | 17.45 | 1.61 |
| O24 | 1 | 0.460 0.411 0.793 | 6 | 6.653 | -0.653 | 12.95 | 1.46 |
| O25 | 1 | 0.646 0.325 0.066 | 6 | 7.289 | -1.289 | 14.09 | 1.50 |
| O26 | 1 | 0.463 0.616 0.999 | 6 | 7.248 | -1.248 | 13.23 | 1.47 |
| O27 | 1 | 0.044 0.448 0.084 | 6 | 7.265 | -1.265 | 15.91 | 1.56 |
| O28 | 1 | 0.368 0.822 0.246 | 6 | 7.176 | -1.176 | 14.41 | 1.51 |
| O29 | 1 | 0.667 0.209 0.851 | 6 | 7.300 | -1.300 | 13.64 | 1.48 |
| O30 | 1 | 0.800 0.576 0.946 | 6 | 7.294 | -1.294 | 13.86 | 1.49 |

For an error bar the charges were found again in r²SCAN with lighter settings: 500 eV, a 2×2×1 mesh, a grid of 120×120×180 points and no rVV10.

```
* Integrated atomic properties
# Integrable properties 1 to 4
# Id   cp   ncp   Name  Z   mult     Volume            Pop             Lap          electrons
  1    1    1      H    1   --   1.90229791E+01  3.54571065E-01 -1.10924562E-02  3.52126388E-01
  2    2    2      H    1   --   1.08328672E+01  3.33366340E-01 -6.01035619E-02  3.30935544E-01
  3    3    3      H    1   --   1.59896986E+01  3.75473431E-01  8.53334533E-02  3.73149529E-01
  4    4    4      H    1   --   1.95157732E+01  3.54780261E-01 -4.50368739E-02  3.52229595E-01
  5    5    5      H    1   --   9.89923320E+00  3.27150079E-01 -9.60165104E-02  3.24829570E-01
  6    6    6      H    1   --   1.59169989E+01  3.63634162E-01  3.58599045E-01  3.61215914E-01
  7    7    7      H    1   --   9.61141874E+00  3.35748939E-01  1.79427065E-01  3.33503714E-01
  8    8    8      H    1   --   1.78918683E+01  3.67918785E-01  3.36444009E-01  3.65534558E-01
  9    9    9      H    1   --   1.11576025E+01  3.47071317E-01  1.37984360E-01  3.44752774E-01
  10   10   10     H    1   --   1.42545809E+01  3.62814709E-01  2.48174466E-01  3.60457150E-01
  11   11   11     H    1   --   1.11510250E+01  3.39444251E-01  3.51514763E-02  3.37150989E-01
  12   12   12     H    1   --   9.62549144E+00  3.33010993E-01  2.04708724E-01  3.30558175E-01
  13   13   13     N    7   --   3.50759438E+01  6.01183556E+00 -2.11440308E-01  4.01892354E+00
  14   14   14     N    7   --   3.57766622E+01  6.00328236E+00 -2.79516743E-01  4.01195391E+00
  15   15   15     N    7   --   4.10452815E+01  6.00278656E+00 -1.79994815E-01  4.01930986E+00
  16   16   16     N    7   --   3.79850888E+01  6.03362950E+00  3.62258456E-01  4.02727452E+00
  17   17   17     N    7   --   3.92551527E+01  6.02118957E+00  1.05913598E+00  4.04541178E+00
  18   18   18     N    7   --   3.75024201E+01  6.03647713E+00 -1.07730382E-03  4.03229643E+00
  19   19   19     O    8   --   1.00180601E+02  9.17854598E+00 -4.95858154E-01  7.19644713E+00
  20   20   20     O    8   --   9.55717054E+01  9.16970791E+00 -7.57396010E-01  7.17443504E+00
  21   21   21     O    8   --   1.22799454E+02  9.24267164E+00 -1.97538143E+00  7.27512752E+00
  22   22   22     O    8   --   1.01348925E+02  9.24750911E+00  1.70248723E+00  7.16628751E+00
  23   23   23     O    8   --   1.08246241E+02  9.27374808E+00  1.38906384E+00  7.27652281E+00
  24   24   24     O    8   --   8.66676170E+01  9.20907826E+00  3.85397385E+00  7.22525031E+00
  25   25   25     O    8   --   1.01033934E+02  8.65186049E+00 -1.82165418E-01  6.64028467E+00
  26   26   26     O    8   --   1.21100518E+02  8.65666548E+00  1.00125722E+00  6.55170886E+00
  27   27   27     O    8   --   1.01602736E+02  8.58610950E+00 -2.97201103E-01  6.58215331E+00
  28   28   28     O    8   --   1.04650104E+02  8.63646962E+00 -6.31186111E-02  6.59606649E+00
  29   29   29     O    8   --   1.02155736E+02  8.60884586E+00 -8.50206430E-01  6.60452297E+00
  30   30   30     O    8   --   1.12534187E+02  8.57205054E+00 -1.64159104E+00  6.60184679E+00
  31   31   31     O    8   --   1.14424499E+02  8.62400466E+00 -8.76252384E-01  6.61009511E+00
  32   32   32     O    8   --   1.08631702E+02  8.60416292E+00  3.57920897E-01  6.57782861E+00
  33   33   33     O    8   --   1.03729718E+02  8.52717352E+00  2.37380012E+00  6.56301606E+00
  34   34   34     O    8   --   1.07922575E+02  8.56075770E+00  5.80610424E-01  6.55668492E+00
  35   35   35     O    8   --   1.05305512E+02  8.60485330E+00 -1.55096701E+00  6.55667134E+00
  36   36   36     O    8   --   1.10735117E+02  8.59256258E+00  3.43103665E-01  6.59284652E+00
  37   37   37     O    8   --   9.08957832E+01  8.65893531E+00  5.53617035E+00  6.68577397E+00
  38   38   38     O    8   --   9.27051421E+01  8.61437978E+00 -1.25596142E-01  6.64718712E+00
  39   39   39     O    8   --   1.08574926E+02  8.64074435E+00 -3.60095389E-01  6.63532992E+00
  40   40   40     O    8   --   1.18200110E+02  8.62527287E+00 -2.35700626E-01  6.61892358E+00
  41   41   41     O    8   --   1.17949086E+02  8.57355856E+00 -4.67810689E-01  6.53705847E+00
  42   42   42     O    8   --   8.74496455E+01  8.64507036E+00 -3.75386083E-01  6.65628484E+00
  43   43   43     O    8   --   9.54778544E+01  9.29580643E+00  6.47034817E-01  7.30415573E+00
  44   44   44     O    8   --   8.97049547E+01  9.26001791E+00  9.26013152E+00  7.26216264E+00
  45   45   45     O    8   --   1.08018527E+02  9.29138620E+00  3.73230829E-01  7.28066418E+00
  46   46   46     O    8   --   9.76530432E+01  9.17339934E+00 -1.68357270E+00  7.19078601E+00
  47   47   47     O    8   --   9.25006135E+01  9.44334194E+00 -2.62571015E-01  7.32008783E+00
  48   48   48     O    8   --   9.40832478E+01  9.35283543E+00 -5.94395749E-01  7.31042417E+00
  49   49   49     K    19  --   1.32110502E+02  1.84914495E+01  1.59938889E+00  8.11071763E+00
  50   50   50     Zn   30  --   7.28908701E+01  2.76095044E+01 -7.00656812E-01  1.06592358E+01
  51   51   51     Zn   30  --   6.88861377E+01  2.78880368E+01  1.07995101E+00  1.06406716E+01
  52   52   52     Zn   30  --   6.18085312E+01  2.71870738E+01  4.45738875E-01  1.06154722E+01
  53   53   53     Zn   30  --   7.04947794E+01  2.75603815E+01 -9.91798304E+00  1.06943192E+01
  54   54   54     Zn   30  --   6.34650230E+01  2.74607220E+01  3.06731956E-01  1.06027843E+01
  55   55   55     Zn   30  --   7.58275393E+01  3.43828419E+01 -4.02676083E+00  1.06725117E+01
  56   56   56     Cs   55  --   2.30613194E+02  5.18150132E+01 -2.45562143E+00  8.08695463E+00
  57   57   57     Cs   55  --   2.31634302E+02  5.26207524E+01 -1.14946306E-01  8.08644637E+00
  58   58   58     Au   79  --   1.99520742E+02  7.40702939E+01  2.15635140E+00  1.85289586E+01
  59   59   59     Au   79  --   1.81534668E+02  7.70992502E+01  3.25811332E+00  1.85825305E+01
  60   60   60     Au   79  --   1.63312103E+02  8.27334800E+01 -8.37676427E+00  1.86011516E+01
------------------------------------------------------------------------------------------------
  Sum                            5.04546229E+03  8.35344510E+02 -1.22213351E-11  3.78000003E+02
```

critic2 took 11.3 s, reading the grids included, with 16 threads (AMD EPYC).

Then they were found with those settings in the hybrid HSE06.

```
       N       E                     dE             d eps       ncg     rms          rms(c)
DAV:   1    -0.392982308839E+03   -0.39298E+03   -0.42254E+00  2928   0.494E+01    0.158E+01
DAV:   2    -0.393158795483E+03   -0.17649E+00   -0.15503E+00  2888   0.701E+00    0.155E+01
DAV:   3    -0.393162667810E+03   -0.38723E-02   -0.11852E-01  3140   0.307E+00    0.134E+01
DAV:   4    -0.393161781021E+03    0.88679E-03   -0.24394E-02  2772   0.151E+00    0.100E+01
DAV:   5    -0.393161300214E+03    0.48081E-03   -0.50268E-03  1552   0.616E-01    0.774E+00
DAV:   6    -0.393160916457E+03    0.38376E-03   -0.13850E-03  1016   0.309E-01    0.590E+00
DAV:   7    -0.393160728068E+03    0.18839E-03   -0.10417E-03  1008   0.244E-01    0.446E+00
DAV:   8    -0.393160654271E+03    0.73797E-04   -0.80598E-04   992   0.283E-01    0.342E+00
DAV:   9    -0.393160641524E+03    0.12747E-04   -0.63444E-04   932   0.255E-01    0.261E+00
DAV:  10    -0.393160659793E+03   -0.18269E-04   -0.54796E-04   912   0.228E-01    0.200E+00
DAV:  11    -0.393160684235E+03   -0.24441E-04   -0.41278E-04   912   0.245E-01    0.154E+00
DAV:  12    -0.393160714628E+03   -0.30393E-04   -0.36006E-04   912   0.180E-01    0.119E+00
DAV:  13    -0.393160740932E+03   -0.26304E-04   -0.27904E-04   912   0.206E-01    0.921E-01
DAV:  14    -0.393160763069E+03   -0.22137E-04   -0.21682E-04   912   0.152E-01
   1 F= -.39316076E+03 E0= -.39316076E+03  d E =-.124707E-43
```

```
* Integrated atomic properties
# Integrable properties 1 to 4
# Id   cp   ncp   Name  Z   mult     Volume            Pop             Lap          electrons
  1    1    1      H    1   --   1.88633014E+01  3.52333967E-01  2.41378198E-02  3.49952604E-01
  2    2    2      H    1   --   1.07129876E+01  3.32041052E-01 -6.14824436E-02  3.29589888E-01
  3    3    3      H    1   --   1.58871139E+01  3.74084241E-01  8.30355771E-02  3.71752598E-01
  4    4    4      H    1   --   1.94056379E+01  3.53993434E-01 -3.98692491E-02  3.51476462E-01
  5    5    5      H    1   --   9.71026052E+00  3.22458065E-01 -1.05927779E-01  3.20166648E-01
  6    6    6      H    1   --   1.58071608E+01  3.61968683E-01  3.96995102E-01  3.59575375E-01
  7    7    7      H    1   --   9.42558193E+00  3.31580070E-01  1.35879318E-02  3.29357235E-01
  8    8    8      H    1   --   1.78156639E+01  3.67138199E-01  2.96131551E-01  3.64804620E-01
  9    9    9      H    1   --   1.09988051E+01  3.44393599E-01  1.46226084E-01  3.42078684E-01
  10   10   10     H    1   --   1.40829227E+01  3.59549017E-01  2.57927371E-01  3.57227690E-01
  11   11   11     H    1   --   1.09848215E+01  3.35993846E-01  5.89993307E-02  3.33689232E-01
  12   12   12     H    1   --   9.49465208E+00  3.30567006E-01  1.95628807E-01  3.28092033E-01
  13   13   13     N    7   --   3.47465447E+01  5.99867398E+00 -2.02998287E-01  4.00569927E+00
  14   14   14     N    7   --   3.54365534E+01  5.99172287E+00 -3.03846637E-01  4.00025197E+00
  15   15   15     N    7   --   4.06561344E+01  5.99150763E+00 -1.70625477E-01  4.00812586E+00
  16   16   16     N    7   --   3.76843449E+01  6.02294403E+00  2.93125501E-01  4.01664340E+00
  17   17   17     N    7   --   3.89217656E+01  6.01096403E+00  1.02435326E+00  4.03502658E+00
  18   18   18     N    7   --   3.71598969E+01  6.02453879E+00 -5.71438381E-03  4.02023349E+00
  19   19   19     O    8   --   1.00812955E+02  9.19597533E+00 -6.25593596E-01  7.21362108E+00
  20   20   20     O    8   --   9.60973082E+01  9.18618386E+00 -5.89553342E-01  7.19089177E+00
  21   21   21     O    8   --   1.23535111E+02  9.25293022E+00 -2.12051312E+00  7.28563369E+00
  22   22   22     O    8   --   1.01911984E+02  9.26272802E+00  1.72160675E+00  7.18125615E+00
  23   23   23     O    8   --   1.08761527E+02  9.28292521E+00  1.30496022E+00  7.28550831E+00
  24   24   24     O    8   --   8.72744086E+01  9.22532078E+00  3.75134984E+00  7.24140103E+00
  25   25   25     O    8   --   1.01561295E+02  8.66070745E+00 -1.85804053E-01  6.64934331E+00
  26   26   26     O    8   --   1.21863727E+02  8.66212493E+00  8.23218575E-01  6.55736317E+00
  27   27   27     O    8   --   1.02070921E+02  8.59176165E+00 -3.31883616E-01  6.58750292E+00
  28   28   28     O    8   --   1.05086945E+02  8.64247475E+00  1.14162448E-03  6.60171150E+00
  29   29   29     O    8   --   1.02773656E+02  8.62377169E+00 -7.86601380E-01  6.61894791E+00
  30   30   30     O    8   --   1.13144048E+02  8.57849194E+00 -1.69063775E+00  6.60799279E+00
  31   31   31     O    8   --   1.14690271E+02  8.62932345E+00 -8.63064318E-01  6.61487679E+00
  32   32   32     O    8   --   1.08925270E+02  8.60925932E+00  3.09714475E-01  6.58239304E+00
  33   33   33     O    8   --   1.03947928E+02  8.53325263E+00  2.44375739E+00  6.56869044E+00
  34   34   34     O    8   --   1.08165945E+02  8.56492729E+00  5.75037997E-01  6.56045524E+00
  35   35   35     O    8   --   1.05823401E+02  8.61040842E+00 -1.85220399E+00  6.56247715E+00
  36   36   36     O    8   --   1.10862977E+02  8.59760040E+00  3.94410577E-01  6.59788577E+00
  37   37   37     O    8   --   9.14168921E+01  8.66600301E+00  5.34781602E+00  6.69315057E+00
  38   38   38     O    8   --   9.30646727E+01  8.62203284E+00 -1.45535219E-01  6.65446835E+00
  39   39   39     O    8   --   1.08950059E+02  8.64722536E+00 -2.13646745E-01  6.64130133E+00
  40   40   40     O    8   --   1.18753565E+02  8.63261954E+00 -1.78722857E-01  6.62646405E+00
  41   41   41     O    8   --   1.18464616E+02  8.57869693E+00 -4.67419580E-01  6.54220015E+00
  42   42   42     O    8   --   8.77162687E+01  8.65186692E+00 -3.83519204E-01  6.66277556E+00
  43   43   43     O    8   --   9.59121127E+01  9.30694298E+00  6.77434113E-01  7.31538002E+00
  44   44   44     O    8   --   9.03179556E+01  9.27194070E+00  1.11103104E+01  7.27406768E+00
  45   45   45     O    8   --   1.08758037E+02  9.30081422E+00  3.25515648E-01  7.29038802E+00
  46   46   46     O    8   --   9.83781398E+01  9.19067048E+00 -1.67839365E+00  7.20792982E+00
  47   47   47     O    8   --   9.29642256E+01  9.45392159E+00 -3.04364723E-01  7.33047850E+00
  48   48   48     O    8   --   9.46341986E+01  9.36349083E+00 -5.25070328E-01  7.32104902E+00
  49   49   49     K    19  --   1.32064655E+02  1.84880294E+01  1.66668215E+00  8.10683250E+00
  50   50   50     Zn   30  --   7.17085503E+01  2.75933348E+01 -6.09200997E-01  1.06434901E+01
  51   51   51     Zn   30  --   6.78906230E+01  2.78710290E+01  1.22301099E+00  1.06239033E+01
  52   52   52     Zn   30  --   6.10648822E+01  2.71721309E+01  4.55174905E-01  1.06008266E+01
  53   53   53     Zn   30  --   6.95230722E+01  2.75448824E+01 -9.97626966E+00  1.06792592E+01
  54   54   54     Zn   30  --   6.26417159E+01  2.74474941E+01  2.74170019E-01  1.05898674E+01
  55   55   55     Zn   30  --   7.45094315E+01  3.43673902E+01 -3.81377660E+00  1.06576581E+01
  56   56   56     Cs   55  --   2.29999707E+02  5.18093122E+01 -2.47203536E+00  8.08089271E+00
  57   57   57     Cs   55  --   2.30996899E+02  5.26146033E+01 -1.35369081E-01  8.07996543E+00
  58   58   58     Au   79  --   1.97653206E+02  7.40465723E+01  2.39145357E+00  1.85061717E+01
  59   59   59     Au   79  --   1.80310108E+02  7.70748864E+01  2.18038947E+00  1.85593659E+01
  60   60   60     Au   79  --   1.62664875E+02  8.27114858E+01 -8.92765966E+00  1.85804210E+01
------------------------------------------------------------------------------------------------
  Sum                            5.04546229E+03  8.35343996E+02 -9.87299131E-12  3.78000003E+02
```

The error bar is the root of the sum of the squares of the two changes in each element's mean. It covers the settings and the choice between these two functionals, and not the choice of how to divide space.

| Element | First run (e) | Lighter settings (e) | HSE06 (e) | ± |
| --- | --- | --- | --- | --- |
| Cs | +0.913 | +0.913 | +0.920 | 0.006 |
| K | +0.889 | +0.889 | +0.893 | 0.004 |
| Zn | +1.351 | +1.352 | +1.367 | 0.015 |
| H | +0.637 | +0.653 | +0.655 | 0.016 |
| Au | +0.427 | +0.429 | +0.451 | 0.022 |
| N | +0.962 | +0.974 | +0.986 | 0.017 |
| O | -0.851 | -0.860 | -0.869 | 0.013 |

Hirshfeld's rule divides space otherwise. It shares the density at each point among the atoms in proportion to their free, neutral densities, and usually gives smaller charges. Here it was applied to the smooth valence density of the first run.

```
* Integrated atomic properties
# Integrable properties 1 to 4
# Id   cp   ncp   Name  Z   mult     Volume            Pop             Lap          electrons
  1    1    1      H    1   --   4.82733673E+01  8.93479422E-01  1.72807796E+00  8.89315839E-01
  2    2    2      H    1   --   3.89301201E+01  9.15137479E-01  1.81960269E+00  9.11001604E-01
  3    3    3      H    1   --   3.89853294E+01  8.96991907E-01  1.71207064E+00  8.92692136E-01
  4    4    4      H    1   --   5.08908273E+01  8.80081179E-01  1.62391094E+00  8.75729709E-01
  5    5    5      H    1   --   3.28581897E+01  9.24603255E-01  1.87634483E+00  9.20111272E-01
  6    6    6      H    1   --   4.12431582E+01  8.98657742E-01  1.66718760E+00  8.94188332E-01
  7    7    7      H    1   --   3.36738319E+01  9.25545540E-01  1.89450795E+00  9.21088241E-01
  8    8    8      H    1   --   4.59576737E+01  8.94750057E-01  1.68793185E+00  8.90501288E-01
  9    9    9      H    1   --   3.68253621E+01  9.19734135E-01  1.84081416E+00  9.15463036E-01
  10   10   10     H    1   --   3.41342651E+01  8.89563495E-01  1.73061710E+00  8.84957506E-01
  11   11   11     H    1   --   3.57363265E+01  9.15805287E-01  1.82019075E+00  9.11496154E-01
  12   12   12     H    1   --   3.14872432E+01  9.15140382E-01  1.83660471E+00  9.10746107E-01
  13   13   13     N    7   --   5.85202779E+01  6.72889644E+00  2.05631466E+00  4.73328580E+00
  14   14   14     N    7   --   5.83239892E+01  6.71603092E+00  2.03460254E+00  4.72845156E+00
  15   15   15     N    7   --   6.38799575E+01  6.72210113E+00  1.99872513E+00  4.72393679E+00
  16   16   16     N    7   --   6.15330754E+01  6.74080893E+00  2.04932815E+00  4.74613344E+00
  17   17   17     N    7   --   6.01418081E+01  6.73569921E+00  1.94080703E+00  4.73574590E+00
  18   18   18     N    7   --   5.63157145E+01  6.71339663E+00  1.97551095E+00  4.72917645E+00
  19   19   19     O    8   --   6.09971172E+01  8.25254794E+00 -2.66857434E+00  6.26433746E+00
  20   20   20     O    8   --   6.02586323E+01  8.24495072E+00 -2.67281606E+00  6.26204560E+00
  21   21   21     O    8   --   6.98703386E+01  8.30078831E+00 -2.58056650E+00  6.31103186E+00
  22   22   22     O    8   --   6.37486529E+01  8.27890197E+00 -2.57135427E+00  6.28553397E+00
  23   23   23     O    8   --   6.48957823E+01  8.30542580E+00 -2.62149078E+00  6.30271993E+00
  24   24   24     O    8   --   5.54269035E+01  8.25679444E+00 -2.61901008E+00  6.27206982E+00
  25   25   25     O    8   --   7.34802931E+01  8.20648469E+00 -1.52340667E+00  6.19154367E+00
  26   26   26     O    8   --   8.76392070E+01  8.20082763E+00 -1.27213508E+00  6.16527267E+00
  27   27   27     O    8   --   7.58940346E+01  8.15227014E+00 -1.39051175E+00  6.16907676E+00
  28   28   28     O    8   --   7.80269534E+01  8.18485919E+00 -1.34760358E+00  6.19106473E+00
  29   29   29     O    8   --   7.26291007E+01  8.13640684E+00 -1.39030007E+00  6.15455497E+00
  30   30   30     O    8   --   8.25856830E+01  8.17699378E+00 -1.32524281E+00  6.19320728E+00
  31   31   31     O    8   --   8.04958572E+01  8.18667454E+00 -1.44464984E+00  6.18152985E+00
  32   32   32     O    8   --   8.06480664E+01  8.18992660E+00 -1.32626536E+00  6.18325212E+00
  33   33   33     O    8   --   7.88836406E+01  8.17137621E+00 -1.28557791E+00  6.17497177E+00
  34   34   34     O    8   --   8.21788127E+01  8.20847345E+00 -1.25842024E+00  6.17800078E+00
  35   35   35     O    8   --   8.08321587E+01  8.15121930E+00 -1.31144214E+00  6.15237903E+00
  36   36   36     O    8   --   8.14583766E+01  8.19419120E+00 -1.28019146E+00  6.20498742E+00
  37   37   37     O    8   --   6.38825342E+01  8.14280064E+00 -1.63012092E+00  6.15286349E+00
  38   38   38     O    8   --   6.91543580E+01  8.18831188E+00 -1.46185364E+00  6.16579985E+00
  39   39   39     O    8   --   7.75503943E+01  8.20867326E+00 -1.47155061E+00  6.20059491E+00
  40   40   40     O    8   --   8.34625687E+01  8.19024113E+00 -1.41284230E+00  6.19884394E+00
  41   41   41     O    8   --   8.78985159E+01  8.15594470E+00 -1.19162441E+00  6.16560442E+00
  42   42   42     O    8   --   6.50851321E+01  8.18571419E+00 -1.52936594E+00  6.17080673E+00
  43   43   43     O    8   --   5.70209140E+01  8.32803459E+00 -2.77344960E+00  6.30207617E+00
  44   44   44     O    8   --   5.58466143E+01  8.28187801E+00 -2.75626735E+00  6.27309748E+00
  45   45   45     O    8   --   6.36070440E+01  8.31501900E+00 -2.64423190E+00  6.31910049E+00
  46   46   46     O    8   --   6.21698278E+01  8.29268204E+00 -2.49833743E+00  6.28314384E+00
  47   47   47     O    8   --   5.57866616E+01  8.32250577E+00 -2.77631416E+00  6.29509821E+00
  48   48   48     O    8   --   5.62657273E+01  8.29900534E+00 -2.76871830E+00  6.29293155E+00
  49   49   49     K    19  --   2.20173544E+02  1.84307104E+01  2.48184656E+00  8.77190238E+00
  50   50   50     Zn   30  --   1.20250433E+02  2.84224402E+01  2.22722267E+00  1.15707925E+01
  51   51   51     Zn   30  --   1.13663609E+02  2.91284975E+01  2.34555776E+00  1.15818089E+01
  52   52   52     Zn   30  --   1.01024193E+02  2.84049424E+01  2.56173529E+00  1.15843099E+01
  53   53   53     Zn   30  --   1.12639969E+02  2.86692060E+01  2.11705571E+00  1.16095254E+01
  54   54   54     Zn   30  --   1.11943228E+02  2.90545757E+01  2.60414607E+00  1.15885150E+01
  55   55   55     Zn   30  --   1.27708054E+02  2.87197964E+01  2.17126165E+00  1.15829836E+01
  56   56   56     Cs   55  --   3.20271525E+02  5.31691229E+01  2.79091800E+00  8.75381903E+00
  57   57   57     Cs   55  --   3.26478628E+02  5.35530621E+01  2.79450036E+00  8.75771236E+00
  58   58   58     Au   79  --   1.99242571E+02  7.70020060E+01  5.87411753E-01  1.87753581E+01
  59   59   59     Au   79  --   1.76913575E+02  7.79625236E+01  4.46049030E-01  1.87805616E+01
  60   60   60     Au   79  --   1.59762546E+02  7.58047612E+01  3.83380986E-01  1.87711491E+01
------------------------------------------------------------------------------------------------
  Sum                            5.04546229E+03  8.26257991E+02 -2.08015938E-10  3.78000000E+02
```

critic2 took 36.4 s, reading the grids included, with 16 threads (AMD EPYC).

| Element | Valence | Mean N | Hirshfeld charge (e) | Bader charge (e) |
| --- | --- | --- | --- | --- |
| Cs | 9 | 8.756 | +0.244 | +0.913 |
| K | 9 | 8.772 | +0.228 | +0.889 |
| Zn | 12 | 11.586 | +0.414 | +1.351 |
| H | 1 | 0.901 | +0.099 | +0.637 |
| Au | 19 | 18.776 | +0.224 | +0.427 |
| N | 5 | 4.733 | +0.267 | +0.962 |
| O | 6 | 6.222 | -0.222 | -0.851 |

The nominal charges are oxidation states that were assumed with the composition, and not calculated, so they need not be this structure's. Against them the mean Bader charges are Cs +0.91 for +1 (91%), K +0.89 for +1 (89%), Zn +1.35 for +2 (68%), H +0.64 for +1 (64%), Au +0.43 for +1 (43%), N +0.96 for +5 (19%) and O -0.85 for -2 (43%).

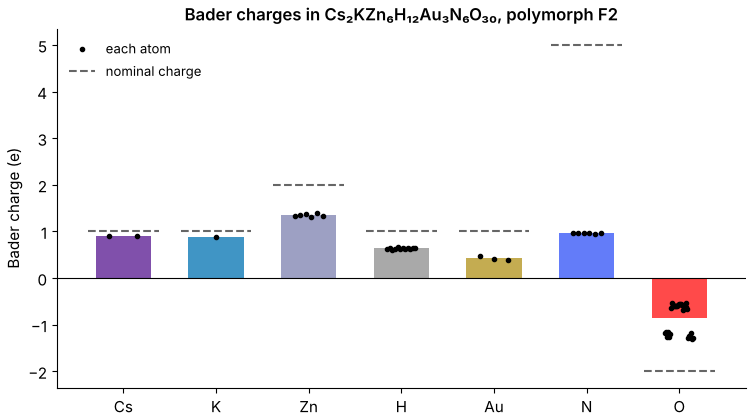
Ordering F2-1 (P1). The Bader charge of each atom (dots) and each element's mean (bars), with the assumed nominal charges (dashed).

Neighbours are pairs with no third atom in the sphere that they span, and within 1.2 times either atom's nearest distance, with each distance scaled by the two covalent radii. A contact with under a fifth of the density of the densest one between the same elements is left out, as is one whose line dips twice. Along each pair's straight line the density of all electrons was interpolated, and its least value found. That lies close to the bond critical point of an unbent bond. It is low where closed shells touch, and higher where electrons are shared. Its place divides the distance into two radii.

| Pair | Distance (Å) | In the cell | Least density (e/Å³) | First radius (Å) | Second radius (Å) |
| --- | --- | --- | --- | --- | --- |
| N1–O23 | 1.221 | 1 | 3.532 | 0.57 | 0.65 |
| N3–O8 | 1.225 | 1 | 3.497 | 0.58 | 0.65 |
| N2–O16 | 1.229 | 1 | 3.477 | 0.58 | 0.65 |
| N1–O15 | 1.233 | 1 | 3.437 | 0.58 | 0.65 |
| N6–O14 | 1.240 | 1 | 3.380 | 0.58 | 0.66 |
| N4–O18 | 1.241 | 1 | 3.371 | 0.58 | 0.66 |
| N6–O9 | 1.241 | 1 | 3.368 | 0.58 | 0.66 |
| N3–O17 | 1.243 | 1 | 3.362 | 0.58 | 0.66 |
| N5–O10 | 1.244 | 1 | 3.345 | 0.58 | 0.66 |
| N2–O12 | 1.245 | 1 | 3.339 | 0.59 | 0.66 |
| N5–O13 | 1.255 | 1 | 3.264 | 0.59 | 0.67 |
| N4–O22 | 1.257 | 1 | 3.244 | 0.59 | 0.67 |
| N4–O7 | 1.265 | 1 | 3.183 | 0.59 | 0.67 |
| N5–O21 | 1.266 | 1 | 3.173 | 0.61 | 0.66 |
| N6–O24 | 1.282 | 1 | 3.053 | 0.60 | 0.68 |
| N2–O20 | 1.286 | 1 | 3.027 | 0.60 | 0.68 |
| N3–O19 | 1.298 | 1 | 2.941 | 0.61 | 0.69 |
| N1–O11 | 1.321 | 1 | 2.772 | 0.62 | 0.70 |
| H4–O3 | 0.964 | 1 | 2.470 | 0.19 | 0.77 |
| H8–O27 | 0.966 | 1 | 2.438 | 0.18 | 0.78 |
| H1–O2 | 0.970 | 1 | 2.425 | 0.18 | 0.79 |
| H10–O26 | 0.970 | 1 | 2.425 | 0.18 | 0.79 |
| H3–O4 | 0.971 | 1 | 2.435 | 0.18 | 0.79 |
| H6–O5 | 0.971 | 1 | 2.421 | 0.18 | 0.79 |
| H12–O29 | 0.973 | 1 | 2.402 | 0.18 | 0.79 |
| H2–O1 | 0.977 | 1 | 2.374 | 0.19 | 0.79 |
| H9–O25 | 0.978 | 1 | 2.348 | 0.19 | 0.79 |
| H11–O30 | 0.980 | 1 | 2.322 | 0.19 | 0.79 |
| H5–O6 | 0.988 | 1 | 2.290 | 0.19 | 0.80 |
| H7–O28 | 0.988 | 1 | 2.269 | 0.19 | 0.80 |
| Au1–O28 | 1.997 | 1 | 0.870 | 1.06 | 0.94 |
| Au1–O11 | 2.010 | 1 | 0.825 | 1.07 | 0.94 |
| Au2–O1 | 2.021 | 1 | 0.832 | 1.07 | 0.95 |
| Au3–O4 | 2.024 | 1 | 0.824 | 1.07 | 0.95 |
| Au3–O2 | 2.030 | 1 | 0.809 | 1.08 | 0.95 |
| Au2–O6 | 2.061 | 1 | 0.741 | 1.09 | 0.97 |
| Zn6–O3 | 1.906 | 1 | 0.699 | 0.93 | 0.97 |
| Zn4–O27 | 1.909 | 1 | 0.690 | 0.94 | 0.97 |
| Zn6–O28 | 1.914 | 1 | 0.683 | 0.94 | 0.98 |
| Zn1–O5 | 1.931 | 1 | 0.665 | 0.95 | 0.98 |
| Zn1–O30 | 1.945 | 1 | 0.636 | 0.95 | 0.99 |
| Zn4–O5 | 1.960 | 1 | 0.619 | 0.94 | 1.02 |
| Zn5–O27 | 1.960 | 1 | 0.606 | 0.96 | 1.00 |
| Zn2–O3 | 1.969 | 1 | 0.604 | 0.96 | 1.00 |
| Zn6–O26 | 1.979 | 1 | 0.589 | 0.95 | 1.03 |
| Zn1–O20 | 1.981 | 1 | 0.583 | 0.95 | 1.03 |
| Zn4–O26 | 1.985 | 1 | 0.580 | 0.95 | 1.03 |
| Zn3–O25 | 1.998 | 1 | 0.566 | 0.96 | 1.04 |
| Zn1–O29 | 2.005 | 1 | 0.553 | 0.96 | 1.04 |
| Zn2–O29 | 2.018 | 1 | 0.535 | 0.97 | 1.05 |
| Zn5–O2 | 2.045 | 1 | 0.497 | 1.00 | 1.04 |
| Zn6–O19 | 2.048 | 1 | 0.473 | 1.00 | 1.04 |
| Zn5–O25 | 2.055 | 1 | 0.495 | 0.99 | 1.07 |
| Zn5–O30 | 2.061 | 1 | 0.480 | 0.99 | 1.07 |
| Zn3–O24 | 2.067 | 1 | 0.470 | 1.01 | 1.05 |
| Zn4–O6 | 2.081 | 1 | 0.468 | 1.00 | 1.08 |
| Zn2–O4 | 2.093 | 1 | 0.452 | 1.00 | 1.09 |
| Zn3–O6 | 2.100 | 1 | 0.432 | 1.03 | 1.07 |
| Zn3–O30 | 2.123 | 1 | 0.424 | 1.02 | 1.10 |
| Zn2–O1 | 2.129 | 1 | 0.413 | 1.02 | 1.11 |
| Zn2–O25 | 2.171 | 1 | 0.377 | 1.04 | 1.13 |
| Zn3–O29 | 2.178 | 1 | 0.372 | 1.05 | 1.13 |
| Zn3–O26 | 2.209 | 1 | 0.343 | 1.06 | 1.15 |
| Zn5–O19 | 2.236 | 1 | 0.318 | 1.07 | 1.16 |
| Au2–Au3 | 3.035 | 1 | 0.205 | 1.52 | 1.52 |
| Zn4–Au3 | 3.024 | 1 | 0.139 | 1.33 | 1.69 |
| K–O12 | 2.728 | 1 | 0.103 | 1.39 | 1.34 |
| K–O14 | 2.743 | 1 | 0.107 | 1.40 | 1.34 |
| K–O21 | 2.806 | 1 | 0.098 | 1.40 | 1.40 |
| K–O11 | 2.815 | 1 | 0.089 | 1.44 | 1.38 |
| K–O13 | 2.817 | 1 | 0.095 | 1.44 | 1.38 |
| K–O24 | 2.842 | 1 | 0.085 | 1.45 | 1.39 |
| K–O5 | 2.899 | 1 | 0.078 | 1.45 | 1.45 |
| K–O4 | 2.959 | 1 | 0.069 | 1.48 | 1.48 |
| K–O15 | 3.186 | 1 | 0.042 | 1.59 | 1.59 |
| Cs1–O16 | 2.990 | 1 | 0.116 | 1.64 | 1.35 |
| Cs1–O14 | 3.010 | 1 | 0.115 | 1.66 | 1.35 |
| Cs1–O10 | 3.049 | 1 | 0.100 | 1.68 | 1.37 |
| Cs2–O16 | 3.065 | 1 | 0.100 | 1.69 | 1.38 |
| Cs2–O20 | 3.119 | 1 | 0.088 | 1.72 | 1.40 |
| Cs1–O17 | 3.137 | 1 | 0.086 | 1.73 | 1.41 |
| Cs1–O8 | 3.143 | 1 | 0.085 | 1.73 | 1.41 |
| Cs1–O15 | 3.152 | 1 | 0.074 | 1.77 | 1.39 |
| Cs1–O9 | 3.153 | 1 | 0.085 | 1.73 | 1.42 |
| Cs2–O15 | 3.161 | 1 | 0.082 | 1.74 | 1.42 |
| Cs2–O18 | 3.162 | 1 | 0.085 | 1.74 | 1.42 |
| Cs2–O22 | 3.163 | 1 | 0.083 | 1.74 | 1.42 |
| Cs2–O28 | 3.178 | 1 | 0.082 | 1.75 | 1.43 |
| Cs2–O21 | 3.184 | 1 | 0.079 | 1.75 | 1.43 |
| Cs1–O18 | 3.202 | 1 | 0.060 | 1.79 | 1.41 |
| Cs2–O14 | 3.217 | 1 | 0.067 | 1.77 | 1.45 |
| Cs2–O23 | 3.233 | 1 | 0.071 | 1.78 | 1.45 |
| Cs2–O8 | 3.240 | 1 | 0.060 | 1.81 | 1.43 |
| Cs1–O12 | 3.370 | 1 | 0.055 | 1.85 | 1.52 |
| Cs1–Au1 | 3.611 | 1 | 0.075 | 1.81 | 1.81 |
| Cs1–Cs2 | 4.176 | 1 | 0.023 | 2.09 | 2.09 |

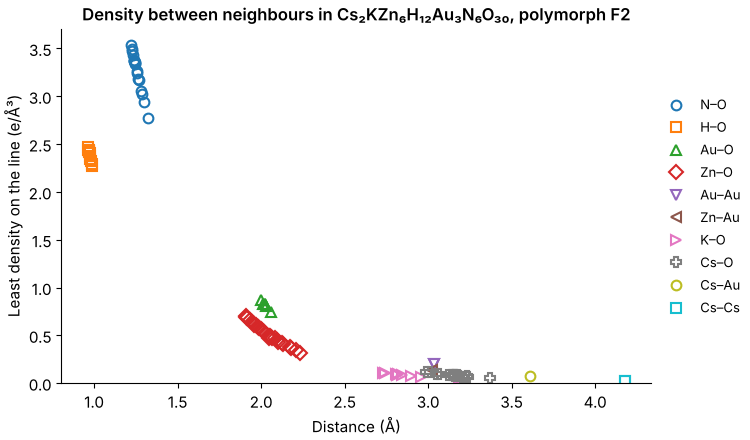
Ordering F2-1 (P1). The least electron density on the straight line between each pair of neighbours, against their distance.

This is the density in e/Å³ along the densest contact of each pair of elements, against the share of the way from the first atom to the second.

| Share | N–O, 1.22 Å | H–O, 0.96 Å | Au–O, 2.00 Å | Zn–O, 1.91 Å | Au–Au, 3.04 Å | Zn–Au, 3.02 Å | K–O, 2.74 Å | Cs–O, 2.99 Å | Cs–Au, 3.61 Å | Cs–Cs, 4.18 Å |
| --- | --- | --- | --- | --- | --- | --- | --- | --- | --- | --- |
| 0.15 | 15.7 | 2.5 | 82.6 | 45.9 | 16.4 | 11.8 | 4.75 | 17.8 | 7.49 | 3.78 |
| 0.20 | 6.47 | 2.47 | 24.8 | 22.5 | 6.82 | 3.23 | 3.35 | 4.67 | 2.17 | 1.41 |
| 0.25 | 4.55 | 2.52 | 12.3 | 9.66 | 2.87 | 1.06 | 2.01 | 1.95 | 1.12 | 0.707 |
| 0.30 | 4.04 | 2.63 | 6.58 | 4.14 | 1.28 | 0.441 | 1.06 | 1.14 | 0.613 | 0.327 |
| 0.35 | 3.79 | 2.81 | 3.46 | 1.93 | 0.633 | 0.231 | 0.526 | 0.686 | 0.316 | 0.143 |
| 0.40 | 3.62 | 3.06 | 1.9 | 1.06 | 0.354 | 0.154 | 0.262 | 0.395 | 0.163 | 0.0626 |
| 0.45 | 3.54 | 3.38 | 1.18 | 0.752 | 0.238 | 0.139 | 0.146 | 0.227 | 0.0941 | 0.031 |
| 0.50 | 3.55 | 3.79 | 0.907 | 0.704 | 0.205 | 0.164 | 0.108 | 0.142 | 0.0749 | 0.023 |
| 0.55 | 3.68 | 4.28 | 0.884 | 0.818 | 0.236 | 0.232 | 0.124 | 0.116 | 0.0916 | 0.0311 |
| 0.60 | 3.92 | 4.85 | 1.05 | 1.09 | 0.35 | 0.372 | 0.195 | 0.145 | 0.15 | 0.0627 |
| 0.65 | 4.27 | 5.49 | 1.43 | 1.57 | 0.625 | 0.67 | 0.348 | 0.245 | 0.28 | 0.143 |
| 0.70 | 4.75 | 6.28 | 2.06 | 2.32 | 1.27 | 1.33 | 0.661 | 0.472 | 0.583 | 0.327 |
| 0.75 | 5.37 | 7.84 | 3.05 | 3.44 | 2.83 | 2.9 | 1.3 | 0.977 | 1.35 | 0.708 |
| 0.80 | 6.87 | 13.1 | 4.47 | 4.98 | 6.73 | 6.77 | 2.53 | 2.05 | 3.51 | 1.42 |
| 0.85 | 14.5 | 34.2 | 6.28 | 6.93 | 16.2 | 16.3 | 4.71 | 4.15 | 9.75 | 3.79 |

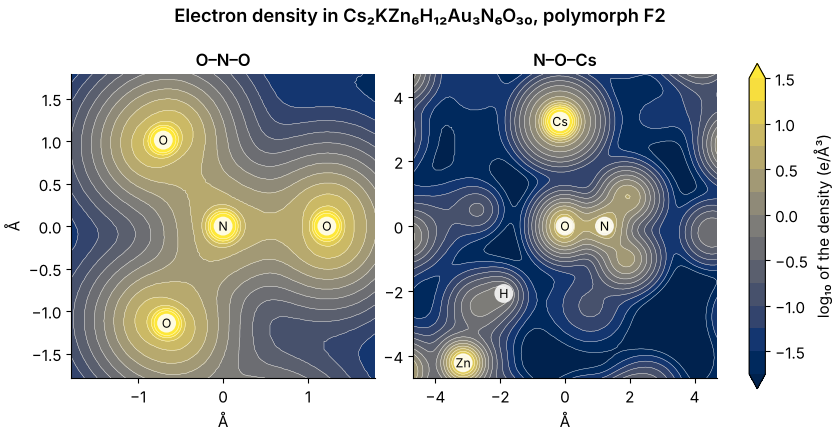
Ordering F2-1 (P1). The density of all electrons in planes through O–N–O and N–O–Cs, with contours a quarter of a decade apart. Atoms within 0.35 Å of a plane are labelled.

The electron localisation function, ELF, is near 1 where electrons pair, 0.5 in a uniform gas, and near 0 between closed shells. It was found from the smooth valence orbitals on a grid of 50×50×80 points, so it is only qualitative near a nucleus, and means nothing inside the cores. These are its values along the same lines.

| Share | N–O | H–O | Au–O | Zn–O | Au–Au | Zn–Au | K–O | Cs–O | Cs–Au | Cs–Cs |
| --- | --- | --- | --- | --- | --- | --- | --- | --- | --- | --- |
| 0.25 | 0.58 | 0.96 | 0.59 | 0.03 | 0.54 | 0.19 | 0.87 | 0.89 | 0.90 | 0.89 |
| 0.30 | 0.72 | 0.95 | 0.53 | 0.07 | 0.45 | 0.19 | 0.85 | 0.91 | 0.87 | 0.83 |
| 0.35 | 0.80 | 0.93 | 0.41 | 0.13 | 0.37 | 0.13 | 0.71 | 0.88 | 0.77 | 0.67 |
| 0.40 | 0.85 | 0.91 | 0.28 | 0.17 | 0.28 | 0.10 | 0.38 | 0.78 | 0.44 | 0.27 |
| 0.45 | 0.86 | 0.88 | 0.19 | 0.19 | 0.19 | 0.13 | 0.09 | 0.46 | 0.10 | 0.03 |
| 0.50 | 0.84 | 0.83 | 0.18 | 0.26 | 0.14 | 0.21 | 0.03 | 0.12 | 0.05 | 0.01 |
| 0.55 | 0.81 | 0.78 | 0.32 | 0.47 | 0.18 | 0.33 | 0.08 | 0.05 | 0.11 | 0.03 |
| 0.60 | 0.74 | 0.70 | 0.58 | 0.72 | 0.27 | 0.40 | 0.35 | 0.13 | 0.28 | 0.28 |
| 0.65 | 0.65 | 0.62 | 0.78 | 0.84 | 0.35 | 0.42 | 0.70 | 0.50 | 0.38 | 0.67 |
| 0.70 | 0.54 | 0.52 | 0.84 | 0.86 | 0.44 | 0.46 | 0.85 | 0.81 | 0.42 | 0.83 |
| 0.75 | 0.42 | 0.41 | 0.82 | 0.83 | 0.52 | 0.53 | 0.89 | 0.90 | 0.47 | 0.90 |

| Pair | Mean ELF where the density is least |
| --- | --- |
| N–O | 0.86 |
| H–O | 0.97 |
| Au–O | 0.24 |
| Zn–O | 0.17 |
| Au–Au | 0.14 |
| Zn–Au | 0.12 |
| K–O | 0.02 |
| Cs–O | 0.03 |
| Cs–Au | 0.05 |
| Cs–Cs | 0.01 |

Its maxima above 0.6 that lie over 0.45 Å from every nucleus mark bonding pairs, lone pairs, or the closed outer shell of an anion or a cation. One this close to a heavy atom can lie inside its core. In a void with almost no density the function is unreliable. Those over 0.5 Å beyond the nearest atom's covalent radius aren't listed. This is the highest beside each site.

| Nearest site | ELF | Fractional position | Distance (Å) | Next nearest | Its distance (Å) |
| --- | --- | --- | --- | --- | --- |
| O8 | 0.92 | 0.660 0.820 0.350 | 0.57 | N3 | 1.51 |
| O14 | 0.92 | 0.400 0.360 0.625 | 0.57 | N6 | 1.49 |
| O18 | 0.92 | 0.180 0.120 0.325 | 0.62 | N4 | 1.51 |
| O15 | 0.92 | 0.080 0.320 0.550 | 0.64 | N1 | 1.59 |
| O22 | 0.92 | 0.520 0.280 0.300 | 0.58 | N4 | 1.51 |
| O20 | 0.92 | 0.720 0.380 0.638 | 0.59 | N2 | 1.55 |
| O16 | 0.92 | 0.780 0.480 0.525 | 0.64 | N2 | 1.48 |
| O10 | 0.92 | 0.800 0.120 0.650 | 0.62 | N5 | 1.50 |
| O23 | 0.92 | 0.900 0.260 0.350 | 0.62 | N1 | 1.51 |
| O17 | 0.92 | 0.880 0.640 0.338 | 0.55 | N3 | 1.53 |
| O9 | 0.92 | 0.260 0.060 0.700 | 0.59 | N6 | 1.55 |
| O13 | 0.92 | 0.760 0.780 0.662 | 0.59 | N5 | 1.56 |
| O24 | 0.92 | 0.500 0.480 0.775 | 0.63 | N6 | 1.63 |
| O21 | 0.92 | 0.560 0.020 0.638 | 0.61 | N5 | 1.53 |
| O12 | 0.92 | 0.060 0.720 0.662 | 0.65 | N2 | 1.52 |
| O11 | 0.92 | 0.260 0.520 0.500 | 0.62 | N1 | 1.69 |
| O7 | 0.92 | 0.140 0.180 0.200 | 0.68 | N4 | 1.58 |
| Cs2 | 0.91 | 0.680 0.140 0.500 | 0.89 | O10 | 2.56 |
| Cs1 | 0.91 | 0.100 0.020 0.562 | 0.88 | O14 | 2.35 |
| O19 | 0.91 | 0.720 0.640 0.162 | 0.57 | N3 | 1.51 |
| O4 | 0.91 | 0.400 0.820 0.862 | 0.63 | H3 | 1.33 |
| O28 | 0.90 | 0.420 0.900 0.275 | 0.63 | H7 | 1.36 |
| O2 | 0.90 | 0.120 0.820 0.175 | 0.60 | H7 | 1.21 |
| O5 | 0.90 | 0.140 0.460 0.800 | 0.61 | H6 | 1.37 |
| O3 | 0.90 | 0.760 0.000 0.100 | 0.58 | H4 | 1.32 |
| O1 | 0.90 | 0.760 0.820 0.912 | 0.57 | H2 | 1.28 |
| O6 | 0.89 | 0.320 0.220 0.950 | 0.57 | H5 | 1.36 |
| O26 | 0.88 | 0.500 0.560 0.000 | 0.64 | H10 | 1.35 |
| O27 | 0.88 | 0.980 0.400 0.050 | 0.61 | H8 | 1.33 |
| O25 | 0.88 | 0.660 0.260 0.050 | 0.58 | H9 | 1.28 |
| O29 | 0.88 | 0.620 0.240 0.875 | 0.58 | H12 | 1.29 |
| K | 0.88 | 0.360 0.580 0.638 | 0.69 | O11 | 2.39 |
| O30 | 0.88 | 0.840 0.580 0.988 | 0.60 | H11 | 1.36 |
| N4 | 0.86 | 0.400 0.260 0.262 | 0.57 | O22 | 0.69 |
| N2 | 0.85 | 0.840 0.500 0.650 | 0.53 | O20 | 0.76 |
| N1 | 0.85 | 0.040 0.320 0.462 | 0.54 | O15 | 0.70 |
| N6 | 0.85 | 0.380 0.280 0.675 | 0.55 | O14 | 0.70 |
| N5 | 0.85 | 0.620 0.940 0.650 | 0.59 | O21 | 0.67 |
| N3 | 0.85 | 0.740 0.740 0.325 | 0.53 | O8 | 0.71 |
| Au3 | 0.65 | 0.240 0.860 0.050 | 0.49 | O2 | 1.72 |
| Au1 | 0.65 | 0.320 0.720 0.350 | 0.51 | O28 | 1.68 |
| Au2 | 0.65 | 0.080 0.040 0.938 | 0.51 | O6 | 1.79 |

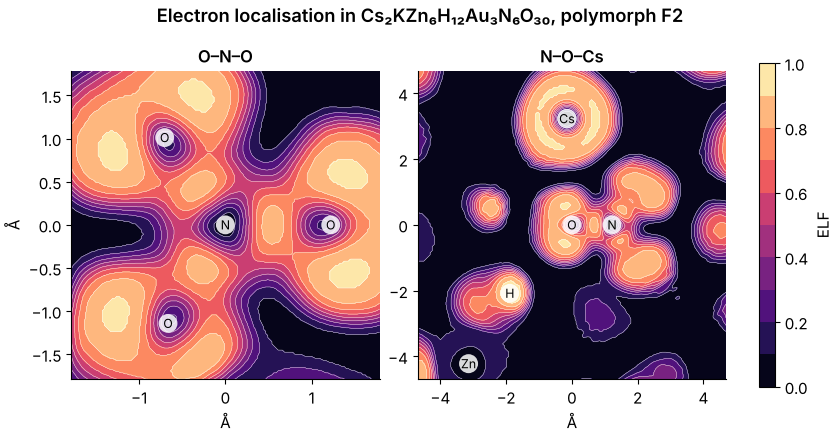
Ordering F2-1 (P1). The electron localisation function of the valence electrons in planes through O–N–O and N–O–Cs. Atoms within 0.35 Å of a plane are labelled, and values inside their cores mean nothing. Any specks or ragged edges where the density is low are numerical noise.

VASP averages an electron's electrostatic energy in the smooth density over a small sphere round each nucleus. Between atoms of one element, a lower energy tends to bind the core electrons more tightly. It isn't a core level, which also feels exchange and correlation, and the true shape of the atom's own shells inside its sphere. So calculated core levels can split by more or less. These are VASP's values in eV, with the atoms in order of atomic number.

```
 average (electrostatic) potential at core
       1 -37.0759       2 -37.0047       3 -37.2566       4 -37.0151       5 -37.0383
       6 -37.3157       7 -36.8072       8 -36.8695       9 -36.6695      10 -37.5257
      11 -36.7549      12 -37.1726      13-130.9772      14-130.9680      15-131.4012
      16-130.6184      17-130.7313      18-131.0541      19-122.4380      20-122.5426
      21-122.0310      22-122.5681      23-122.4540      24-122.7397      25-122.8296
      26-123.6637      27-123.2221      28-122.9202      29-123.7977      30-123.1198
      31-122.8764      32-123.1705      33-123.1713      34-123.1151      35-123.6017
      36-122.7632      37-123.8797      38-123.3848      39-122.8481      40-122.7881
      41-123.3046      42-123.3954      43-121.9195      44-122.7533      45-121.9645
      46-122.6667      47-122.2493      48-122.1983      49 -82.9838      50 -70.5857
      51 -70.3540      52 -70.4310      53 -70.6653      54 -70.2423      55 -70.7535
      56 -74.9903      57 -74.8839      58 -96.6095      59 -96.5517      60 -96.8421
```

| Site | Energy at the core (eV) | Below the element's mean (eV) | Madelung potential of the Bader charges (V) | Of the nominal charges (V) |
| --- | --- | --- | --- | --- |
| Cs1 | -74.990 | +0.05 | -6.19 | -8.06 |
| Cs2 | -74.884 | -0.05 | -6.47 | -8.29 |
| K | -82.984 | 0.00 | -7.40 | -10.33 |
| Zn1 | -70.586 | +0.08 | -14.60 | -23.37 |
| Zn2 | -70.354 | -0.15 | -15.51 | -25.32 |
| Zn3 | -70.431 | -0.07 | -15.53 | -25.70 |
| Zn4 | -70.665 | +0.16 | -14.37 | -23.99 |
| Zn5 | -70.242 | -0.26 | -15.93 | -25.62 |
| Zn6 | -70.754 | +0.25 | -14.50 | -24.20 |
| H1 | -37.076 | +0.03 | -13.65 | -21.85 |
| H2 | -37.005 | -0.04 | -14.05 | -23.00 |
| H3 | -37.257 | +0.21 | -13.37 | -25.11 |
| H4 | -37.015 | -0.03 | -13.88 | -24.19 |
| H5 | -37.038 | 0.00 | -13.59 | -22.84 |
| H6 | -37.316 | +0.27 | -13.13 | -21.16 |
| H7 | -36.807 | -0.23 | -14.54 | -23.96 |
| H8 | -36.870 | -0.17 | -13.90 | -23.85 |
| H9 | -36.669 | -0.37 | -14.03 | -23.18 |
| H10 | -37.526 | +0.48 | -14.25 | -26.14 |
| H11 | -36.755 | -0.29 | -15.45 | -26.29 |
| H12 | -37.173 | +0.13 | -14.07 | -21.02 |
| Au1 | -96.609 | -0.06 | -5.19 | -10.47 |
| Au2 | -96.552 | -0.12 | -4.97 | -11.37 |
| Au3 | -96.842 | +0.17 | -4.62 | -11.25 |
| N1 | -130.977 | +0.02 | -15.53 | -63.67 |
| N2 | -130.968 | +0.01 | -15.58 | -63.80 |
| N3 | -131.401 | +0.44 | -14.99 | -63.23 |
| N4 | -130.618 | -0.34 | -15.50 | -61.72 |
| N5 | -130.731 | -0.23 | -14.96 | -62.88 |
| N6 | -131.054 | +0.10 | -15.26 | -64.75 |
| O1 | -122.438 | -0.44 | +15.57 | +24.60 |
| O2 | -122.543 | -0.34 | +15.90 | +26.53 |
| O3 | -122.031 | -0.85 | +17.36 | +25.28 |
| O4 | -122.568 | -0.31 | +15.21 | +23.85 |
| O5 | -122.454 | -0.43 | +17.86 | +27.44 |
| O6 | -122.740 | -0.14 | +16.75 | +25.81 |
| O7 | -122.830 | -0.05 | +9.51 | +38.91 |
| O8 | -123.664 | +0.78 | +8.03 | +37.99 |
| O9 | -123.222 | +0.34 | +8.41 | +35.91 |
| O10 | -122.920 | +0.04 | +8.31 | +36.89 |
| O11 | -123.798 | +0.92 | +8.02 | +35.13 |
| O12 | -123.120 | +0.24 | +8.56 | +36.24 |
| O13 | -122.876 | 0.00 | +8.61 | +37.80 |
| O14 | -123.171 | +0.29 | +8.06 | +35.40 |
| O15 | -123.171 | +0.29 | +7.68 | +36.58 |
| O16 | -123.115 | +0.24 | +7.63 | +37.38 |
| O17 | -123.602 | +0.72 | +8.21 | +36.29 |
| O18 | -122.763 | -0.12 | +7.96 | +38.05 |
| O19 | -123.880 | +1.00 | +10.29 | +36.26 |
| O20 | -123.385 | +0.51 | +9.40 | +36.62 |
| O21 | -122.848 | -0.03 | +9.12 | +36.47 |
| O22 | -122.788 | -0.09 | +8.88 | +38.27 |
| O23 | -123.305 | +0.43 | +7.60 | +37.25 |
| O24 | -123.395 | +0.52 | +9.32 | +34.82 |
| O25 | -121.919 | -0.96 | +17.93 | +25.43 |
| O26 | -122.753 | -0.13 | +17.74 | +25.16 |
| O27 | -121.965 | -0.91 | +17.57 | +25.75 |
| O28 | -122.667 | -0.21 | +16.16 | +26.01 |
| O29 | -122.249 | -0.63 | +18.38 | +27.34 |
| O30 | -122.198 | -0.68 | +17.76 | +24.67 |

The Madelung potentials are Ewald sums over point charges at the other nuclei. A higher one binds electrons more tightly, but it leaves out the atom's own charge and the shapes of its neighbours, so it need not follow small shifts. Their energy, E = ½ Σ qV, is -5.72 eV per atom with the Bader charges and -37.33 with the nominal ones.

### Ordering F2-2 (P1)

The cell has 60 atoms, and these vectors in Å, which fix the axes x, y and z and all fractional coordinates: a₁ = (8.2132, -0.0280, 0.0044); a₂ = (3.1849, 7.6501, -0.0066); a₃ = (2.9518, -1.2225, 11.8101). The density is that of r²SCAN+rVV10 in VASP at 600 eV, on a 3×2×2 mesh of k-points, and is tabulated on a grid of 144×144×216 points.

```
       N       E                     dE             d eps       ncg     rms          rms(c)
DAV:   1    -0.585055884568E+03   -0.58506E+03   -0.98378E+00  6336   0.247E+01    0.462E+00
DAV:   2    -0.584897088106E+03    0.15880E+00   -0.13271E+00  6656   0.207E+01    0.497E+00
DAV:   3    -0.584909376356E+03   -0.12288E-01   -0.19922E-01  7320   0.337E+00    0.438E+00
DAV:   4    -0.584911762014E+03   -0.23857E-02   -0.52667E-02  7216   0.371E+00    0.798E-01
DAV:   5    -0.584901218225E+03    0.10544E-01   -0.28138E-02  7224   0.263E+00    0.446E-01
DAV:   6    -0.584901336791E+03   -0.11857E-03   -0.17358E-02  7464   0.989E-01    0.322E-01
DAV:   7    -0.584901387013E+03   -0.50222E-04   -0.19297E-03  7144   0.568E-01    0.228E-01
DAV:   8    -0.584900972173E+03    0.41484E-03   -0.66529E-04  6408   0.680E-01    0.130E-01
DAV:   9    -0.584900830701E+03    0.14147E-03   -0.32934E-04  5616   0.284E-01    0.431E-02
DAV:  10    -0.584900836858E+03   -0.61570E-05   -0.23422E-04  5592   0.966E-02    0.228E-02
DAV:  11    -0.584900838947E+03   -0.20891E-05   -0.27430E-05  3128   0.720E-02
   1 F= -.58490084E+03 E0= -.58490084E+03  d E =-.843344E-28
```

This is critic2's table, with the atoms in order of atomic number. Volumes are in bohr³, each of 0.14818 Å³. The last column has the valence electrons in each basin, and the columns cp, ncp and mult, which label the sites, aren't used. Nor are Pop and Lap, the sums of the whole density and its Laplacian, which the cusps spoil.

```
* Integrated atomic properties
# Integrable properties 1 to 4
# Id   cp   ncp   Name  Z   mult     Volume            Pop             Lap          electrons
  1    1    1      H    1   --   2.04753066E+01  3.74363496E-01 -9.81355562E-02  3.71965399E-01
  2    2    2      H    1   --   1.26208523E+01  3.64672037E-01 -2.62592819E-02  3.62281514E-01
  3    3    3      H    1   --   1.47122030E+01  3.90289226E-01  4.42949489E-02  3.87993155E-01
  4    4    4      H    1   --   1.18279555E+01  3.43998648E-01 -2.06466190E-02  3.41527791E-01
  5    5    5      H    1   --   1.08661866E+01  3.48621684E-01  2.32635314E-02  3.46331084E-01
  6    6    6      H    1   --   1.51236881E+01  3.70473507E-01 -2.06777166E-02  3.68040776E-01
  7    7    7      H    1   --   1.06090994E+01  3.58829242E-01  2.16263662E-01  3.56591636E-01
  8    8    8      H    1   --   1.50410006E+01  3.84580155E-01 -1.06708967E-01  3.82233255E-01
  9    9    9      H    1   --   1.15403971E+01  3.59400557E-01  2.35144681E-02  3.57110633E-01
  10   10   10     H    1   --   1.65855819E+01  3.88456531E-01  3.21566739E-01  3.86121244E-01
  11   11   11     H    1   --   1.17848335E+01  3.50946820E-01  1.38232468E-01  3.48664483E-01
  12   12   12     H    1   --   1.10343838E+01  3.62117886E-01  9.81890390E-02  3.59666671E-01
  13   13   13     N    7   --   3.62305726E+01  6.01708224E+00  1.88550958E-02  4.02087394E+00
  14   14   14     N    7   --   3.96173560E+01  6.03436441E+00 -1.44723226E-01  4.03646789E+00
  15   15   15     N    7   --   3.98046141E+01  6.03563851E+00 -1.42364319E-01  4.03600295E+00
  16   16   16     N    7   --   3.82855925E+01  6.04428391E+00 -4.36414126E-01  4.04120371E+00
  17   17   17     N    7   --   3.73874580E+01  6.05032640E+00  4.21878705E-01  4.05236544E+00
  18   18   18     N    7   --   3.79763979E+01  6.02732991E+00  6.61382154E-02  4.03750920E+00
  19   19   19     O    8   --   1.04413178E+02  9.15364415E+00  2.57640482E-02  7.16374090E+00
  20   20   20     O    8   --   9.71236554E+01  9.14602335E+00 -7.80670304E-01  7.15554045E+00
  21   21   21     O    8   --   1.17816649E+02  9.26821919E+00  3.24777174E-01  7.28769028E+00
  22   22   22     O    8   --   1.01698217E+02  9.14901425E+00 -1.66492395E+00  7.15570534E+00
  23   23   23     O    8   --   1.07940719E+02  9.30295166E+00  2.24639290E+00  7.26458965E+00
  24   24   24     O    8   --   8.75021735E+01  9.19037623E+00 -7.93623673E+00  7.19907926E+00
  25   25   25     O    8   --   9.69770047E+01  8.63109386E+00  2.38851428E-02  6.63367340E+00
  26   26   26     O    8   --   1.17300038E+02  8.52451498E+00  4.17652758E-02  6.52873245E+00
  27   27   27     O    8   --   1.04024654E+02  8.55868809E+00  1.37660466E+00  6.57979853E+00
  28   28   28     O    8   --   1.06122627E+02  8.57470748E+00  2.77712958E-01  6.59617988E+00
  29   29   29     O    8   --   8.95065465E+01  8.57509548E+00  7.28959916E-01  6.58892519E+00
  30   30   30     O    8   --   1.10352412E+02  8.57269397E+00 -1.62624991E-01  6.59028336E+00
  31   31   31     O    8   --   1.05435800E+02  8.60520150E+00  3.58101378E-02  6.61684442E+00
  32   32   32     O    8   --   1.06800466E+02  8.58561217E+00  1.09158427E+00  6.58458908E+00
  33   33   33     O    8   --   1.14678081E+02  8.54056128E+00 -3.94724213E-01  6.54803980E+00
  34   34   34     O    8   --   1.11987020E+02  8.53903750E+00 -6.62235216E-01  6.55564231E+00
  35   35   35     O    8   --   9.26897398E+01  8.55433258E+00 -2.84225081E-01  6.56858612E+00
  36   36   36     O    8   --   1.03796499E+02  8.57597090E+00 -1.44183475E-01  6.59198419E+00
  37   37   37     O    8   --   9.15560286E+01  8.70803329E+00 -4.95981814E-01  6.67774687E+00
  38   38   38     O    8   --   9.59604918E+01  8.63615395E+00 -1.97920558E-01  6.64058392E+00
  39   39   39     O    8   --   1.04169676E+02  8.60097027E+00 -2.53993840E-01  6.62247640E+00
  40   40   40     O    8   --   1.13964818E+02  8.59496509E+00  2.45003708E-01  6.60946887E+00
  41   41   41     O    8   --   9.86002968E+01  8.55503149E+00  5.72202432E-02  6.55778225E+00
  42   42   42     O    8   --   8.86060566E+01  8.64825242E+00 -4.77984229E-02  6.65129708E+00
  43   43   43     O    8   --   9.31879616E+01  9.34540886E+00 -8.70808202E-03  7.28409520E+00
  44   44   44     O    8   --   8.95010044E+01  9.24403953E+00  1.00894739E+00  7.23544635E+00
  45   45   45     O    8   --   1.02157128E+02  9.33522436E+00  7.21037429E-02  7.26643578E+00
  46   46   46     O    8   --   9.77260588E+01  9.14221536E+00 -1.19175784E-01  7.16141081E+00
  47   47   47     O    8   --   9.30421414E+01  9.28718994E+00  1.07336616E-01  7.29683643E+00
  48   48   48     O    8   --   9.70630994E+01  9.27562909E+00 -9.81376618E-01  7.29414336E+00
  49   49   49     K    19  --   1.36467779E+02  1.78376269E+01  9.92916522E-02  8.10294294E+00
  50   50   50     Zn   30  --   7.34418442E+01  2.78433556E+01 -1.30676845E+00  1.06611569E+01
  51   51   51     Zn   30  --   6.88195335E+01  2.85456878E+01 -2.53049172E-01  1.06388640E+01
  52   52   52     Zn   30  --   6.28752168E+01  2.84187572E+01 -2.92536048E-01  1.06113035E+01
  53   53   53     Zn   30  --   7.03314045E+01  3.29425763E+01  9.42398165E+00  1.06919463E+01
  54   54   54     Zn   30  --   6.31184475E+01  2.92898670E+01  8.37573102E-01  1.06045795E+01
  55   55   55     Zn   30  --   7.48788916E+01  2.78372007E+01  1.94190858E-01  1.06809868E+01
  56   56   56     Cs   55  --   2.24026652E+02  5.27260377E+01 -1.60714087E-01  8.09190163E+00
  57   57   57     Cs   55  --   2.56066346E+02  5.27786281E+01 -2.79830005E+00  8.08353657E+00
  58   58   58     Au   79  --   1.97565539E+02  7.59240115E+01  1.93714753E+00  1.85330576E+01
  59   59   59     Au   79  --   1.87400712E+02  8.26814048E+01 -1.13205477E+00  1.85969398E+01
  60   60   60     Au   79  --   1.65265313E+02  7.54177171E+01 -4.54118375E-01  1.86024850E+01
------------------------------------------------------------------------------------------------
  Sum                            5.01348140E+03  8.38269498E+02  1.01249564E-11  3.77999999E+02
```

critic2 took 23.1 s, reading the grids included, with 16 threads (AMD EPYC).

The basins hold 378.000 of the cell's 378 valence electrons, and fill 742.92 of its 742.92 Å³. An atom's charge is the valence count that the calculation gives it, less the electrons N in its basin. Its radius is that of a sphere of the basin's volume.

| Site | Atoms | Fractional position | Valence | N | Charge (e) | Volume (Å³) | Radius (Å) |
| --- | --- | --- | --- | --- | --- | --- | --- |
| Cs1 | 1 | 0.100 0.063 0.503 | 9 | 8.092 | +0.908 | 33.20 | 1.99 |
| Cs2 | 1 | 0.385 0.353 0.658 | 9 | 8.084 | +0.916 | 37.95 | 2.08 |
| K | 1 | 0.849 0.592 0.452 | 9 | 8.103 | +0.897 | 20.22 | 1.69 |
| Zn1 | 1 | 0.560 0.866 0.828 | 12 | 10.661 | +1.339 | 10.88 | 1.37 |
| Zn2 | 1 | 0.915 0.666 0.976 | 12 | 10.639 | +1.361 | 10.20 | 1.35 |
| Zn3 | 1 | 0.612 0.541 0.952 | 12 | 10.611 | +1.389 | 9.32 | 1.31 |
| Zn4 | 1 | 0.542 0.201 0.977 | 12 | 10.692 | +1.308 | 10.42 | 1.36 |
| Zn5 | 1 | 0.424 0.873 0.111 | 12 | 10.605 | +1.395 | 9.35 | 1.31 |
| Zn6 | 1 | 0.188 0.519 0.145 | 12 | 10.681 | +1.319 | 11.10 | 1.38 |
| H1 | 1 | 0.064 0.050 0.171 | 1 | 0.372 | +0.628 | 3.03 | 0.90 |
| H2 | 1 | 0.136 0.768 0.813 | 1 | 0.362 | +0.638 | 1.87 | 0.76 |
| H3 | 1 | 0.032 0.370 0.863 | 1 | 0.388 | +0.612 | 2.18 | 0.80 |
| H4 | 1 | 0.878 0.752 0.179 | 1 | 0.342 | +0.658 | 1.75 | 0.75 |
| H5 | 1 | 0.744 0.294 0.074 | 1 | 0.346 | +0.654 | 1.61 | 0.73 |
| H6 | 1 | 0.701 0.063 0.784 | 1 | 0.368 | +0.632 | 2.24 | 0.81 |
| H7 | 1 | 0.151 0.270 0.237 | 1 | 0.357 | +0.643 | 1.57 | 0.72 |
| H8 | 1 | 0.606 0.041 0.145 | 1 | 0.382 | +0.618 | 2.23 | 0.81 |
| H9 | 1 | 0.682 0.593 0.142 | 1 | 0.357 | +0.643 | 1.71 | 0.74 |
| H10 | 1 | 0.316 0.485 0.943 | 1 | 0.386 | +0.614 | 2.46 | 0.84 |
| H11 | 1 | 0.298 0.797 0.941 | 1 | 0.349 | +0.651 | 1.75 | 0.75 |
| H12 | 1 | 0.865 0.618 0.784 | 1 | 0.360 | +0.640 | 1.64 | 0.73 |
| Au1 | 1 | 0.373 0.261 0.338 | 19 | 18.533 | +0.467 | 29.28 | 1.91 |
| Au2 | 1 | 0.939 0.034 0.939 | 19 | 18.597 | +0.403 | 27.77 | 1.88 |
| Au3 | 1 | 0.136 0.235 0.025 | 19 | 18.602 | +0.398 | 24.49 | 1.80 |
| N1 | 1 | 0.697 0.997 0.371 | 5 | 4.021 | +0.979 | 5.37 | 1.09 |
| N2 | 1 | 0.465 0.870 0.627 | 5 | 4.037 | +0.963 | 5.87 | 1.12 |
| N3 | 1 | 0.301 0.729 0.294 | 5 | 4.036 | +0.964 | 5.90 | 1.12 |
| N4 | 1 | 0.778 0.345 0.281 | 5 | 4.041 | +0.959 | 5.67 | 1.11 |
| N5 | 1 | 0.015 0.749 0.646 | 5 | 4.052 | +0.948 | 5.54 | 1.10 |
| N6 | 1 | 0.774 0.377 0.715 | 5 | 4.037 | +0.963 | 5.63 | 1.10 |
| O1 | 1 | 0.106 0.778 0.895 | 6 | 7.164 | -1.164 | 15.47 | 1.55 |
| O2 | 1 | 0.173 0.075 0.151 | 6 | 7.155 | -1.155 | 14.39 | 1.51 |
| O3 | 1 | 0.982 0.698 0.114 | 6 | 7.288 | -1.288 | 17.46 | 1.61 |
| O4 | 1 | 0.094 0.410 0.909 | 6 | 7.156 | -1.156 | 15.07 | 1.53 |
| O5 | 1 | 0.576 0.092 0.828 | 6 | 7.265 | -1.265 | 16.00 | 1.56 |
| O6 | 1 | 0.745 0.284 0.993 | 6 | 7.199 | -1.199 | 12.97 | 1.46 |
| O7 | 1 | 0.774 0.240 0.208 | 6 | 6.634 | -0.634 | 14.37 | 1.51 |
| O8 | 1 | 0.230 0.677 0.379 | 6 | 6.529 | -0.529 | 17.38 | 1.61 |
| O9 | 1 | 0.924 0.323 0.739 | 6 | 6.580 | -0.580 | 15.41 | 1.54 |
| O10 | 1 | 0.878 0.886 0.650 | 6 | 6.596 | -0.596 | 15.73 | 1.55 |
| O11 | 1 | 0.570 0.149 0.418 | 6 | 6.589 | -0.589 | 13.26 | 1.47 |
| O12 | 1 | 0.344 0.005 0.683 | 6 | 6.590 | -0.590 | 16.35 | 1.57 |
| O13 | 1 | 0.158 0.756 0.660 | 6 | 6.617 | -0.617 | 15.62 | 1.55 |
| O14 | 1 | 0.764 0.371 0.616 | 6 | 6.585 | -0.585 | 15.83 | 1.56 |
| O15 | 1 | 0.822 0.932 0.416 | 6 | 6.548 | -0.548 | 16.99 | 1.59 |
| O16 | 1 | 0.487 0.837 0.525 | 6 | 6.556 | -0.556 | 16.59 | 1.58 |
| O17 | 1 | 0.372 0.837 0.297 | 6 | 6.569 | -0.569 | 13.74 | 1.49 |
| O18 | 1 | 0.849 0.287 0.359 | 6 | 6.592 | -0.592 | 15.38 | 1.54 |
| O19 | 1 | 0.305 0.676 0.194 | 6 | 6.678 | -0.678 | 13.57 | 1.48 |
| O20 | 1 | 0.573 0.758 0.677 | 6 | 6.641 | -0.641 | 14.22 | 1.50 |
| O21 | 1 | 0.010 0.601 0.627 | 6 | 6.622 | -0.622 | 15.44 | 1.54 |
| O22 | 1 | 0.711 0.508 0.275 | 6 | 6.609 | -0.609 | 16.89 | 1.59 |
| O23 | 1 | 0.682 0.926 0.287 | 6 | 6.558 | -0.558 | 14.61 | 1.52 |
| O24 | 1 | 0.626 0.438 0.794 | 6 | 6.651 | -0.651 | 13.13 | 1.46 |
| O25 | 1 | 0.665 0.654 0.074 | 6 | 7.284 | -1.284 | 13.81 | 1.49 |
| O26 | 1 | 0.383 0.456 0.000 | 6 | 7.235 | -1.235 | 13.26 | 1.47 |
| O27 | 1 | 0.541 0.041 0.089 | 6 | 7.266 | -1.266 | 15.14 | 1.53 |
| O28 | 1 | 0.165 0.373 0.267 | 6 | 7.161 | -1.161 | 14.48 | 1.51 |
| O29 | 1 | 0.782 0.678 0.856 | 6 | 7.297 | -1.297 | 13.79 | 1.49 |
| O30 | 1 | 0.413 0.794 0.952 | 6 | 7.294 | -1.294 | 14.38 | 1.51 |

For an error bar the charges were found again in r²SCAN with lighter settings: 500 eV, a 2×2×1 mesh, a grid of 120×120×180 points and no rVV10.

```
* Integrated atomic properties
# Integrable properties 1 to 4
# Id   cp   ncp   Name  Z   mult     Volume            Pop             Lap          electrons
  1    1    1      H    1   --   1.99286267E+01  3.58144428E-01 -6.15520395E-02  3.55690999E-01
  2    2    2      H    1   --   1.20437186E+01  3.46096355E-01  2.94207073E-02  3.43653642E-01
  3    3    3      H    1   --   1.42727113E+01  3.76796847E-01  1.19691709E-01  3.74467214E-01
  4    4    4      H    1   --   1.12194437E+01  3.25189975E-01 -5.71962860E-02  3.22681294E-01
  5    5    5      H    1   --   1.04253751E+01  3.31737578E-01  1.92151254E-01  3.29415019E-01
  6    6    6      H    1   --   1.44725607E+01  3.52298558E-01 -6.44588327E-02  3.49830602E-01
  7    7    7      H    1   --   1.01693333E+01  3.42304767E-01  5.13914070E-02  3.40036222E-01
  8    8    8      H    1   --   1.43927879E+01  3.64226847E-01  1.11759629E-01  3.61841367E-01
  9    9    9      H    1   --   1.11606698E+01  3.46454902E-01 -2.17201196E-02  3.44127101E-01
  10   10   10     H    1   --   1.60309824E+01  3.71233617E-01 -1.51438515E-01  3.68860683E-01
  11   11   11     H    1   --   1.12604522E+01  3.34491774E-01  3.37668136E-01  3.32194627E-01
  12   12   12     H    1   --   1.06544960E+01  3.47793153E-01 -5.57719030E-02  3.45282718E-01
  13   13   13     N    7   --   3.61965050E+01  5.99077106E+00  4.81403864E-02  4.00850981E+00
  14   14   14     N    7   --   3.95946333E+01  6.02522098E+00 -6.49999079E-02  4.02208284E+00
  15   15   15     N    7   --   3.97621012E+01  6.02342960E+00 -1.15973955E-01  4.02182344E+00
  16   16   16     N    7   --   3.82660815E+01  6.00584218E+00  1.88530368E+00  4.02921163E+00
  17   17   17     N    7   --   3.73253564E+01  6.05244443E+00  1.47142942E+00  4.03882197E+00
  18   18   18     N    7   --   3.79634978E+01  6.03518064E+00  1.09571500E-01  4.02496028E+00
  19   19   19     O    8   --   1.04976356E+02  9.17716194E+00 -5.10530598E+00  7.18314479E+00
  20   20   20     O    8   --   9.77353805E+01  9.23804915E+00  1.09914125E-01  7.17287197E+00
  21   21   21     O    8   --   1.18210396E+02  9.27690330E+00 -3.50046472E-01  7.30627260E+00
  22   22   22     O    8   --   1.02156554E+02  9.13472511E+00  2.18090701E+00  7.17034124E+00
  23   23   23     O    8   --   1.08588884E+02  9.37816896E+00  1.02997226E+01  7.28268319E+00
  24   24   24     O    8   --   8.80225155E+01  9.20584910E+00  3.35630447E+00  7.21730376E+00
  25   25   25     O    8   --   9.70153246E+01  8.61912271E+00  8.96039779E-01  6.63850700E+00
  26   26   26     O    8   --   1.17463311E+02  8.53776723E+00 -1.07356534E+00  6.53590347E+00
  27   27   27     O    8   --   1.04010682E+02  8.60806899E+00  6.37613031E-02  6.58550761E+00
  28   28   28     O    8   --   1.06154103E+02  8.58501755E+00 -8.19195888E-01  6.60092074E+00
  29   29   29     O    8   --   8.95101456E+01  8.57736379E+00 -3.92172153E+00  6.59134695E+00
  30   30   30     O    8   --   1.10357112E+02  8.61217774E+00  9.96903078E-01  6.59666178E+00
  31   31   31     O    8   --   1.05485342E+02  8.64598332E+00 -8.13350698E-01  6.62187677E+00
  32   32   32     O    8   --   1.06731772E+02  8.56442840E+00 -1.51365387E+00  6.58946400E+00
  33   33   33     O    8   --   1.14626626E+02  8.54088514E+00 -1.81633091E+00  6.55357463E+00
  34   34   34     O    8   --   1.12025169E+02  8.51720040E+00  5.75305223E-01  6.56110130E+00
  35   35   35     O    8   --   9.27052967E+01  8.53079364E+00 -3.68604794E+00  6.57413274E+00
  36   36   36     O    8   --   1.03826894E+02  8.56960669E+00  1.33885138E+00  6.59577211E+00
  37   37   37     O    8   --   9.15697172E+01  8.68730576E+00 -2.87434053E-02  6.67985273E+00
  38   38   38     O    8   --   9.59851439E+01  8.68551338E+00  2.91566714E-01  6.64381140E+00
  39   39   39     O    8   --   1.04128108E+02  8.68023307E+00 -4.74710218E-01  6.62692575E+00
  40   40   40     O    8   --   1.14052495E+02  8.58691154E+00 -4.28335130E-01  6.61410672E+00
  41   41   41     O    8   --   9.86546215E+01  8.58918727E+00  1.81843023E-01  6.56354047E+00
  42   42   42     O    8   --   8.87249493E+01  8.65811557E+00 -1.71220726E+00  6.65422829E+00
  43   43   43     O    8   --   9.34922606E+01  9.27150860E+00  1.09921236E-01  7.29718255E+00
  44   44   44     O    8   --   9.00524694E+01  9.28171783E+00 -5.23751268E-01  7.25295760E+00
  45   45   45     O    8   --   1.02900841E+02  9.47897204E+00  8.92352705E-01  7.28780918E+00
  46   46   46     O    8   --   9.81947685E+01  9.18283695E+00 -1.00099180E+00  7.17865665E+00
  47   47   47     O    8   --   9.34406315E+01  9.33240402E+00 -1.87127721E+00  7.31178255E+00
  48   48   48     O    8   --   9.76641071E+01  9.28726683E+00 -8.44189068E-01  7.31144914E+00
  49   49   49     K    19  --   1.36466352E+02  1.83029355E+01  1.78083557E+00  8.10212432E+00
  50   50   50     Zn   30  --   7.33741282E+01  4.02194544E+01 -8.28270415E+00  1.06602875E+01
  51   51   51     Zn   30  --   6.87767425E+01  2.78806280E+01  6.03990513E+00  1.06375936E+01
  52   52   52     Zn   30  --   6.29095366E+01  2.74567738E+01 -1.04763494E+00  1.06102294E+01
  53   53   53     Zn   30  --   7.03344502E+01  3.29172455E+01 -2.52895239E+00  1.06910822E+01
  54   54   54     Zn   30  --   6.31298163E+01  2.88320075E+01 -5.62460469E-01  1.06035871E+01
  55   55   55     Zn   30  --   7.48454037E+01  2.80954913E+01 -1.26426964E-01  1.06802974E+01
  56   56   56     Cs   55  --   2.24013271E+02  5.19712643E+01  4.45089527E-01  8.09171358E+00
  57   57   57     Cs   55  --   2.56146842E+02  5.19464532E+01  4.56581851E-01  8.08260840E+00
  58   58   58     Au   79  --   1.97261234E+02  7.50631031E+01  4.58567459E+00  1.85314399E+01
  59   59   59     Au   79  --   1.87506443E+02  8.59950313E+01  1.00828284E+00  1.85954897E+01
  60   60   60     Au   79  --   1.65115875E+02  7.25331406E+01 -8.41575561E-01  1.86003675E+01
------------------------------------------------------------------------------------------------
  Sum                            5.01348140E+03  8.47584432E+02  1.87869720E-11  3.78000002E+02
```

critic2 took 13.7 s, reading the grids included, with 16 threads (AMD EPYC).

Then they were found with those settings in the hybrid HSE06.

```
       N       E                     dE             d eps       ncg     rms          rms(c)
DAV:   1    -0.392888293377E+03   -0.39289E+03   -0.42379E+00  2924   0.497E+01    0.155E+01
DAV:   2    -0.393065654492E+03   -0.17736E+00   -0.15610E+00  2892   0.700E+00    0.157E+01
DAV:   3    -0.393069473169E+03   -0.38187E-02   -0.11964E-01  3132   0.308E+00    0.132E+01
DAV:   4    -0.393068567631E+03    0.90554E-03   -0.24467E-02  2804   0.152E+00    0.102E+01
DAV:   5    -0.393068070171E+03    0.49746E-03   -0.49059E-03  1536   0.610E-01    0.773E+00
DAV:   6    -0.393067671389E+03    0.39878E-03   -0.13529E-03  1008   0.306E-01    0.590E+00
DAV:   7    -0.393067475001E+03    0.19639E-03   -0.10431E-03  1004   0.243E-01    0.447E+00
DAV:   8    -0.393067398643E+03    0.76359E-04   -0.80201E-04   964   0.276E-01    0.342E+00
DAV:   9    -0.393067386921E+03    0.11722E-04   -0.65554E-04   928   0.251E-01    0.262E+00
DAV:  10    -0.393067405005E+03   -0.18084E-04   -0.54034E-04   912   0.236E-01    0.201E+00
DAV:  11    -0.393067429843E+03   -0.24838E-04   -0.41481E-04   912   0.236E-01    0.155E+00
DAV:  12    -0.393067459960E+03   -0.30117E-04   -0.35702E-04   912   0.191E-01    0.120E+00
DAV:  13    -0.393067486260E+03   -0.26301E-04   -0.27829E-04   912   0.201E-01    0.932E-01
DAV:  14    -0.393067509222E+03   -0.22962E-04   -0.22346E-04   896   0.159E-01
   1 F= -.39306751E+03 E0= -.39306751E+03  d E =-.435557E-20
```

```
* Integrated atomic properties
# Integrable properties 1 to 4
# Id   cp   ncp   Name  Z   mult     Volume            Pop             Lap          electrons
  1    1    1      H    1   --   1.98082422E+01  3.56110066E-01 -9.68163691E-02  3.53711661E-01
  2    2    2      H    1   --   1.19146080E+01  3.44872625E-01  3.30771474E-02  3.42435872E-01
  3    3    3      H    1   --   1.41671915E+01  3.75313311E-01  1.25884895E-01  3.72992530E-01
  4    4    4      H    1   --   1.11302608E+01  3.24879562E-01 -5.45224818E-02  3.22357835E-01
  5    5    5      H    1   --   1.02463140E+01  3.27452941E-01  1.94065317E-01  3.25176216E-01
  6    6    6      H    1   --   1.43488549E+01  3.50488766E-01 -6.00131325E-02  3.48081392E-01
  7    7    7      H    1   --   9.99872681E+00  3.38697473E-01  4.75379218E-02  3.36445520E-01
  8    8    8      H    1   --   1.43078774E+01  3.62809337E-01  1.23699834E-01  3.60454079E-01
  9    9    9      H    1   --   1.10162882E+01  3.44076153E-01 -1.86904041E-02  3.41749669E-01
  10   10   10     H    1   --   1.58529315E+01  3.67967832E-01 -9.89394787E-02  3.65652819E-01
  11   11   11     H    1   --   1.10881422E+01  3.31139833E-01  1.32226965E-01  3.28846791E-01
  12   12   12     H    1   --   1.05250791E+01  3.45659132E-01 -6.06952767E-02  3.43146086E-01
  13   13   13     N    7   --   3.58653007E+01  5.97779881E+00  7.66642996E-02  3.99555852E+00
  14   14   14     N    7   --   3.92208820E+01  6.01412022E+00 -1.29664432E-01  4.01099414E+00
  15   15   15     N    7   --   3.93859816E+01  6.01207983E+00 -1.11264975E-01  4.01052571E+00
  16   16   16     N    7   --   3.79551991E+01  5.99496990E+00  1.78795274E+00  4.01835556E+00
  17   17   17     N    7   --   3.70047913E+01  6.04147718E+00  1.48594989E+00  4.02787803E+00
  18   18   18     N    7   --   3.76318694E+01  6.02315200E+00  9.51301555E-02  4.01299586E+00
  19   19   19     O    8   --   1.05693768E+02  9.19495480E+00 -4.11537486E+00  7.20087964E+00
  20   20   20     O    8   --   9.83194424E+01  9.25449948E+00  9.21985345E-02  7.18917236E+00
  21   21   21     O    8   --   1.18814342E+02  9.28614291E+00 -3.23424459E-01  7.31551338E+00
  22   22   22     O    8   --   1.02802803E+02  9.15008415E+00  2.25544970E+00  7.18557556E+00
  23   23   23     O    8   --   1.09172282E+02  9.38810097E+00  1.04134685E+01  7.29272038E+00
  24   24   24     O    8   --   8.86728910E+01  9.22192458E+00  2.56551782E+00  7.23339535E+00
  25   25   25     O    8   --   9.74951958E+01  8.62787038E+00  9.39123695E-01  6.64713474E+00
  26   26   26     O    8   --   1.17970841E+02  8.54221408E+00 -1.07115427E+00  6.54018445E+00
  27   27   27     O    8   --   1.04501012E+02  8.61313979E+00  1.77526051E-01  6.59051119E+00
  28   28   28     O    8   --   1.06571246E+02  8.59106410E+00 -3.94039671E-01  6.60677050E+00
  29   29   29     O    8   --   8.99436179E+01  8.59289705E+00 -3.88096022E+00  6.60627748E+00
  30   30   30     O    8   --   1.11072317E+02  8.61910841E+00  8.64800659E-01  6.60354707E+00
  31   31   31     O    8   --   1.05666839E+02  8.65162606E+00 -8.34469181E-01  6.62727572E+00
  32   32   32     O    8   --   1.07022414E+02  8.56973448E+00 -1.59126338E+00  6.59447259E+00
  33   33   33     O    8   --   1.14893729E+02  8.54586823E+00 -1.77958681E+00  6.55819268E+00
  34   34   34     O    8   --   1.12263607E+02  8.52100125E+00  5.49963739E-01  6.56459719E+00
  35   35   35     O    8   --   9.30838358E+01  8.53768378E+00 -3.84505686E+00  6.58082544E+00
  36   36   36     O    8   --   1.03930286E+02  8.57429198E+00  1.24293040E+00  6.60014099E+00
  37   37   37     O    8   --   9.21191060E+01  8.69425235E+00 -9.36626912E-02  6.68679596E+00
  38   38   38     O    8   --   9.63486467E+01  8.69243954E+00  2.93772717E-01  6.65054369E+00
  39   39   39     O    8   --   1.04480061E+02  8.68627787E+00 -4.82520661E-01  6.63272877E+00
  40   40   40     O    8   --   1.14488263E+02  8.59366762E+00 -4.24465612E-01  6.62065391E+00
  41   41   41     O    8   --   9.89480602E+01  8.59428201E+00 -1.64904356E-01  6.56836416E+00
  42   42   42     O    8   --   8.90681968E+01  8.66530108E+00 -1.69479263E+00  6.66128719E+00
  43   43   43     O    8   --   9.39293532E+01  9.28271107E+00  9.18810289E-02  7.30828948E+00
  44   44   44     O    8   --   9.06425076E+01  9.29357916E+00 -2.33768800E-01  7.26481653E+00
  45   45   45     O    8   --   1.03669191E+02  9.48939978E+00  9.42090227E-01  7.29848097E+00
  46   46   46     O    8   --   9.88449432E+01  9.20025517E+00 -1.04888448E+00  7.19556915E+00
  47   47   47     O    8   --   9.38959813E+01  9.34316392E+00 -1.61795106E+00  7.32247810E+00
  48   48   48     O    8   --   9.82318457E+01  9.29797963E+00 -1.11616945E+00  7.32219840E+00
  49   49   49     K    19  --   1.36605348E+02  1.82998799E+01  1.83140533E+00  8.09883897E+00
  50   50   50     Zn   30  --   7.21712231E+01  4.02024059E+01 -8.81410838E+00  1.06440594E+01
  51   51   51     Zn   30  --   6.77846532E+01  2.78646314E+01  5.87464337E+00  1.06218012E+01
  52   52   52     Zn   30  --   6.21127107E+01  2.74411367E+01 -1.13370767E+00  1.05948567E+01
  53   53   53     Zn   30  --   6.93715976E+01  3.29023661E+01 -3.00433323E+00  1.06766848E+01
  54   54   54     Zn   30  --   6.23464028E+01  2.88184726E+01 -2.49996329E-01  1.05903796E+01
  55   55   55     Zn   30  --   7.36241486E+01  2.80800739E+01 -9.14694944E-02  1.06653332E+01
  56   56   56     Cs   55  --   2.23444914E+02  5.19652183E+01  4.23882307E-01  8.08530339E+00
  57   57   57     Cs   55  --   2.55812327E+02  5.19409650E+01  3.47488108E-01  8.07679919E+00
  58   58   58     Au   79  --   1.95476253E+02  7.50389555E+01  4.87445469E+00  1.85078955E+01
  59   59   59     Au   79  --   1.86258541E+02  8.59695585E+01  3.87079175E-01  1.85718132E+01
  60   60   60     Au   79  --   1.64448118E+02  7.25114724E+01  3.66805856E-01  1.85794856E+01
------------------------------------------------------------------------------------------------
  Sum                            5.01348140E+03  8.47583717E+02  1.41214818E-11  3.78000002E+02
```

The error bar is the root of the sum of the squares of the two changes in each element's mean. It covers the settings and the choice between these two functionals, and not the choice of how to divide space.

| Element | First run (e) | Lighter settings (e) | HSE06 (e) | ± |
| --- | --- | --- | --- | --- |
| Cs | +0.912 | +0.913 | +0.919 | 0.006 |
| K | +0.897 | +0.898 | +0.901 | 0.003 |
| Zn | +1.352 | +1.353 | +1.368 | 0.015 |
| H | +0.636 | +0.653 | +0.655 | 0.017 |
| Au | +0.422 | +0.424 | +0.447 | 0.023 |
| N | +0.963 | +0.976 | +0.987 | 0.017 |
| O | -0.850 | -0.860 | -0.869 | 0.013 |

Hirshfeld's rule divides space otherwise. It shares the density at each point among the atoms in proportion to their free, neutral densities, and usually gives smaller charges. Here it was applied to the smooth valence density of the first run.

```
* Integrated atomic properties
# Integrable properties 1 to 4
# Id   cp   ncp   Name  Z   mult     Volume            Pop             Lap          electrons
  1    1    1      H    1   --   4.85151175E+01  8.93938481E-01  1.70085766E+00  8.89781015E-01
  2    2    2      H    1   --   4.10390386E+01  9.17855411E-01  1.80171807E+00  9.13610912E-01
  3    3    3      H    1   --   3.82010674E+01  9.09109712E-01  1.75880227E+00  9.04695182E-01
  4    4    4      H    1   --   4.27156339E+01  9.09504406E-01  1.81008368E+00  9.05230070E-01
  5    5    5      H    1   --   3.41668275E+01  9.22846434E-01  1.87289807E+00  9.18416803E-01
  6    6    6      H    1   --   4.08866223E+01  9.06478831E-01  1.72722791E+00  9.01944003E-01
  7    7    7      H    1   --   3.29039453E+01  9.22908973E-01  1.85934435E+00  9.18414940E-01
  8    8    8      H    1   --   3.86036709E+01  9.12511604E-01  1.77085308E+00  9.08148570E-01
  9    9    9      H    1   --   3.61875061E+01  9.19363699E-01  1.86426848E+00  9.15102401E-01
  10   10   10     H    1   --   3.69051880E+01  8.87850126E-01  1.70576222E+00  8.83247773E-01
  11   11   11     H    1   --   3.79064926E+01  9.12971166E-01  1.81819780E+00  9.08730626E-01
  12   12   12     H    1   --   3.20143735E+01  9.15733703E-01  1.81442002E+00  9.11311594E-01
  13   13   13     N    7   --   5.96177668E+01  6.71608734E+00  2.07357559E+00  4.72593273E+00
  14   14   14     N    7   --   6.14923791E+01  6.71907377E+00  1.99542863E+00  4.72715809E+00
  15   15   15     N    7   --   6.18436737E+01  6.72130024E+00  2.00938223E+00  4.72739095E+00
  16   16   16     N    7   --   6.00787668E+01  6.74222020E+00  2.03875824E+00  4.74515834E+00
  17   17   17     N    7   --   5.77472279E+01  6.72824520E+00  1.95397094E+00  4.73631658E+00
  18   18   18     N    7   --   5.71321520E+01  6.70959792E+00  1.98046453E+00  4.72575572E+00
  19   19   19     O    8   --   6.33097911E+01  8.25928378E+00 -2.63436013E+00  6.26870649E+00
  20   20   20     O    8   --   6.12897725E+01  8.25799418E+00 -2.63303772E+00  6.26675677E+00
  21   21   21     O    8   --   6.71169553E+01  8.30114843E+00 -2.58648700E+00  6.31997228E+00
  22   22   22     O    8   --   6.38146990E+01  8.28494840E+00 -2.58397193E+00  6.29088089E+00
  23   23   23     O    8   --   6.55927904E+01  8.34843608E+00 -2.59161255E+00  6.30941568E+00
  24   24   24     O    8   --   5.61303180E+01  8.26486271E+00 -2.61317031E+00  6.27208336E+00
  25   25   25     O    8   --   7.15576479E+01  8.19417943E+00 -1.49671448E+00  6.19528003E+00
  26   26   26     O    8   --   8.71945885E+01  8.15442180E+00 -1.23960321E+00  6.15639467E+00
  27   27   27     O    8   --   7.69597180E+01  8.14266756E+00 -1.42942420E+00  6.16191181E+00
  28   28   28     O    8   --   7.71628514E+01  8.16029516E+00 -1.41765617E+00  6.17985741E+00
  29   29   29     O    8   --   6.88874896E+01  8.14350095E+00 -1.36417786E+00  6.15464688E+00
  30   30   30     O    8   --   8.26988015E+01  8.17742294E+00 -1.32604608E+00  6.19286585E+00
  31   31   31     O    8   --   7.72693075E+01  8.18255681E+00 -1.46274918E+00  6.19249537E+00
  32   32   32     O    8   --   7.89391441E+01  8.19204560E+00 -1.35309105E+00  6.18895331E+00
  33   33   33     O    8   --   8.45941823E+01  8.16844961E+00 -1.22412842E+00  6.17380450E+00
  34   34   34     O    8   --   8.34516993E+01  8.16377881E+00 -1.26068974E+00  6.17831372E+00
  35   35   35     O    8   --   7.32408756E+01  8.14529473E+00 -1.34946604E+00  6.15713553E+00
  36   36   36     O    8   --   7.75245622E+01  8.18780864E+00 -1.29982645E+00  6.20189225E+00
  37   37   37     O    8   --   6.45960271E+01  8.19013289E+00 -1.60743105E+00  6.15713300E+00
  38   38   38     O    8   --   7.06568161E+01  8.16394745E+00 -1.45555179E+00  6.16610135E+00
  39   39   39     O    8   --   7.61445558E+01  8.17988973E+00 -1.44608000E+00  6.19979018E+00
  40   40   40     O    8   --   8.11565278E+01  8.17676892E+00 -1.41769352E+00  6.18972049E+00
  41   41   41     O    8   --   7.32979773E+01  8.13119890E+00 -1.45969701E+00  6.13200236E+00
  42   42   42     O    8   --   6.59131332E+01  8.17293213E+00 -1.52194483E+00  6.17356806E+00
  43   43   43     O    8   --   5.66925152E+01  8.36270662E+00 -2.75720936E+00  6.30050682E+00
  44   44   44     O    8   --   5.62277461E+01  8.28191614E+00 -2.75332254E+00  6.27240871E+00
  45   45   45     O    8   --   6.19052684E+01  8.39152312E+00 -2.62531605E+00  6.32214630E+00
  46   46   46     O    8   --   6.27898684E+01  8.25537284E+00 -2.49273727E+00  6.27337692E+00
  47   47   47     O    8   --   5.63341988E+01  8.29168281E+00 -2.77062347E+00  6.30044399E+00
  48   48   48     O    8   --   5.74605996E+01  8.27248862E+00 -2.76800097E+00  6.28992823E+00
  49   49   49     K    19  --   2.25526347E+02  1.85007285E+01  2.50644755E+00  8.76222381E+00
  50   50   50     Zn   30  --   1.21547194E+02  2.87498537E+01  2.24265166E+00  1.15726024E+01
  51   51   51     Zn   30  --   1.14450398E+02  2.94867921E+01  2.36031348E+00  1.15848455E+01
  52   52   52     Zn   30  --   1.03652762E+02  2.93765789E+01  2.55926723E+00  1.15740636E+01
  53   53   53     Zn   30  --   1.13825906E+02  3.38605841E+01  2.09949878E+00  1.16144997E+01
  54   54   54     Zn   30  --   1.10171391E+02  3.02685961E+01  2.60785377E+00  1.15883170E+01
  55   55   55     Zn   30  --   1.24413001E+02  2.87405425E+01  2.18071743E+00  1.15891551E+01
  56   56   56     Cs   55  --   3.08884029E+02  5.34002758E+01  2.85004662E+00  8.76563488E+00
  57   57   57     Cs   55  --   3.38270886E+02  5.34166999E+01  2.60750330E+00  8.72010540E+00
  58   58   58     Au   79  --   1.92486846E+02  7.61519620E+01  5.59474485E-01  1.87659999E+01
  59   59   59     Au   79  --   1.80595626E+02  8.28653753E+01  4.18160543E-01  1.87846579E+01
  60   60   60     Au   79  --   1.61789139E+02  7.55842563E+01  3.93871740E-01  1.87730544E+01
------------------------------------------------------------------------------------------------
  Sum                            5.01348140E+03  8.38269498E+02  1.42357792E-09  3.77999999E+02
```

critic2 took 58.6 s, reading the grids included, with 16 threads (AMD EPYC).

| Element | Valence | Mean N | Hirshfeld charge (e) | Bader charge (e) |
| --- | --- | --- | --- | --- |
| Cs | 9 | 8.743 | +0.257 | +0.912 |
| K | 9 | 8.762 | +0.238 | +0.897 |
| Zn | 12 | 11.587 | +0.413 | +1.352 |
| H | 1 | 0.907 | +0.093 | +0.636 |
| Au | 19 | 18.775 | +0.225 | +0.422 |
| N | 5 | 4.731 | +0.269 | +0.963 |
| O | 6 | 6.221 | -0.221 | -0.850 |

The nominal charges are oxidation states that were assumed with the composition, and not calculated, so they need not be this structure's. Against them the mean Bader charges are Cs +0.91 for +1 (91%), K +0.90 for +1 (90%), Zn +1.35 for +2 (68%), H +0.64 for +1 (64%), Au +0.42 for +1 (42%), N +0.96 for +5 (19%) and O -0.85 for -2 (43%).

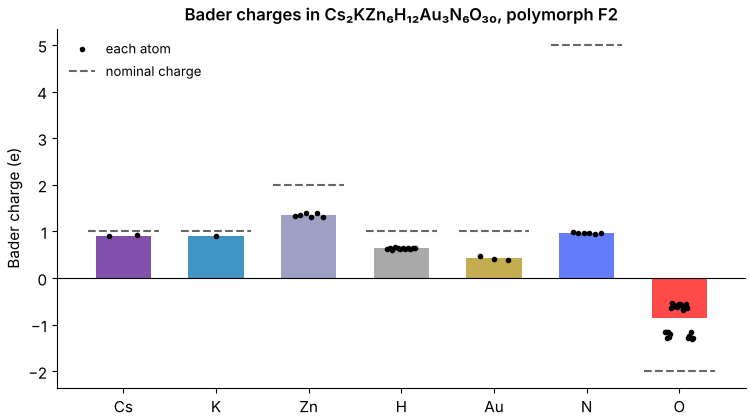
Ordering F2-2 (P1). The Bader charge of each atom (dots) and each element's mean (bars), with the assumed nominal charges (dashed).

Neighbours are pairs with no third atom in the sphere that they span, and within 1.2 times either atom's nearest distance, with each distance scaled by the two covalent radii. A contact with under a fifth of the density of the densest one between the same elements is left out, as is one whose line dips twice. Along each pair's straight line the density of all electrons was interpolated, and its least value found. That lies close to the bond critical point of an unbent bond. It is low where closed shells touch, and higher where electrons are shared. Its place divides the distance into two radii.

| Pair | Distance (Å) | In the cell | Least density (e/Å³) | First radius (Å) | Second radius (Å) |
| --- | --- | --- | --- | --- | --- |
| N3–O8 | 1.223 | 1 | 3.517 | 0.57 | 0.65 |
| N1–O15 | 1.227 | 1 | 3.485 | 0.58 | 0.65 |
| N1–O23 | 1.232 | 1 | 3.441 | 0.58 | 0.65 |
| N2–O16 | 1.234 | 1 | 3.429 | 0.58 | 0.65 |
| N4–O18 | 1.242 | 1 | 3.367 | 0.58 | 0.66 |
| N6–O9 | 1.242 | 1 | 3.362 | 0.58 | 0.66 |
| N6–O14 | 1.242 | 1 | 3.362 | 0.58 | 0.66 |
| N2–O12 | 1.243 | 1 | 3.356 | 0.58 | 0.66 |
| N5–O10 | 1.247 | 1 | 3.319 | 0.59 | 0.66 |
| N3–O17 | 1.252 | 1 | 3.293 | 0.60 | 0.65 |
| N4–O22 | 1.256 | 1 | 3.251 | 0.59 | 0.67 |
| N5–O13 | 1.256 | 1 | 3.247 | 0.59 | 0.67 |
| N5–O21 | 1.260 | 1 | 3.225 | 0.60 | 0.66 |
| N4–O7 | 1.263 | 1 | 3.196 | 0.59 | 0.67 |
| N6–O24 | 1.278 | 1 | 3.076 | 0.60 | 0.68 |
| N2–O20 | 1.285 | 1 | 3.038 | 0.62 | 0.67 |
| N3–O19 | 1.288 | 1 | 3.002 | 0.61 | 0.68 |
| N1–O11 | 1.311 | 1 | 2.846 | 0.62 | 0.69 |
| H8–O27 | 0.966 | 1 | 2.437 | 0.18 | 0.78 |
| H4–O3 | 0.968 | 1 | 2.424 | 0.18 | 0.78 |
| H12–O29 | 0.969 | 1 | 2.435 | 0.18 | 0.78 |
| H1–O2 | 0.970 | 1 | 2.431 | 0.18 | 0.79 |
| H6–O5 | 0.970 | 1 | 2.425 | 0.18 | 0.79 |
| H10–O26 | 0.970 | 1 | 2.429 | 0.18 | 0.79 |
| H3–O4 | 0.972 | 1 | 2.425 | 0.18 | 0.79 |
| H2–O1 | 0.975 | 1 | 2.393 | 0.19 | 0.79 |
| H9–O25 | 0.977 | 1 | 2.353 | 0.19 | 0.79 |
| H11–O30 | 0.982 | 1 | 2.308 | 0.19 | 0.80 |
| H7–O28 | 0.985 | 1 | 2.310 | 0.19 | 0.80 |
| H5–O6 | 0.987 | 1 | 2.294 | 0.19 | 0.80 |
| Au1–O28 | 2.007 | 1 | 0.854 | 1.06 | 0.94 |
| Au2–O1 | 2.020 | 1 | 0.838 | 1.07 | 0.95 |
| Au1–O11 | 2.022 | 1 | 0.801 | 1.07 | 0.95 |
| Au3–O4 | 2.025 | 1 | 0.822 | 1.07 | 0.95 |
| Au3–O2 | 2.033 | 1 | 0.804 | 1.08 | 0.96 |
| Au2–O6 | 2.061 | 1 | 0.741 | 1.09 | 0.97 |
| Zn6–O3 | 1.899 | 1 | 0.709 | 0.93 | 0.97 |
| Zn4–O27 | 1.901 | 1 | 0.701 | 0.93 | 0.97 |
| Zn1–O5 | 1.926 | 1 | 0.673 | 0.94 | 0.98 |
| Zn6–O28 | 1.935 | 1 | 0.653 | 0.95 | 0.99 |
| Zn1–O30 | 1.946 | 1 | 0.636 | 0.95 | 0.99 |
| Zn2–O3 | 1.947 | 1 | 0.633 | 0.95 | 0.99 |
| Zn4–O5 | 1.947 | 1 | 0.636 | 0.95 | 0.99 |
| Zn5–O27 | 1.963 | 1 | 0.603 | 0.96 | 1.00 |
| Zn3–O25 | 1.986 | 1 | 0.582 | 0.95 | 1.03 |
| Zn4–O26 | 1.987 | 1 | 0.579 | 0.95 | 1.03 |
| Zn6–O26 | 1.995 | 1 | 0.567 | 0.96 | 1.04 |
| Zn1–O29 | 2.007 | 1 | 0.549 | 0.96 | 1.04 |
| Zn1–O20 | 2.009 | 1 | 0.547 | 0.96 | 1.04 |
| Zn2–O29 | 2.011 | 1 | 0.542 | 0.97 | 1.05 |
| Zn5–O2 | 2.046 | 1 | 0.497 | 0.98 | 1.06 |
| Zn6–O19 | 2.049 | 1 | 0.468 | 1.00 | 1.04 |
| Zn5–O25 | 2.062 | 1 | 0.488 | 0.99 | 1.07 |
| Zn3–O24 | 2.070 | 1 | 0.458 | 1.01 | 1.06 |
| Zn4–O6 | 2.076 | 1 | 0.472 | 1.00 | 1.08 |
| Zn5–O30 | 2.078 | 1 | 0.461 | 1.00 | 1.08 |
| Zn2–O4 | 2.086 | 1 | 0.458 | 1.00 | 1.08 |
| Zn3–O30 | 2.109 | 1 | 0.437 | 1.01 | 1.10 |
| Zn3–O6 | 2.115 | 1 | 0.417 | 1.04 | 1.08 |
| Zn2–O25 | 2.151 | 1 | 0.395 | 1.03 | 1.12 |
| Zn2–O1 | 2.158 | 1 | 0.386 | 1.04 | 1.12 |
| Zn3–O26 | 2.202 | 1 | 0.347 | 1.06 | 1.15 |
| Zn3–O29 | 2.246 | 1 | 0.318 | 1.08 | 1.17 |
| Zn5–O17 | 2.261 | 1 | 0.305 | 1.09 | 1.18 |
| Zn5–O19 | 2.328 | 1 | 0.258 | 1.12 | 1.21 |
| Au2–Au3 | 3.063 | 1 | 0.194 | 1.53 | 1.53 |
| Zn6–Au3 | 2.987 | 1 | 0.152 | 1.31 | 1.67 |
| Cs1–Au1 | 3.527 | 1 | 0.088 | 1.76 | 1.76 |
| Cs1–O14 | 2.970 | 1 | 0.124 | 1.63 | 1.34 |
| Cs1–O17 | 2.990 | 1 | 0.116 | 1.64 | 1.35 |
| Cs1–O10 | 3.024 | 1 | 0.109 | 1.66 | 1.36 |
| Cs2–O12 | 3.033 | 1 | 0.099 | 1.67 | 1.36 |
| Cs2–O14 | 3.089 | 1 | 0.096 | 1.70 | 1.39 |
| Cs1–O16 | 3.091 | 1 | 0.095 | 1.70 | 1.39 |
| Cs2–O21 | 3.100 | 1 | 0.096 | 1.71 | 1.39 |
| Cs2–O11 | 3.104 | 1 | 0.083 | 1.74 | 1.37 |
| Cs1–O18 | 3.105 | 1 | 0.075 | 1.74 | 1.37 |
| Cs2–O24 | 3.138 | 1 | 0.086 | 1.73 | 1.41 |
| Cs2–O13 | 3.141 | 1 | 0.089 | 1.73 | 1.41 |
| Cs1–O13 | 3.147 | 1 | 0.084 | 1.73 | 1.42 |
| Cs1–O8 | 3.214 | 1 | 0.074 | 1.77 | 1.45 |
| Cs1–O12 | 3.239 | 1 | 0.071 | 1.78 | 1.46 |
| Cs2–O5 | 3.242 | 1 | 0.072 | 1.78 | 1.46 |
| Cs1–O9 | 3.256 | 1 | 0.069 | 1.79 | 1.47 |
| Cs1–O15 | 3.258 | 1 | 0.058 | 1.82 | 1.43 |
| Cs2–O4 | 3.311 | 1 | 0.064 | 1.82 | 1.49 |
| K–O18 | 2.773 | 1 | 0.105 | 1.41 | 1.36 |
| K–O15 | 2.784 | 1 | 0.095 | 1.42 | 1.36 |
| K–O21 | 2.787 | 1 | 0.095 | 1.42 | 1.37 |
| K–O16 | 2.804 | 1 | 0.095 | 1.43 | 1.37 |
| K–O14 | 2.855 | 1 | 0.073 | 1.46 | 1.40 |
| K–O22 | 2.874 | 1 | 0.083 | 1.44 | 1.44 |
| K–O28 | 2.952 | 1 | 0.068 | 1.48 | 1.48 |
| K–O20 | 3.034 | 1 | 0.056 | 1.52 | 1.52 |
| Cs2–H3 | 3.300 | 1 | 0.044 | 1.91 | 1.39 |

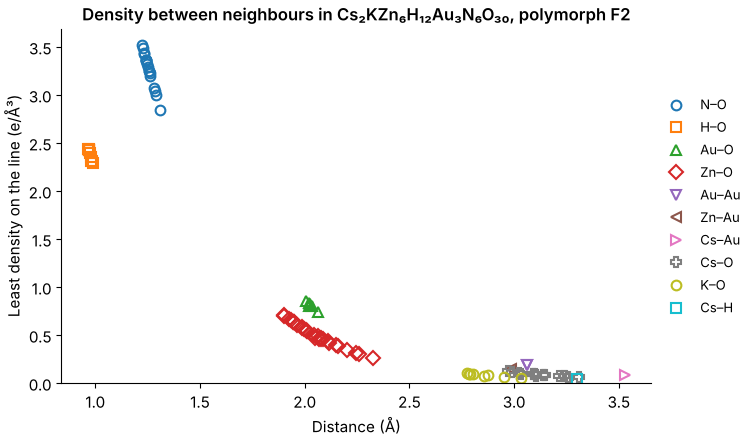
Ordering F2-2 (P1). The least electron density on the straight line between each pair of neighbours, against their distance.

This is the density in e/Å³ along the densest contact of each pair of elements, against the share of the way from the first atom to the second.

| Share | N–O, 1.22 Å | H–O, 0.97 Å | Au–O, 2.01 Å | Zn–O, 1.90 Å | Au–Au, 3.06 Å | Zn–Au, 2.99 Å | Cs–Au, 3.53 Å | Cs–O, 2.97 Å | K–O, 2.77 Å | Cs–H, 3.30 Å |
| --- | --- | --- | --- | --- | --- | --- | --- | --- | --- | --- |
| 0.15 | 15.6 | 2.46 | 80.8 | 46.2 | 16 | 12.4 | 8.41 | 18.3 | 4.68 | 11.5 |
| 0.20 | 6.46 | 2.44 | 24.4 | 22.8 | 6.62 | 3.43 | 2.36 | 4.81 | 3.29 | 3.04 |
| 0.25 | 4.55 | 2.49 | 12.2 | 9.81 | 2.77 | 1.13 | 1.21 | 1.99 | 1.94 | 1.46 |
| 0.30 | 4.04 | 2.6 | 6.48 | 4.21 | 1.23 | 0.473 | 0.671 | 1.17 | 1 | 0.842 |
| 0.35 | 3.78 | 2.79 | 3.4 | 1.96 | 0.606 | 0.251 | 0.355 | 0.709 | 0.494 | 0.465 |
| 0.40 | 3.61 | 3.04 | 1.86 | 1.08 | 0.338 | 0.169 | 0.188 | 0.412 | 0.244 | 0.246 |
| 0.45 | 3.53 | 3.38 | 1.16 | 0.764 | 0.226 | 0.152 | 0.11 | 0.239 | 0.137 | 0.128 |
| 0.50 | 3.53 | 3.79 | 0.891 | 0.714 | 0.194 | 0.177 | 0.0879 | 0.151 | 0.105 | 0.0707 |
| 0.55 | 3.66 | 4.29 | 0.869 | 0.829 | 0.224 | 0.248 | 0.106 | 0.124 | 0.123 | 0.0476 |
| 0.60 | 3.89 | 4.87 | 1.03 | 1.1 | 0.332 | 0.395 | 0.172 | 0.152 | 0.196 | 0.0455 |
| 0.65 | 4.24 | 5.52 | 1.41 | 1.58 | 0.594 | 0.707 | 0.317 | 0.255 | 0.35 | 0.0599 |
| 0.70 | 4.71 | 6.32 | 2.03 | 2.33 | 1.21 | 1.4 | 0.655 | 0.485 | 0.663 | 0.0954 |
| 0.75 | 5.33 | 7.86 | 3.02 | 3.46 | 2.71 | 3.04 | 1.5 | 0.996 | 1.31 | 0.166 |
| 0.80 | 6.82 | 13.1 | 4.44 | 4.99 | 6.51 | 7.06 | 3.86 | 2.07 | 2.57 | 0.291 |
| 0.85 | 14.3 | 34 | 6.25 | 6.92 | 15.8 | 16.9 | 10.5 | 4.15 | 4.83 | 0.519 |

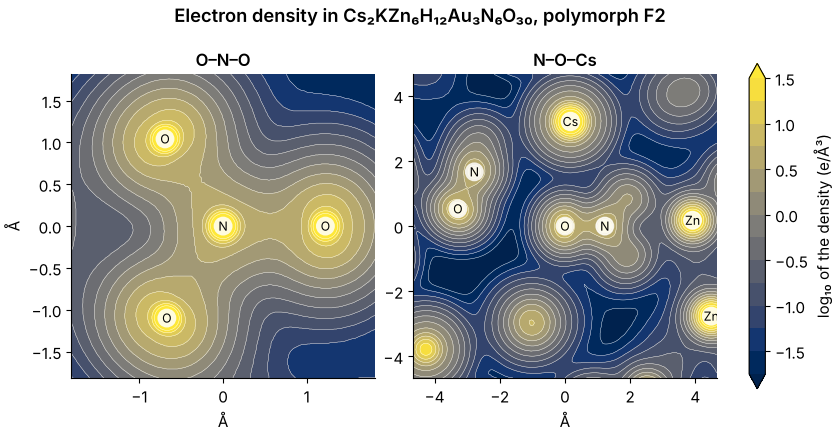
Ordering F2-2 (P1). The density of all electrons in planes through O–N–O and N–O–Cs, with contours a quarter of a decade apart. Atoms within 0.35 Å of a plane are labelled.

The electron localisation function, ELF, is near 1 where electrons pair, 0.5 in a uniform gas, and near 0 between closed shells. It was found from the smooth valence orbitals on a grid of 50×50×80 points, so it is only qualitative near a nucleus, and means nothing inside the cores. These are its values along the same lines.

| Share | N–O | H–O | Au–O | Zn–O | Au–Au | Zn–Au | Cs–Au | Cs–O | K–O | Cs–H |
| --- | --- | --- | --- | --- | --- | --- | --- | --- | --- | --- |
| 0.25 | 0.58 | 0.96 | 0.59 | 0.03 | 0.54 | 0.19 | 0.90 | 0.89 | 0.87 | 0.91 |
| 0.30 | 0.72 | 0.95 | 0.53 | 0.07 | 0.45 | 0.20 | 0.88 | 0.90 | 0.84 | 0.90 |
| 0.35 | 0.81 | 0.93 | 0.41 | 0.13 | 0.37 | 0.14 | 0.78 | 0.88 | 0.71 | 0.86 |
| 0.40 | 0.85 | 0.91 | 0.28 | 0.17 | 0.28 | 0.11 | 0.47 | 0.78 | 0.34 | 0.76 |
| 0.45 | 0.86 | 0.88 | 0.19 | 0.19 | 0.18 | 0.14 | 0.12 | 0.48 | 0.06 | 0.47 |
| 0.50 | 0.84 | 0.84 | 0.18 | 0.27 | 0.13 | 0.22 | 0.06 | 0.13 | 0.03 | 0.11 |
| 0.55 | 0.81 | 0.78 | 0.32 | 0.47 | 0.17 | 0.33 | 0.12 | 0.05 | 0.08 | 0.03 |
| 0.60 | 0.74 | 0.71 | 0.58 | 0.71 | 0.26 | 0.39 | 0.28 | 0.12 | 0.43 | 0.02 |
| 0.65 | 0.65 | 0.62 | 0.78 | 0.83 | 0.35 | 0.42 | 0.38 | 0.48 | 0.77 | 0.08 |
| 0.70 | 0.54 | 0.52 | 0.84 | 0.85 | 0.43 | 0.46 | 0.43 | 0.79 | 0.88 | 0.22 |
| 0.75 | 0.42 | 0.41 | 0.82 | 0.83 | 0.52 | 0.53 | 0.48 | 0.89 | 0.91 | 0.42 |

| Pair | Mean ELF where the density is least |
| --- | --- |
| N–O | 0.86 |
| H–O | 0.97 |
| Au–O | 0.24 |
| Zn–O | 0.16 |
| Au–Au | 0.13 |
| Zn–Au | 0.13 |
| Cs–Au | 0.06 |
| Cs–O | 0.04 |
| K–O | 0.02 |
| Cs–H | 0.02 |

Its maxima above 0.6 that lie over 0.45 Å from every nucleus mark bonding pairs, lone pairs, or the closed outer shell of an anion or a cation. One this close to a heavy atom can lie inside its core. In a void with almost no density the function is unreliable. Those over 0.5 Å beyond the nearest atom's covalent radius aren't listed. This is the highest beside each site.

| Nearest site | ELF | Fractional position | Distance (Å) | Next nearest | Its distance (Å) |
| --- | --- | --- | --- | --- | --- |
| Cs2 | 0.97 | 0.480 0.540 0.525 | 2.44 | O16 | 2.49 |
| O10 | 0.92 | 0.820 0.860 0.638 | 0.64 | N5 | 1.54 |
| O8 | 0.92 | 0.200 0.620 0.362 | 0.66 | N3 | 1.56 |
| O17 | 0.92 | 0.360 0.860 0.350 | 0.65 | N3 | 1.57 |
| O16 | 0.92 | 0.420 0.900 0.512 | 0.65 | N2 | 1.53 |
| O15 | 0.92 | 0.800 0.980 0.462 | 0.64 | N1 | 1.54 |
| O14 | 0.92 | 0.840 0.340 0.588 | 0.59 | N6 | 1.51 |
| O24 | 0.92 | 0.560 0.460 0.775 | 0.60 | N6 | 1.60 |
| O13 | 0.92 | 0.220 0.680 0.650 | 0.63 | N5 | 1.58 |
| O18 | 0.92 | 0.880 0.200 0.350 | 0.66 | N4 | 1.56 |
| O9 | 0.92 | 0.980 0.300 0.688 | 0.66 | N6 | 1.51 |
| O22 | 0.92 | 0.720 0.540 0.312 | 0.56 | N4 | 1.52 |
| O12 | 0.92 | 0.300 0.040 0.650 | 0.61 | N2 | 1.51 |
| O20 | 0.92 | 0.640 0.700 0.638 | 0.66 | N2 | 1.61 |
| O21 | 0.92 | 0.080 0.540 0.625 | 0.60 | N5 | 1.60 |
| O11 | 0.92 | 0.600 0.180 0.450 | 0.61 | N1 | 1.61 |
| O23 | 0.92 | 0.620 0.980 0.275 | 0.59 | N1 | 1.49 |
| O7 | 0.92 | 0.820 0.160 0.212 | 0.64 | N4 | 1.62 |
| O19 | 0.91 | 0.340 0.720 0.162 | 0.63 | N3 | 1.56 |
| Cs1 | 0.91 | 0.180 0.960 0.512 | 0.88 | O16 | 2.38 |
| O28 | 0.91 | 0.100 0.420 0.300 | 0.58 | H7 | 1.33 |
| O2 | 0.90 | 0.180 0.120 0.188 | 0.61 | H7 | 1.29 |
| O4 | 0.90 | 0.160 0.420 0.875 | 0.63 | H3 | 1.30 |
| O5 | 0.90 | 0.520 0.140 0.800 | 0.66 | H6 | 1.34 |
| O1 | 0.90 | 0.180 0.760 0.912 | 0.66 | H11 | 1.24 |
| O3 | 0.89 | 0.020 0.740 0.100 | 0.55 | H4 | 1.29 |
| O6 | 0.89 | 0.760 0.340 0.962 | 0.63 | H5 | 1.40 |
| O26 | 0.89 | 0.420 0.500 0.000 | 0.56 | H10 | 1.27 |
| O29 | 0.88 | 0.740 0.640 0.875 | 0.56 | H12 | 1.28 |
| O27 | 0.88 | 0.600 0.980 0.050 | 0.64 | H8 | 1.29 |
| K | 0.88 | 0.840 0.660 0.488 | 0.68 | O15 | 2.38 |
| O25 | 0.88 | 0.720 0.680 0.050 | 0.59 | H9 | 1.37 |
| O30 | 0.88 | 0.460 0.720 0.950 | 0.58 | H11 | 1.27 |
| N3 | 0.86 | 0.300 0.700 0.250 | 0.59 | O19 | 0.70 |
| N4 | 0.86 | 0.780 0.300 0.250 | 0.53 | O7 | 0.74 |
| N6 | 0.86 | 0.840 0.360 0.725 | 0.55 | O9 | 0.70 |
| N5 | 0.85 | 0.020 0.680 0.638 | 0.56 | O21 | 0.70 |
| N2 | 0.85 | 0.520 0.820 0.650 | 0.61 | O20 | 0.68 |
| N1 | 0.85 | 0.640 0.060 0.388 | 0.55 | O11 | 0.77 |
| Au3 | 0.65 | 0.180 0.260 0.000 | 0.52 | O4 | 1.73 |
| Au2 | 0.65 | 0.000 0.000 0.950 | 0.52 | O1 | 1.75 |
| Au1 | 0.65 | 0.380 0.240 0.375 | 0.50 | O11 | 1.67 |

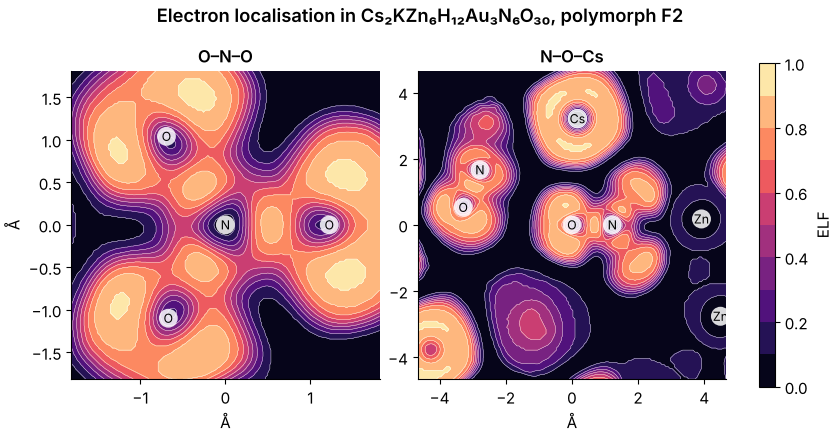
Ordering F2-2 (P1). The electron localisation function of the valence electrons in planes through O–N–O and N–O–Cs. Atoms within 0.35 Å of a plane are labelled, and values inside their cores mean nothing. Any specks or ragged edges where the density is low are numerical noise.

VASP averages an electron's electrostatic energy in the smooth density over a small sphere round each nucleus. Between atoms of one element, a lower energy tends to bind the core electrons more tightly. It isn't a core level, which also feels exchange and correlation, and the true shape of the atom's own shells inside its sphere. So calculated core levels can split by more or less. These are VASP's values in eV, with the atoms in order of atomic number.

```
 average (electrostatic) potential at core
       1 -36.9707       2 -36.9193       3 -37.0761       4 -36.6157       5 -36.9342
       6 -37.1500       7 -36.9360       8 -36.7682       9 -36.4699      10 -37.3969
      11 -36.5912      12 -37.1335      13-131.1001      14-130.9124      15-131.1950
      16-130.5543      17-130.8041      18-131.0775      19-122.2648      20-122.4131
      21-121.6681      22-122.3559      23-122.2324      24-122.6498      25-122.7935
      26-123.4528      27-123.2683      28-122.9920      29-123.8963      30-123.0897
      31-122.9341      32-123.1821      33-123.3003      34-123.0641      35-123.4066
      36-122.7036      37-123.6356      38-123.2927      39-122.9024      40-122.7268
      41-123.3980      42-123.4006      43-121.7429      44-122.6213      45-121.7927
      46-122.7150      47-122.0628      48-122.1292      49 -83.0380      50 -70.4735
      51 -70.0884      52 -70.3870      53 -70.4841      54 -70.0855      55 -70.6137
      56 -74.8797      57 -75.1426      58 -96.6203      59 -96.4792      60 -96.7044
```

| Site | Energy at the core (eV) | Below the element's mean (eV) | Madelung potential of the Bader charges (V) | Of the nominal charges (V) |
| --- | --- | --- | --- | --- |
| Cs1 | -74.880 | -0.13 | -6.17 | -7.91 |
| Cs2 | -75.143 | +0.13 | -6.35 | -9.07 |
| K | -83.038 | 0.00 | -7.18 | -9.64 |
| Zn1 | -70.474 | +0.12 | -14.68 | -23.16 |
| Zn2 | -70.088 | -0.27 | -15.92 | -25.83 |
| Zn3 | -70.387 | +0.03 | -15.75 | -26.00 |
| Zn4 | -70.484 | +0.13 | -14.63 | -24.28 |
| Zn5 | -70.085 | -0.27 | -16.08 | -25.94 |
| Zn6 | -70.614 | +0.26 | -14.53 | -24.18 |
| H1 | -36.971 | +0.06 | -13.53 | -21.54 |
| H2 | -36.919 | +0.01 | -13.87 | -23.17 |
| H3 | -37.076 | +0.16 | -13.65 | -25.37 |
| H4 | -36.616 | -0.30 | -14.79 | -24.75 |
| H5 | -36.934 | +0.02 | -13.67 | -22.68 |
| H6 | -37.150 | +0.24 | -13.46 | -21.40 |
| H7 | -36.936 | +0.02 | -14.05 | -23.45 |
| H8 | -36.768 | -0.15 | -13.98 | -24.12 |
| H9 | -36.470 | -0.44 | -14.47 | -23.97 |
| H10 | -37.397 | +0.48 | -14.24 | -26.26 |
| H11 | -36.591 | -0.32 | -15.71 | -26.55 |
| H12 | -37.133 | +0.22 | -13.99 | -20.52 |
| Au1 | -96.620 | +0.02 | -4.96 | -10.67 |
| Au2 | -96.479 | -0.12 | -4.86 | -10.98 |
| Au3 | -96.704 | +0.10 | -4.82 | -11.25 |
| N1 | -131.100 | +0.16 | -15.36 | -63.48 |
| N2 | -130.912 | -0.03 | -15.30 | -63.59 |
| N3 | -131.195 | +0.25 | -15.21 | -63.71 |
| N4 | -130.554 | -0.39 | -15.47 | -62.03 |
| N5 | -130.804 | -0.14 | -14.94 | -62.52 |
| N6 | -131.077 | +0.14 | -15.30 | -64.60 |
| O1 | -122.265 | -0.54 | +15.12 | +24.37 |
| O2 | -122.413 | -0.39 | +15.62 | +26.29 |
| O3 | -121.668 | -1.13 | +17.55 | +25.16 |
| O4 | -122.356 | -0.45 | +15.02 | +23.59 |
| O5 | -122.232 | -0.57 | +17.84 | +27.07 |
| O6 | -122.650 | -0.15 | +16.58 | +25.95 |
| O7 | -122.793 | -0.01 | +9.41 | +39.67 |
| O8 | -123.453 | +0.65 | +7.47 | +37.46 |
| O9 | -123.268 | +0.47 | +8.61 | +36.27 |
| O10 | -122.992 | +0.19 | +8.69 | +38.06 |
| O11 | -123.896 | +1.09 | +8.10 | +35.71 |
| O12 | -123.090 | +0.29 | +8.47 | +36.17 |
| O13 | -122.934 | +0.13 | +9.03 | +38.15 |
| O14 | -123.182 | +0.38 | +8.38 | +35.30 |
| O15 | -123.300 | +0.50 | +7.89 | +37.45 |
| O16 | -123.064 | +0.26 | +7.76 | +37.22 |
| O17 | -123.407 | +0.60 | +8.28 | +35.63 |
| O18 | -122.704 | -0.10 | +8.08 | +36.83 |
| O19 | -123.636 | +0.83 | +9.86 | +36.02 |
| O20 | -123.293 | +0.49 | +9.39 | +36.99 |
| O21 | -122.902 | +0.10 | +9.12 | +37.00 |
| O22 | -122.727 | -0.08 | +8.73 | +37.84 |
| O23 | -123.398 | +0.60 | +8.56 | +37.30 |
| O24 | -123.401 | +0.60 | +9.29 | +34.99 |
| O25 | -121.743 | -1.06 | +17.59 | +24.88 |
| O26 | -122.621 | -0.18 | +17.28 | +24.78 |
| O27 | -121.793 | -1.01 | +17.42 | +25.53 |
| O28 | -122.715 | -0.09 | +15.93 | +25.75 |
| O29 | -122.063 | -0.74 | +18.09 | +27.43 |
| O30 | -122.129 | -0.67 | +17.61 | +24.48 |

The Madelung potentials are Ewald sums over point charges at the other nuclei. A higher one binds electrons more tightly, but it leaves out the atom's own charge and the shapes of its neighbours, so it need not follow small shifts. Their energy, E = ½ Σ qV, is -5.71 eV per atom with the Bader charges and -37.34 with the nominal ones.

### Means over the orderings

The weights are scaled to add to one: 0.799 and 0.201. The spread is the weighted standard deviation.

| Element | Bader charge (e) | Spread between orderings (e) | Volume (Å³) |
| --- | --- | --- | --- |
| Cs | +0.913 | 0.000 | 34.52 |
| K | +0.890 | 0.003 | 19.72 |
| Zn | +1.352 | 0.000 | 10.21 |
| H | +0.637 | 0.000 | 2.09 |
| Au | +0.426 | 0.002 | 26.96 |
| N | +0.962 | 0.000 | 5.62 |
| O | -0.850 | 0.000 | 15.23 |

| Pair | Distance (Å) | Least density (e/Å³) | Orderings that have it |
| --- | --- | --- | --- |
| N–O | 1.255 | 3.265 | F2-1 (P1) and F2-2 (P1) |
| H–O | 0.974 | 2.386 | F2-1 (P1) and F2-2 (P1) |
| Au–O | 2.025 | 0.816 | F2-1 (P1) and F2-2 (P1) |
| Zn–O | 2.041 | 0.520 | F2-1 (P1) and F2-2 (P1) |
| Au–Au | 3.041 | 0.203 | F2-1 (P1) and F2-2 (P1) |
| Zn–Au | 3.016 | 0.141 | F2-1 (P1) and F2-2 (P1) |
| K–O | 2.865 | 0.085 | F2-1 (P1) and F2-2 (P1) |
| Cs–O | 3.151 | 0.084 | F2-1 (P1) and F2-2 (P1) |
| Cs–Au | 3.594 | 0.078 | F2-1 (P1) and F2-2 (P1) |
| Cs–Cs | 4.176 | 0.023 | F2-1 (P1) |
| Cs–H | 3.300 | 0.044 | F2-2 (P1) |

## Thermal expansion and heat capacity of polymorph F2

The phonons here are calculated in the learned interatomic potential that was used for the structure search.

A harmonic crystal doesn't expand. A real one does because its frequencies change with strain, so that straining it can lower the phonons' free energy at the cost of some elastic energy. Two routes are taken. The first expands to first order about the static structure, which gives every direction. The second finds the least of the free energy over several volumes, which also gives the bulk modulus against temperature, but it keeps the static shape of the cell at each volume. Neither includes the change of frequency that the phonons' own amplitudes bring.

Polymorph F2 is an ensemble of orderings. The values are for ordering F2-1 (P1, 60 atoms) and ordering F2-2 (P1, 60 atoms), which stand for 80% and 20% of its weight at 300 K, each for itself and for any uncalculated orderings that are assigned to it. Its values are their averages with those weights, scaled to add up to one, at every temperature, and a spread is their weighted standard deviation. Each is a periodic ordering, so disorder within a crystal isn't included.

### Ordering F2-1

The ordering (P1, 60 atoms) was taken from DFT and relaxed again in the learned potential, since phonons need a structure at rest in the forces that are used. Its volume went from 12.461 to 12.721 Å³ per atom, a change of 2.1%, and the furthest that an atom moved within the cell was 0.250 Å. The conventional cell is then a = 8.235, b = 8.244 and c = 12.607 Å, with α = 103.5°, β = 90.2° and γ = 112.7°.

The force constants come from moving each of the 60 atoms of the primitive cell by ±0.02 Å along three axes, in a supercell of 3180 atoms whose shortest repeat is 36.9 Å. On a mesh of 8×8×4 wave vectors, which avoids Γ, the frequencies reach 115.02 THz and average 20.69 THz. The lowest is 0.17 THz, so none is imaginary.

The mesh's modes are spread as follows, per atom of the crystal. Each mode is divided among the elements by their shares of its kinetic energy.

| Frequency (THz) | All | H | N | O | K | Zn | Cs | Au |
| --- | --- | --- | --- | --- | --- | --- | --- | --- |
| 0.00 to 3.83 | 0.7697 | 0.0058 | 0.0424 | 0.3231 | 0.0279 | 0.1433 | 0.0949 | 0.1322 |
| 3.83 to 7.67 | 0.4961 | 0.0166 | 0.0199 | 0.3253 | 0.0219 | 0.0981 | 0.0050 | 0.0094 |
| 7.67 to 11.50 | 0.2374 | 0.0182 | 0.0059 | 0.1836 | 0.0001 | 0.0270 | 0.0001 | 0.0024 |
| 11.50 to 15.34 | 0.1802 | 0.0212 | 0.0004 | 0.1345 | 0.0000 | 0.0228 | 0.0000 | 0.0013 |
| 15.34 to 19.17 | 0.1801 | 0.0383 | 0.0003 | 0.1295 | 0.0000 | 0.0078 | 0.0000 | 0.0043 |
| 19.17 to 23.01 | 0.1866 | 0.0320 | 0.0093 | 0.1449 | 0.0000 | 0.0003 | 0.0000 | 0.0001 |
| 23.01 to 26.84 | 0.2333 | 0.0785 | 0.0790 | 0.0754 | 0.0000 | 0.0003 | 0.0000 | 0.0002 |
| 26.84 to 30.68 | 0.1500 | 0.1356 | 0.0016 | 0.0124 | 0.0000 | 0.0003 | 0.0000 | 0.0000 |
| 30.68 to 34.51 | 0.1333 | 0.0335 | 0.0044 | 0.0954 | 0.0000 | 0.0000 | 0.0000 | 0.0000 |
| 34.51 to 38.34 | 0.0333 | 0.0312 | 0.0003 | 0.0018 | 0.0000 | 0.0000 | 0.0000 | 0.0000 |
| 38.34 to 42.18 | 0.1000 | 0.0008 | 0.0666 | 0.0325 | 0.0000 | 0.0000 | 0.0000 | 0.0000 |
| 42.18 to 46.01 | 0.0667 | 0.0003 | 0.0467 | 0.0197 | 0.0000 | 0.0000 | 0.0000 | 0.0000 |
| 46.01 to 49.85 | 0.0333 | 0.0000 | 0.0233 | 0.0100 | 0.0000 | 0.0000 | 0.0000 | 0.0000 |
| 99.69 to 103.53 | 0.0189 | 0.0177 | 0.0000 | 0.0011 | 0.0000 | 0.0000 | 0.0000 | 0.0000 |
| 103.53 to 107.36 | 0.0311 | 0.0292 | 0.0000 | 0.0019 | 0.0000 | 0.0000 | 0.0000 | 0.0000 |
| 107.36 to 111.20 | 0.0500 | 0.0470 | 0.0000 | 0.0030 | 0.0000 | 0.0000 | 0.0000 | 0.0000 |
| 111.20 to 115.03 | 0.1000 | 0.0942 | 0.0000 | 0.0058 | 0.0000 | 0.0000 | 0.0000 | 0.0000 |

#### Heat capacity and entropy

With x = hν/kT, a mode adds k·x²eˣ/(eˣ − 1)² to the heat capacity, k[x/(eˣ − 1) − ln(1 − e⁻ˣ)] to the entropy, and hν/2 + kT ln(1 − e⁻ˣ) to the free energy. These are averaged over the mesh, and given per atom. The mean square frequency is 1144.46 THz², which corresponds to a Debye temperature of (h/k)·√(5⟨ν²⟩/3) = 2096 K.

| T (K) | Free energy (meV) | Energy (meV) | Entropy (k) | Cv (k) | Cv (J/(g K)) |
| --- | --- | --- | --- | --- | --- |
| 0 | 128.38 | 128.38 | 0.0000 | 0.0000 | 0.0000 |
| 30 | 128.23 | 128.69 | 0.1780 | 0.3299 | 0.0883 |
| 40 | 128.03 | 129.04 | 0.2940 | 0.4817 | 0.1289 |
| 50 | 127.72 | 129.51 | 0.4164 | 0.6167 | 0.1650 |
| 75 | 126.49 | 131.14 | 0.7192 | 0.8784 | 0.2351 |
| 100 | 124.64 | 133.25 | 0.9988 | 1.0652 | 0.2850 |
| 125 | 122.21 | 135.70 | 1.2527 | 1.2108 | 0.3240 |
| 150 | 119.26 | 138.45 | 1.4845 | 1.3331 | 0.3567 |
| 200 | 111.95 | 144.65 | 1.8972 | 1.5399 | 0.4121 |
| 250 | 102.98 | 151.67 | 2.2602 | 1.7156 | 0.4591 |
| 300 | 92.53 | 159.40 | 2.5867 | 1.8669 | 0.4996 |
| 350 | 80.73 | 167.73 | 2.8845 | 1.9961 | 0.5342 |
| 400 | 67.70 | 176.57 | 3.1584 | 2.1055 | 0.5635 |
| 450 | 53.54 | 185.85 | 3.4119 | 2.1978 | 0.5881 |
| 500 | 38.33 | 195.49 | 3.6476 | 2.2755 | 0.6089 |
| 600 | 5.02 | 215.65 | 4.0738 | 2.3972 | 0.6415 |
| 700 | −31.74 | 236.71 | 4.4504 | 2.4869 | 0.6655 |
| 800 | −71.57 | 258.45 | 4.7871 | 2.5555 | 0.6839 |
| 900 | −114.15 | 280.72 | 5.0914 | 2.6100 | 0.6984 |
| 1000 | −159.24 | 303.40 | 5.3687 | 2.6546 | 0.7104 |

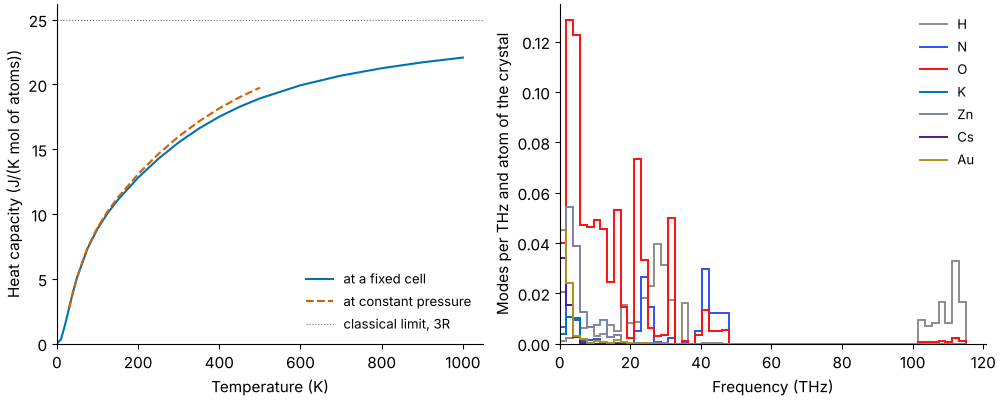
The lattice's heat capacity in ordering F2-1 (left), and the density of the phonons from which it comes, divided among the elements by their shares of each mode's kinetic energy (right). The curve at constant pressure ends before the strain from warming passes 1.7% in the mean or 3% in one direction.

#### Stiffness

The cell was strained by ±0.6% in each of the six Voigt directions, with shears as engineering strains, and its atoms were relaxed each time. x, y and z are the Cartesian axes in which the conventional cell's unit vectors are a = (1.000, 0.000, 0.000), b = (−0.386, 0.922, 0.000), c = (−0.004, −0.255, 0.967). Stresses are in GPa, and positive in tension.

| Strain | xx | yy | zz | yz | xz | xy | Energy (meV/atom) | Largest shift (Å) |
| --- | --- | --- | --- | --- | --- | --- | --- | --- |
| +xx | 0.231 | 0.073 | 0.068 | 0.007 | −0.015 | 0.013 | 0.055 | 0.072 |
| −xx | −0.240 | −0.082 | −0.075 | −0.007 | 0.015 | −0.013 | 0.057 | 0.065 |
| +yy | 0.073 | 0.205 | 0.073 | −0.019 | −0.017 | 0.010 | 0.049 | 0.087 |
| −yy | −0.082 | −0.223 | −0.081 | 0.021 | 0.014 | −0.010 | 0.052 | 0.076 |
| +zz | 0.068 | 0.074 | 0.161 | −0.008 | 0.004 | −0.002 | 0.039 | 0.053 |
| −zz | −0.075 | −0.081 | −0.170 | 0.007 | −0.005 | 0.001 | 0.040 | 0.054 |
| +yz | 0.006 | −0.021 | −0.009 | 0.055 | 0.006 | −0.003 | 0.013 | 0.017 |
| −yz | −0.008 | 0.018 | 0.006 | −0.054 | −0.007 | 0.003 | 0.013 | 0.018 |
| +xz | −0.017 | −0.017 | 0.004 | 0.007 | 0.057 | 0.006 | 0.013 | 0.036 |
| −xz | 0.014 | 0.015 | −0.006 | −0.007 | −0.057 | −0.005 | 0.014 | 0.035 |
| +xy | 0.012 | 0.009 | −0.003 | −0.003 | 0.005 | 0.044 | 0.010 | 0.023 |
| −xy | −0.014 | −0.011 | 0.001 | 0.003 | −0.006 | −0.044 | 0.010 | 0.023 |

Each column of the stiffness is the difference between two such stresses over 0.012. So C₁₁ = (0.231 − (−0.240))/0.012 = 39.3 GPa. Making the matrix symmetric and giving it the relaxed structure's symmetry changes no entry by more than 0.1 GPa.

| C (GPa) | xx | yy | zz | yz | xz | xy |
| --- | --- | --- | --- | --- | --- | --- |
| xx | 39.3 | 13.0 | 11.9 | 1.2 | −2.5 | 2.1 |
| yy | 13.0 | 35.6 | 12.9 | −3.3 | −2.6 | 1.7 |
| zz | 11.9 | 12.9 | 27.6 | −1.2 | 0.8 | −0.2 |
| yz | 1.2 | −3.3 | −1.2 | 9.1 | 1.1 | −0.5 |
| xz | −2.5 | −2.6 | 0.8 | 1.1 | 9.5 | 0.9 |
| xy | 2.1 | 1.7 | −0.2 | −0.5 | 0.9 | 7.3 |

Its least eigenvalue is 6.0 GPa, so it resists every strain. Its inverse is the compliance S, and one over the sum of S's upper left nine entries is the static bulk modulus under even pressure, 18.9 GPa.

#### Grüneisen parameters

The force constants were calculated again in each of the twelve strained cells. A mode with eigenvector e and angular frequency ω then has γᵢ = −⟨e|∂D/∂εᵢ|e⟩/(2ω²) = −∂ln ω/∂εᵢ, where D is the dynamical matrix, and its volume parameter is the mean of γ along x, y and z. The optical modes at Γ are these. Modes within 0.005 THz share their mean. No separate long-range electric term is added to the phonons, so the splitting of longitudinal from transverse optical modes is missing at Γ and rough near it.

| Mode | THz | Mostly | γ xx | γ yy | γ zz | γ volume |
| --- | --- | --- | --- | --- | --- | --- |
| 4 | 0.83 | Au 35% | −0.37 | 1.07 | 1.86 | 0.85 |
| 5 | 0.94 | Cs 34% | 3.04 | 1.33 | 1.19 | 1.86 |
| 6 | 1.15 | Au 45% | 0.86 | 0.42 | 0.01 | 0.43 |
| 7 | 1.24 | Cs 38% | 1.43 | 2.32 | 1.89 | 1.88 |
| 8 | 1.25 | O 40% | 1.02 | 2.42 | 3.11 | 2.18 |
| 9 | 1.40 | O 38% | 3.20 | 1.93 | 3.50 | 2.88 |
| 10 | 1.42 | Cs 32% | 1.35 | 1.52 | 1.65 | 1.51 |
| 11 | 1.46 | Cs 38% | 2.13 | 2.17 | 2.19 | 2.17 |
| 12 | 1.54 | Au 47% | 1.42 | 0.01 | 1.11 | 0.85 |
| 13 | 1.59 | Cs 34% | 1.43 | 2.69 | 1.41 | 1.84 |
| 14 | 1.70 | Au 38% | 0.41 | 1.19 | 0.83 | 0.81 |
| 15 | 1.74 | O 31% | 1.91 | 2.90 | 0.96 | 1.93 |
| 16 | 1.87 | O 46% | 0.39 | −0.12 | 1.34 | 0.54 |
| 17 | 1.91 | O 38% | 0.80 | 0.60 | 1.15 | 0.85 |
| 18 | 1.97 | Au 39% | 0.28 | 0.30 | 0.40 | 0.33 |
| 19 | 2.00 | O 55% | 0.68 | 1.36 | 1.32 | 1.12 |
| 20 | 2.04 | Au 36% | 1.24 | 1.36 | 0.94 | 1.18 |
| 21 | 2.08 | Cs 36% | 1.66 | 2.05 | 2.26 | 1.99 |
| 22 | 2.17 | Zn 38% | 0.53 | 1.70 | 0.58 | 0.94 |
| 23 | 2.22 | O 50% | 1.49 | 1.42 | 1.94 | 1.62 |
| 24 | 2.31 | O 47% | 1.01 | 1.43 | 1.27 | 1.24 |
| 25 | 2.36 | O 58% | 0.13 | 0.48 | −0.19 | 0.14 |
| 26 | 2.40 | O 44% | 0.73 | 1.18 | 1.59 | 1.17 |
| 27 | 2.53 | O 41% | 1.47 | 1.48 | 1.48 | 1.48 |
| 28 | 2.57 | O 48% | 0.77 | 1.67 | 1.28 | 1.24 |
| 29 | 2.60 | O 38% | 1.70 | 1.09 | 1.19 | 1.33 |
| 30 | 2.64 | O 48% | 0.34 | 0.74 | 0.96 | 0.68 |
| 31 | 2.73 | O 51% | 0.41 | 1.64 | 1.02 | 1.02 |
| 32 | 2.78 | O 46% | 2.06 | 1.75 | 2.44 | 2.08 |
| 33 | 2.92 | O 44% | 0.64 | 1.43 | 1.27 | 1.11 |
| 34 | 2.95 | O 76% | 1.04 | 1.52 | 1.16 | 1.24 |
| 35 | 3.03 | O 50% | 0.76 | 1.14 | 1.21 | 1.03 |
| 36 | 3.12 | O 36% | 0.68 | 0.97 | 1.76 | 1.14 |
| 37 | 3.25 | O 51% | 0.88 | 0.82 | 1.00 | 0.90 |
| 38 | 3.33 | O 45% | 1.10 | 0.86 | 1.72 | 1.23 |
| 39 | 3.39 | O 77% | 0.54 | 1.96 | 0.90 | 1.13 |
| 40 | 3.44 | O 62% | 1.24 | 1.19 | 1.60 | 1.34 |
| 41 | 3.47 | O 55% | 1.23 | 0.77 | 1.62 | 1.21 |
| 42 | 3.58 | O 66% | 1.48 | 2.05 | 2.19 | 1.91 |
| 43 | 3.66 | O 57% | 1.30 | 1.21 | 1.44 | 1.32 |
| 44 | 3.67 | O 66% | 3.14 | 1.92 | 1.85 | 2.30 |
| 45 | 3.72 | O 68% | 2.73 | 1.91 | 2.28 | 2.31 |
| 46 | 3.74 | O 59% | 1.55 | 1.69 | 0.96 | 1.40 |
| 47 | 3.84 | O 60% | 0.76 | 0.95 | 1.32 | 1.01 |
| 48 | 3.88 | O 55% | 1.97 | 1.85 | 1.13 | 1.65 |
| 49 | 3.93 | O 52% | 1.28 | 1.44 | 1.21 | 1.31 |
| 50 | 4.09 | O 73% | 1.99 | 1.54 | 1.74 | 1.76 |
| 51 | 4.16 | O 49% | 1.15 | 0.51 | 0.86 | 0.84 |
| 52 | 4.28 | O 66% | 1.92 | 1.35 | 1.65 | 1.64 |
| 53 | 4.29 | O 77% | 1.58 | 1.77 | 1.61 | 1.65 |
| 54 | 4.33 | O 73% | 1.08 | 1.08 | 0.64 | 0.93 |
| 55 | 4.38 | O 80% | 1.32 | 1.28 | 2.10 | 1.57 |
| 56 | 4.45 | O 66% | 1.61 | 1.46 | 0.95 | 1.34 |
| 57 | 4.61 | O 82% | 2.18 | 1.64 | 1.91 | 1.91 |
| 58 | 4.66 | O 59% | 1.26 | 1.49 | 1.58 | 1.44 |
| 59 | 4.75 | O 70% | 2.05 | 1.85 | 1.32 | 1.74 |
| 60 | 4.80 | O 59% | 0.59 | 0.71 | 1.03 | 0.78 |
| 61 | 4.85 | O 60% | 1.98 | 1.60 | 1.42 | 1.67 |
| 62 | 4.90 | O 60% | 1.63 | 1.44 | 1.39 | 1.49 |
| 63 | 5.00 | O 62% | 0.48 | 0.73 | 0.28 | 0.50 |
| 64 | 5.08 | O 51% | 1.50 | 1.13 | 1.23 | 1.29 |
| 65 | 5.33 | O 73% | 2.01 | 0.79 | 0.93 | 1.24 |
| 66 | 5.41 | O 57% | 0.89 | 0.65 | 0.94 | 0.83 |
| 67 | 5.67 | O 76% | 1.49 | 1.72 | 1.09 | 1.43 |
| 68 | 5.75 | Zn 55% | 1.07 | 0.17 | 0.21 | 0.48 |
| 69 | 5.86 | O 84% | 1.08 | 1.77 | 0.69 | 1.18 |
| 70 | 5.99 | O 73% | 0.84 | 1.46 | 0.54 | 0.95 |
| 71 | 6.09 | O 81% | 0.87 | 1.87 | 0.83 | 1.19 |
| 72 | 6.50 | Zn 60% | 0.91 | 0.58 | 0.36 | 0.62 |
| 73 | 6.89 | O 75% | 0.85 | 0.67 | 1.17 | 0.90 |
| 74 | 7.05 | O 71% | 0.86 | 0.68 | 0.70 | 0.75 |
| 75 | 7.28 | O 74% | 0.72 | 0.92 | 0.53 | 0.72 |
| 76 | 7.48 | O 67% | 0.53 | 1.20 | 1.16 | 0.96 |
| 77 | 7.75 | O 46% | 0.04 | 0.36 | 1.87 | 0.76 |
| 78 | 7.92 | O 70% | 0.68 | 1.23 | 0.72 | 0.88 |
| 79 | 8.06 | O 74% | 0.02 | 0.96 | 0.11 | 0.36 |
| 80 | 8.62 | O 86% | 0.96 | 0.61 | 0.34 | 0.63 |
| 81 | 8.78 | O 85% | 0.48 | 1.21 | 0.19 | 0.63 |
| 82 | 8.93 | O 84% | 0.96 | 0.67 | 0.44 | 0.69 |
| 83 | 9.44 | O 80% | 0.53 | 0.23 | 0.04 | 0.27 |
| 84 | 9.75 | O 69% | 0.57 | 0.15 | 0.42 | 0.38 |
| 85 | 9.96 | O 78% | 0.68 | 0.47 | 0.24 | 0.46 |
| 86 | 10.25 | O 84% | 0.45 | 0.67 | 0.10 | 0.41 |
| 87 | 10.35 | O 81% | 0.34 | 0.47 | 0.23 | 0.35 |
| 88 | 10.43 | O 79% | 0.30 | 0.60 | 0.67 | 0.52 |
| 89 | 10.93 | O 79% | 0.87 | 0.26 | 0.19 | 0.44 |
| 90 | 11.40 | O 80% | 0.32 | 0.52 | 0.66 | 0.50 |
| 91 | 11.61 | O 79% | 0.90 | 0.38 | 0.41 | 0.56 |
| 92 | 11.79 | O 84% | 0.40 | 0.45 | 0.24 | 0.36 |
| 93 | 11.98 | O 82% | 0.46 | 0.64 | 0.15 | 0.42 |
| 94 | 12.11 | O 72% | 0.26 | 0.45 | 0.14 | 0.28 |
| 95 | 12.18 | O 73% | 0.86 | 0.21 | 0.25 | 0.44 |
| 96 | 12.66 | O 78% | 0.21 | 0.37 | 0.17 | 0.25 |
| 97 | 12.85 | O 73% | 0.87 | 0.62 | 0.60 | 0.70 |
| 98 | 13.66 | H 53% | −2.36 | −2.72 | −2.33 | −2.47 |
| 99 | 13.93 | O 82% | 0.08 | 0.50 | 0.35 | 0.31 |
| 100 | 14.54 | O 81% | 0.02 | 0.23 | 0.31 | 0.19 |
| 101 | 14.62 | O 79% | −0.08 | −0.07 | 0.19 | 0.01 |
| 102 | 15.42 | O 85% | 0.34 | 0.59 | 0.37 | 0.43 |
| 103 | 15.77 | O 81% | 0.75 | 0.09 | 0.11 | 0.32 |
| 104 | 15.92 | O 90% | 0.21 | 0.17 | 0.03 | 0.14 |
| 105 | 16.18 | O 83% | 0.20 | −0.02 | −0.07 | 0.04 |
| 106 | 16.58 | O 89% | 0.66 | 0.50 | −0.07 | 0.36 |
| 107 | 16.75 | O 81% | −0.04 | 0.20 | 0.02 | 0.06 |
| 108 | 17.05 | O 83% | 0.13 | −0.02 | 0.08 | 0.06 |
| 109 | 17.21 | O 81% | 0.33 | −0.12 | 0.04 | 0.08 |
| 110 | 18.55 | H 81% | 0.46 | 1.35 | −0.11 | 0.57 |
| 111 | 18.94 | H 72% | 0.97 | 0.76 | 0.44 | 0.72 |
| 112 | 19.13 | O 73% | 0.10 | 0.37 | 0.05 | 0.17 |
| 113 | 20.65 | H 88% | −0.09 | 0.86 | −0.09 | 0.23 |
| 114 | 21.30 | H 78% | −0.17 | 0.70 | −0.09 | 0.15 |
| 115 | 21.49 | O 84% | 0.06 | 0.14 | 0.04 | 0.08 |
| 116 | 21.56 | O 90% | 0.04 | 0.10 | 0.08 | 0.07 |
| 117 | 21.59 | O 94% | 0.12 | 0.07 | −0.13 | 0.02 |
| 118 | 21.73 | O 91% | 0.03 | 0.08 | 0.06 | 0.06 |
| 119 | 21.77 | O 94% | 0.02 | 0.04 | 0.03 | 0.03 |
| 120 | 21.80 | O 92% | 0.08 | 0.08 | 0.12 | 0.09 |
| 121 | 21.85 | O 93% | 0.04 | 0.11 | 0.04 | 0.07 |
| 122 | 21.95 | O 93% | 0.04 | 0.04 | 0.13 | 0.07 |
| 123 | 22.58 | O 93% | −0.04 | 0.04 | 0.10 | 0.03 |
| 124 | 23.14 | O 94% | 0.14 | 0.11 | 0.11 | 0.12 |
| 125 | 23.47 | O 92% | 0.07 | 0.05 | 0.19 | 0.10 |
| 126 | 23.86 | H 70% | 0.27 | 0.38 | 0.36 | 0.34 |
| 127 | 24.02 | O 78% | 0.06 | 0.12 | 0.17 | 0.12 |
| 128 | 24.14 | N 61% | −0.03 | 0.08 | −0.03 | 0.01 |
| 129 | 24.16 | H 77% | 0.28 | 0.17 | −0.30 | 0.05 |
| 130 | 24.42 | N 62% | 0.24 | 0.09 | 0.24 | 0.19 |
| 131 | 24.49 | H 42% | 0.59 | 0.26 | 0.50 | 0.45 |
| 132 | 24.81 | N 76% | 0.03 | 0.05 | 0.04 | 0.04 |
| 133 | 25.05 | N 72% | 0.07 | 0.04 | 0.03 | 0.04 |
| 134 | 25.22 | N 51% | 0.43 | 0.30 | 0.32 | 0.35 |
| 135 | 25.96 | H 55% | 0.33 | 0.64 | 0.05 | 0.34 |
| 136 | 26.57 | H 88% | −0.06 | 0.01 | 0.39 | 0.12 |
| 137 | 26.75 | H 84% | 0.09 | 0.05 | 0.05 | 0.06 |
| 138 | 26.88 | H 85% | −0.02 | 0.28 | 0.20 | 0.15 |
| 139 | 27.80 | H 91% | −0.22 | 0.06 | −0.08 | −0.08 |
| 140 | 27.89 | H 93% | 0.44 | 0.49 | −0.02 | 0.30 |
| 141 | 28.21 | H 92% | 0.11 | −0.04 | 0.03 | 0.03 |
| 142 | 28.62 | H 91% | 0.03 | −0.14 | 0.02 | −0.03 |
| 143 | 29.25 | H 93% | 0.34 | −0.10 | 0.13 | 0.12 |
| 144 | 29.84 | H 93% | −0.90 | −1.00 | −0.57 | −0.83 |
| 145 | 30.15 | H 89% | −0.07 | 0.05 | 0.11 | 0.03 |
| 146 | 30.62 | H 93% | 0.54 | 0.89 | −0.18 | 0.42 |
| 147 | 30.69 | O 85% | 0.06 | 0.19 | 0.19 | 0.15 |
| 148 | 30.94 | H 93% | −0.11 | 0.07 | −0.12 | −0.05 |
| 149 | 31.34 | H 90% | −0.08 | 0.29 | 0.06 | 0.09 |
| 150 | 31.78 | O 90% | −0.07 | 0.04 | 0.28 | 0.09 |
| 151 | 32.04 | O 98% | 0.06 | 0.06 | 0.04 | 0.05 |
| 152 | 32.07 | O 96% | 0.08 | 0.13 | 0.08 | 0.09 |
| 153 | 32.14 | O 96% | 0.07 | 0.12 | 0.07 | 0.09 |
| 154 | 32.24 | O 99% | 0.05 | 0.06 | 0.14 | 0.08 |
| 155 | 35.67 | H 93% | −0.14 | −0.09 | −0.23 | −0.15 |
| 156 | 36.34 | H 94% | 0.26 | −0.07 | 0.07 | 0.08 |
| 157 | 39.70 | N 59% | 0.07 | 0.12 | 0.08 | 0.09 |
| 158 | 40.53 | N 65% | 0.03 | 0.03 | 0.08 | 0.05 |
| 159 | 40.60 | N 67% | 0.03 | 0.09 | 0.07 | 0.06 |
| 160 | 41.22 | N 69% | 0.06 | 0.07 | 0.12 | 0.09 |
| 161 | 41.28 | N 69% | 0.05 | 0.08 | 0.04 | 0.06 |
| 162 | 41.53 | N 70% | 0.07 | 0.06 | 0.10 | 0.07 |
| 163 | 42.99 | N 70% | 0.13 | 0.16 | 0.13 | 0.14 |
| 164 | 43.17 | N 70% | 0.06 | 0.04 | 0.11 | 0.07 |
| 165 | 44.64 | N 70% | −0.02 | −0.07 | 0.00 | −0.03 |
| 166 | 45.68 | N 70% | 0.09 | 0.01 | 0.05 | 0.05 |
| 167 | 46.11 | N 70% | 0.04 | 0.00 | −0.11 | −0.02 |
| 168 | 46.75 | N 70% | 0.03 | 0.01 | 0.00 | 0.01 |
| 169 | 102.78 | H 94% | −0.17 | 0.07 | −0.33 | −0.14 |
| 170 | 103.51 | H 94% | −0.33 | −0.19 | −0.33 | −0.28 |
| 171 | 107.08 | H 94% | −0.09 | −0.46 | 0.02 | −0.18 |
| 172 | 107.54 | H 94% | −0.10 | −0.03 | −0.01 | −0.04 |
| 173 | 108.21 | H 94% | 0.06 | −0.12 | 0.10 | 0.01 |
| 174 | 110.11 | H 94% | −0.01 | −0.02 | −0.11 | −0.05 |
| 175 | 111.62 | H 94% | 0.00 | −0.11 | 0.00 | −0.04 |
| 176 | 111.70 | H 94% | 0.01 | −0.10 | −0.01 | −0.04 |
| 177 | 111.94 | H 94% | −0.12 | −0.16 | 0.05 | −0.07 |
| 178 | 112.25 | H 94% | −0.02 | −0.08 | −0.02 | −0.04 |
| 179 | 114.16 | H 94% | −0.02 | −0.08 | −0.11 | −0.07 |
| 180 | 115.02 | H 94% | 0.11 | 0.19 | 0.13 | 0.14 |

Over the whole mesh, with the branches numbered by frequency at each wave vector:

| Branch | Range (THz) | Mean γ | Its standard deviation | Heat capacity at 300 K (k) | Mostly |
| --- | --- | --- | --- | --- | --- |
| 1 | 0.17 to 0.80 | 2.64 | 1.23 | 0.999 | Au 29% |
| 2 | 0.22 to 0.89 | 1.65 | 0.55 | 0.999 | Au 32% |
| 3 | 0.31 to 0.96 | 1.93 | 0.89 | 0.998 | Au 33% |
| 4 | 0.73 to 1.04 | 1.44 | 0.61 | 0.998 | Au 34% |
| 5 | 0.83 to 1.10 | 1.38 | 0.54 | 0.998 | Au 34% |
| 6 | 1.04 to 1.20 | 1.38 | 0.51 | 0.997 | Au 31% |
| 7 | 1.12 to 1.28 | 1.57 | 0.43 | 0.997 | Au 28% |
| 8 | 1.22 to 1.33 | 1.65 | 0.45 | 0.997 | Cs 32% |
| 9 | 1.28 to 1.40 | 1.56 | 0.43 | 0.996 | Cs 29% |
| 10 | 1.34 to 1.45 | 1.52 | 0.46 | 0.996 | Au 30% |
| 11 | 1.40 to 1.55 | 1.43 | 0.43 | 0.995 | Au 31% |
| 12 | 1.45 to 1.58 | 1.41 | 0.40 | 0.995 | Au 33% |
| 13 | 1.52 to 1.67 | 1.46 | 0.33 | 0.995 | Au 30% |
| 14 | 1.58 to 1.71 | 1.45 | 0.28 | 0.994 | Au 29% |
| 15 | 1.66 to 1.78 | 1.27 | 0.31 | 0.994 | O 29% |
| 16 | 1.72 to 1.88 | 1.21 | 0.33 | 0.993 | O 34% |
| 17 | 1.78 to 1.94 | 1.26 | 0.31 | 0.993 | O 33% |
| 18 | 1.84 to 2.02 | 1.28 | 0.28 | 0.992 | O 35% |
| 19 | 1.96 to 2.09 | 1.32 | 0.29 | 0.991 | O 39% |
| 20 | 2.02 to 2.15 | 1.38 | 0.29 | 0.991 | O 41% |
| 21 | 2.07 to 2.19 | 1.41 | 0.34 | 0.990 | O 45% |
| 22 | 2.13 to 2.25 | 1.24 | 0.35 | 0.990 | O 45% |
| 23 | 2.21 to 2.33 | 1.00 | 0.48 | 0.989 | O 51% |
| 24 | 2.29 to 2.41 | 1.04 | 0.50 | 0.988 | O 51% |
| 25 | 2.35 to 2.45 | 1.10 | 0.31 | 0.988 | O 47% |
| 26 | 2.41 to 2.53 | 1.14 | 0.27 | 0.987 | O 46% |
| 27 | 2.47 to 2.58 | 1.19 | 0.24 | 0.986 | O 47% |
| 28 | 2.55 to 2.63 | 1.18 | 0.25 | 0.986 | O 47% |
| 29 | 2.60 to 2.70 | 1.20 | 0.28 | 0.985 | O 45% |
| 30 | 2.64 to 2.73 | 1.23 | 0.23 | 0.985 | O 44% |
| 31 | 2.70 to 2.81 | 1.38 | 0.22 | 0.984 | O 47% |
| 32 | 2.76 to 2.87 | 1.27 | 0.24 | 0.983 | O 46% |
| 33 | 2.83 to 2.94 | 1.18 | 0.28 | 0.982 | O 48% |
| 34 | 2.94 to 3.04 | 1.13 | 0.18 | 0.981 | O 57% |
| 35 | 3.02 to 3.13 | 1.22 | 0.15 | 0.980 | O 53% |
| 36 | 3.10 to 3.21 | 1.09 | 0.16 | 0.979 | O 51% |
| 37 | 3.16 to 3.29 | 1.04 | 0.16 | 0.978 | O 54% |
| 38 | 3.24 to 3.35 | 1.12 | 0.23 | 0.977 | O 53% |
| 39 | 3.28 to 3.40 | 1.29 | 0.19 | 0.976 | O 58% |
| 40 | 3.33 to 3.47 | 1.26 | 0.25 | 0.976 | O 61% |
| 41 | 3.39 to 3.54 | 1.28 | 0.23 | 0.975 | O 60% |
| 42 | 3.45 to 3.60 | 1.41 | 0.35 | 0.974 | O 62% |
| 43 | 3.53 to 3.66 | 1.69 | 0.32 | 0.973 | O 65% |
| 44 | 3.59 to 3.70 | 1.53 | 0.24 | 0.972 | O 61% |
| 45 | 3.64 to 3.75 | 1.66 | 0.28 | 0.971 | O 61% |
| 46 | 3.74 to 3.86 | 1.55 | 0.29 | 0.970 | O 63% |
| 47 | 3.80 to 3.91 | 1.54 | 0.27 | 0.969 | O 62% |
| 48 | 3.85 to 4.00 | 1.36 | 0.25 | 0.968 | O 58% |
| 49 | 3.93 to 4.10 | 1.27 | 0.23 | 0.967 | O 61% |
| 50 | 4.01 to 4.15 | 1.40 | 0.29 | 0.965 | O 65% |
| 51 | 4.08 to 4.21 | 1.35 | 0.28 | 0.964 | O 70% |
| 52 | 4.16 to 4.30 | 1.33 | 0.18 | 0.963 | O 72% |
| 53 | 4.28 to 4.37 | 1.40 | 0.13 | 0.961 | O 71% |
| 54 | 4.33 to 4.45 | 1.35 | 0.19 | 0.960 | O 76% |
| 55 | 4.39 to 4.52 | 1.40 | 0.13 | 0.959 | O 73% |
| 56 | 4.46 to 4.55 | 1.44 | 0.15 | 0.958 | O 71% |
| 57 | 4.51 to 4.62 | 1.51 | 0.24 | 0.957 | O 73% |
| 58 | 4.60 to 4.69 | 1.51 | 0.19 | 0.955 | O 66% |
| 59 | 4.68 to 4.78 | 1.60 | 0.25 | 0.954 | O 60% |
| 60 | 4.71 to 4.86 | 1.22 | 0.29 | 0.952 | O 57% |
| 61 | 4.81 to 4.96 | 1.02 | 0.18 | 0.951 | O 57% |
| 62 | 4.90 to 5.02 | 1.61 | 0.23 | 0.949 | O 58% |
| 63 | 4.98 to 5.11 | 1.25 | 0.28 | 0.947 | O 58% |
| 64 | 5.08 to 5.21 | 1.16 | 0.22 | 0.945 | O 62% |
| 65 | 5.31 to 5.38 | 1.05 | 0.15 | 0.941 | O 67% |
| 66 | 5.40 to 5.50 | 1.00 | 0.10 | 0.939 | O 63% |
| 67 | 5.60 to 5.67 | 1.21 | 0.10 | 0.935 | O 73% |
| 68 | 5.67 to 5.76 | 0.72 | 0.21 | 0.933 | O 53% |
| 69 | 5.80 to 5.92 | 1.17 | 0.11 | 0.930 | O 75% |
| 70 | 5.90 to 6.04 | 0.92 | 0.11 | 0.927 | O 71% |
| 71 | 6.03 to 6.22 | 1.10 | 0.06 | 0.924 | O 74% |
| 72 | 6.35 to 6.59 | 0.73 | 0.08 | 0.915 | Zn 56% |
| 73 | 6.89 to 6.96 | 0.79 | 0.07 | 0.904 | O 73% |
| 74 | 7.01 to 7.12 | 0.66 | 0.08 | 0.900 | O 76% |
| 75 | 7.28 to 7.39 | 0.86 | 0.12 | 0.893 | O 77% |
| 76 | 7.49 to 7.69 | 1.14 | 0.42 | 0.885 | O 55% |
| 77 | 7.71 to 7.85 | 0.80 | 0.22 | 0.880 | O 64% |
| 78 | 7.80 to 8.00 | 0.95 | 0.28 | 0.877 | O 65% |
| 79 | 8.07 to 8.20 | 0.47 | 0.14 | 0.870 | O 75% |
| 80 | 8.32 to 8.69 | 0.63 | 0.05 | 0.859 | O 82% |
| 81 | 8.71 to 8.86 | 0.70 | 0.07 | 0.851 | O 86% |
| 82 | 8.97 to 9.26 | 0.72 | 0.04 | 0.839 | O 84% |
| 83 | 9.44 to 9.56 | 0.35 | 0.12 | 0.828 | O 78% |
| 84 | 9.66 to 9.82 | 0.29 | 0.09 | 0.820 | O 77% |
| 85 | 9.82 to 9.98 | 0.41 | 0.03 | 0.815 | O 73% |
| 86 | 10.12 to 10.29 | 0.40 | 0.03 | 0.804 | O 81% |
| 87 | 10.34 to 10.43 | 0.46 | 0.04 | 0.798 | O 81% |
| 88 | 10.44 to 10.68 | 0.35 | 0.08 | 0.792 | O 80% |
| 89 | 10.94 to 11.10 | 0.46 | 0.03 | 0.778 | O 78% |
| 90 | 11.23 to 11.42 | 0.49 | 0.10 | 0.766 | O 81% |
| 91 | 11.41 to 11.78 | 0.50 | 0.12 | 0.757 | O 82% |
| 92 | 11.78 to 11.96 | 0.42 | 0.05 | 0.747 | O 81% |
| 93 | 11.97 to 12.13 | 0.43 | 0.04 | 0.741 | O 79% |
| 94 | 12.11 to 12.23 | 0.47 | 0.10 | 0.736 | O 72% |
| 95 | 12.19 to 12.38 | 0.25 | 0.17 | 0.733 | O 73% |
| 96 | 12.44 to 12.76 | 0.31 | 0.06 | 0.721 | O 79% |
| 97 | 12.85 to 12.91 | 0.68 | 0.03 | 0.710 | O 73% |
| 98 | 13.66 to 13.86 | −1.68 | 0.70 | 0.679 | O 52% |
| 99 | 13.89 to 14.09 | −0.15 | 0.66 | 0.670 | O 75% |
| 100 | 14.50 to 14.57 | −0.12 | 0.13 | 0.649 | O 77% |
| 101 | 14.62 to 14.82 | 0.06 | 0.13 | 0.642 | O 79% |
| 102 | 15.39 to 15.48 | 0.43 | 0.01 | 0.616 | O 84% |
| 103 | 15.72 to 15.79 | 0.32 | 0.01 | 0.604 | O 82% |
| 104 | 15.84 to 16.08 | 0.11 | 0.02 | 0.597 | O 89% |
| 105 | 16.08 to 16.22 | 0.08 | 0.02 | 0.589 | O 84% |
| 106 | 16.54 to 16.69 | 0.32 | 0.03 | 0.573 | O 86% |
| 107 | 16.74 to 16.78 | 0.08 | 0.02 | 0.567 | O 82% |
| 108 | 16.97 to 17.10 | 0.07 | 0.01 | 0.557 | O 83% |
| 109 | 17.22 to 17.35 | 0.11 | 0.02 | 0.549 | O 80% |
| 110 | 18.56 to 18.63 | 0.60 | 0.02 | 0.502 | H 79% |
| 111 | 18.95 to 19.08 | 0.73 | 0.11 | 0.487 | H 73% |
| 112 | 19.11 to 19.26 | 0.18 | 0.11 | 0.483 | O 73% |
| 113 | 20.64 to 20.83 | 0.27 | 0.02 | 0.430 | H 87% |
| 114 | 21.30 to 21.42 | 0.11 | 0.03 | 0.409 | H 57% |
| 115 | 21.49 to 21.54 | 0.09 | 0.01 | 0.405 | O 70% |
| 116 | 21.55 to 21.57 | 0.07 | 0.00 | 0.403 | O 88% |
| 117 | 21.59 to 21.59 | 0.02 | 0.00 | 0.402 | O 94% |
| 118 | 21.73 to 21.75 | 0.05 | 0.00 | 0.398 | O 90% |
| 119 | 21.76 to 21.77 | 0.03 | 0.00 | 0.397 | O 94% |
| 120 | 21.80 to 21.81 | 0.09 | 0.00 | 0.396 | O 91% |
| 121 | 21.85 to 21.85 | 0.07 | 0.00 | 0.394 | O 93% |
| 122 | 21.95 to 21.96 | 0.08 | 0.00 | 0.391 | O 93% |
| 123 | 22.57 to 22.58 | 0.03 | 0.00 | 0.372 | O 93% |
| 124 | 23.13 to 23.14 | 0.12 | 0.00 | 0.356 | O 94% |
| 125 | 23.47 to 23.49 | 0.10 | 0.00 | 0.346 | O 92% |
| 126 | 23.83 to 24.01 | 0.30 | 0.02 | 0.333 | H 72% |
| 127 | 24.02 to 24.04 | 0.13 | 0.01 | 0.330 | O 78% |
| 128 | 24.12 to 24.15 | 0.02 | 0.01 | 0.328 | N 58% |
| 129 | 24.14 to 24.24 | 0.04 | 0.02 | 0.326 | H 63% |
| 130 | 24.40 to 24.44 | 0.18 | 0.07 | 0.320 | N 61% |
| 131 | 24.46 to 24.54 | 0.44 | 0.07 | 0.317 | N 43% |
| 132 | 24.80 to 24.81 | 0.03 | 0.00 | 0.309 | N 76% |
| 133 | 25.04 to 25.06 | 0.04 | 0.00 | 0.303 | N 72% |
| 134 | 25.22 to 25.24 | 0.36 | 0.01 | 0.298 | N 50% |
| 135 | 25.94 to 26.10 | 0.31 | 0.01 | 0.278 | H 58% |
| 136 | 26.48 to 26.60 | −0.01 | 0.07 | 0.266 | H 85% |
| 137 | 26.74 to 26.84 | 0.15 | 0.03 | 0.260 | H 80% |
| 138 | 26.88 to 27.10 | 0.20 | 0.07 | 0.255 | H 90% |
| 139 | 27.79 to 27.86 | −0.04 | 0.02 | 0.237 | H 91% |
| 140 | 27.89 to 28.06 | 0.33 | 0.03 | 0.233 | H 93% |
| 141 | 28.17 to 28.29 | 0.07 | 0.03 | 0.228 | H 91% |
| 142 | 28.49 to 28.63 | 0.01 | 0.07 | 0.221 | H 91% |
| 143 | 29.13 to 29.28 | −0.21 | 0.18 | 0.208 | H 93% |
| 144 | 29.85 to 29.95 | −0.59 | 0.09 | 0.195 | H 93% |
| 145 | 30.14 to 30.19 | 0.02 | 0.02 | 0.190 | H 89% |
| 146 | 30.63 to 30.67 | 0.38 | 0.02 | 0.181 | H 83% |
| 147 | 30.69 to 30.80 | 0.17 | 0.02 | 0.180 | O 76% |
| 148 | 30.94 to 31.11 | −0.03 | 0.03 | 0.175 | H 92% |
| 149 | 31.19 to 31.35 | 0.07 | 0.02 | 0.170 | H 91% |
| 150 | 31.76 to 31.81 | 0.08 | 0.00 | 0.162 | O 91% |
| 151 | 32.04 to 32.05 | 0.05 | 0.00 | 0.158 | O 99% |
| 152 | 32.07 to 32.10 | 0.09 | 0.00 | 0.157 | O 96% |
| 153 | 32.12 to 32.16 | 0.09 | 0.00 | 0.157 | O 96% |
| 154 | 32.23 to 32.24 | 0.08 | 0.00 | 0.155 | O 99% |
| 155 | 35.67 to 35.69 | −0.13 | 0.01 | 0.109 | H 93% |
| 156 | 36.31 to 36.36 | 0.09 | 0.01 | 0.102 | H 94% |
| 157 | 39.70 to 39.85 | 0.09 | 0.00 | 0.070 | N 60% |
| 158 | 40.51 to 40.60 | 0.04 | 0.01 | 0.064 | N 65% |
| 159 | 40.61 to 41.13 | 0.06 | 0.01 | 0.062 | N 68% |
| 160 | 41.11 to 41.27 | 0.09 | 0.01 | 0.060 | N 69% |
| 161 | 41.24 to 41.48 | 0.09 | 0.01 | 0.059 | N 69% |
| 162 | 41.48 to 41.89 | 0.06 | 0.01 | 0.057 | N 70% |
| 163 | 42.98 to 43.12 | 0.13 | 0.01 | 0.049 | N 70% |
| 164 | 43.19 to 43.44 | 0.08 | 0.02 | 0.047 | N 70% |
| 165 | 44.64 to 44.83 | −0.03 | 0.00 | 0.040 | N 70% |
| 166 | 45.53 to 45.89 | 0.05 | 0.00 | 0.036 | N 70% |
| 167 | 46.11 to 46.34 | −0.01 | 0.01 | 0.034 | N 70% |
| 168 | 46.75 to 47.01 | 0.01 | 0.01 | 0.031 | N 70% |
| 169 | 102.75 to 102.86 | −0.14 | 0.00 | 0.000 | H 94% |
| 170 | 103.51 to 103.64 | −0.28 | 0.00 | 0.000 | H 94% |
| 171 | 107.08 to 107.18 | −0.17 | 0.01 | 0.000 | H 94% |
| 172 | 107.53 to 107.62 | −0.04 | 0.00 | 0.000 | H 94% |
| 173 | 108.19 to 108.25 | 0.01 | 0.00 | 0.000 | H 94% |
| 174 | 110.09 to 110.16 | −0.05 | 0.00 | 0.000 | H 94% |
| 175 | 111.62 to 111.64 | −0.04 | 0.00 | 0.000 | H 94% |
| 176 | 111.70 to 111.73 | −0.03 | 0.00 | 0.000 | H 94% |
| 177 | 111.94 to 111.96 | −0.07 | 0.00 | 0.000 | H 94% |
| 178 | 112.25 to 112.26 | −0.04 | 0.00 | 0.000 | H 94% |
| 179 | 114.15 to 114.17 | −0.07 | 0.00 | 0.000 | H 94% |
| 180 | 115.01 to 115.02 | 0.14 | 0.00 | 0.000 | H 94% |

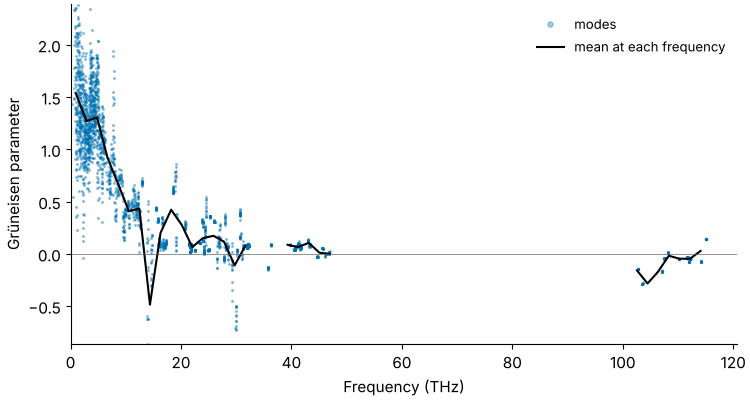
The volume Grüneisen parameters of 2,500 modes of ordering F2-1 picked at random from the mesh, of which 24 lie outside the plot. A positive one softens as the crystal swells. Modes with a negative one hold 2.7% of the heat capacity at 300 K.

#### Expansion to first order

Warming at a fixed cell builds up a thermal pressure, positive in compression, whose slope with temperature is Σ c·γᵢ/V over the modes, where c is a mode's heat capacity. Letting the cell yield turns that into α = S·Σ c·γ/V. At 300 K, Cv = 1.8669 k per atom and V = 12.721 Å³ per atom, so Cv/V = 2.0262 MPa/K.

| Direction | γ, weighted by heat capacity | Thermal pressure's slope (MPa/K) | α (10⁻⁶/K) |
| --- | --- | --- | --- |
| xx | 0.932 | 1.888 | 26.28 |
| yy | 1.011 | 2.048 | 37.70 |
| zz | 0.909 | 1.841 | 37.79 |
| yz | 0.000 | 0.001 | 12.32 |
| xz | −0.023 | −0.046 | 11.07 |
| xy | −0.059 | −0.120 | −31.94 |

The first three add up to a volume coefficient of 101.8×10⁻⁶/K, and the shears are engineering strains. The tensor's principal values are 12.4, 40.0, 49.3×10⁻⁶/K. Zero-point motion alone swells the static cell by 1.07% in volume. The heat capacity at constant pressure adds T·V·α·C·α, which is 0.0552 k per atom at 300 K.

| T (K) | γ = αBV/Cv | α along a (10⁻⁶/K) | along b | along c | α volume | Volume over the static one (%) | Cp (J/(K mol of atoms)) |
| --- | --- | --- | --- | --- | --- | --- | --- |
| 30 | 1.484 | 6.15 | 14.42 | 10.34 | 28.05 | 1.106 | 2.747 |
| 40 | 1.434 | 8.67 | 19.68 | 14.64 | 39.57 | 1.140 | 4.014 |
| 50 | 1.404 | 11.06 | 24.13 | 18.29 | 49.58 | 1.184 | 5.146 |
| 75 | 1.346 | 15.84 | 32.38 | 24.52 | 67.71 | 1.333 | 7.354 |
| 100 | 1.291 | 19.04 | 37.64 | 28.03 | 78.76 | 1.517 | 8.949 |
| 125 | 1.237 | 21.19 | 40.95 | 30.15 | 85.77 | 1.723 | 10.204 |
| 150 | 1.185 | 22.67 | 43.04 | 31.53 | 90.46 | 1.944 | 11.266 |
| 200 | 1.091 | 24.52 | 45.37 | 33.16 | 96.21 | 2.412 | 13.077 |
| 250 | 1.013 | 25.60 | 46.60 | 34.08 | 99.57 | 2.902 | 14.631 |
| 300 | 0.952 | 26.28 | 47.37 | 34.67 | 101.76 | 3.406 | 15.981 |
| 350 | 0.903 | 26.75 | 47.92 | 35.08 | 103.30 | 3.919 | 17.148 |
| 400 | 0.866 | 27.09 | 48.33 | 35.38 | 104.42 | 4.438 | 18.150 |
| 450 | 0.836 | 27.33 | 48.64 | 35.60 | 105.26 | 4.962 | 19.009 |
| 500 | 0.813 | 27.52 | 48.89 | 35.77 | 105.92 | 5.490 | 19.748 |

Under 30 K the mesh is too coarse for the few modes that count. By 600 K the strain from warming has passed 1.7% in the mean or 3% in one direction, and a theory of first order gives no value.

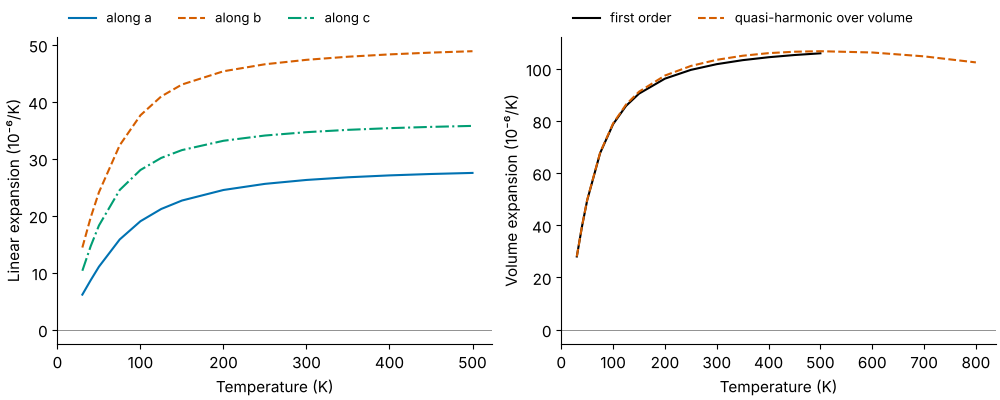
The coefficients of thermal expansion of ordering F2-1, along the conventional cell's axes to first order (left) and of its volume (right). The first-order curves end before the strain from warming passes 1.7% in the mean or 3% in one direction. The quasi-harmonic curve ends where its least free energy leaves the volumes in the fit, or at 1,000 K.

#### The quasi-harmonic approximation over volume

At each of these volumes the cell's shape and the atoms were relaxed in the static potential, and the phonons were calculated again. Energies are in meV per atom, the static one being measured from the static minimum.

| Change (%) | Volume (Å³/atom) | Static energy | Static pressure (GPa) | Lowest mode (THz) | Mean (THz) | Phonons' free energy at 0 K | 300 K | 600 K | 900 K | In the fit |
| --- | --- | --- | --- | --- | --- | --- | --- | --- | --- | --- |
| −3.5 | 12.276 | 1.05 | 0.805 | 0.19 | 20.808 | 129.08 | 94.56 | 8.88 | −108.40 | yes |
| −2.0 | 12.467 | 0.32 | 0.424 | 0.18 | 20.756 | 128.76 | 93.67 | 7.21 | −110.90 | yes |
| −1.0 | 12.594 | 0.08 | 0.200 | 0.19 | 20.722 | 128.55 | 93.07 | 6.07 | −112.58 | yes |
| 0.0 | 12.721 | 0.00 | 0.000 | 0.18 | 20.694 | 128.38 | 92.53 | 5.02 | −114.15 | yes |
| 1.0 | 12.848 | 0.07 | −0.179 | 0.17 | 20.668 | 128.21 | 92.01 | 4.02 | −115.64 | yes |
| 2.0 | 12.975 | 0.28 | −0.344 | 0.18 | 20.643 | 128.06 | 91.53 | 3.11 | −117.00 | yes |
| 3.5 | 13.166 | 0.83 | −0.575 | 0.16 | 20.607 | 127.84 | 90.86 | 1.83 | −118.91 | yes |
| 5.0 | 13.357 | 1.64 | −0.786 | 0.16 | 20.571 | 127.61 | 90.17 | 0.51 | −120.87 | yes |
| 7.0 | 13.611 | 3.09 | −1.032 | 0.15 | 20.523 | 127.32 | 89.27 | −1.21 | −123.43 | yes |
| 9.5 | 13.930 | 5.39 | −1.274 | 0.14 | 20.469 | 126.98 | 88.17 | −3.29 | −126.53 | yes |

The static energy is fitted by a third-order Birch–Murnaghan curve, which gives the calculated pressures within 0.03 GPa, and the phonons' free energy by a parabola, which misses it at 300 K by at most 0.052 meV per atom. Their sum F is least at the equilibrium volume. There B = V·∂²F/∂V², α = (∂s/∂V)/B with s the entropy, and Cp = Cv + T·V·B·α².

| T (K) | Volume (Å³/atom) | B (GPa) | α volume (10⁻⁶/K) | The same to first order | Cp (J/(K mol of atoms)) |
| --- | --- | --- | --- | --- | --- |
| 0 | 12.8749 | 18.5 | 0.0 | 0.0 | 0.000 |
| 50 | 12.8893 | 18.4 | 49.7 | 49.6 | 5.229 |
| 75 | 12.9083 | 18.2 | 67.9 | 67.7 | 7.438 |
| 100 | 12.9323 | 18.1 | 79.1 | 78.8 | 9.024 |
| 125 | 12.9592 | 17.9 | 86.3 | 85.8 | 10.271 |
| 150 | 12.9877 | 17.8 | 91.2 | 90.5 | 11.326 |
| 200 | 13.0493 | 17.5 | 97.4 | 96.2 | 13.126 |
| 250 | 13.1146 | 17.2 | 101.1 | 99.6 | 14.670 |
| 300 | 13.1816 | 16.9 | 103.4 | 101.8 | 16.011 |
| 350 | 13.2507 | 16.7 | 105.0 | 103.3 | 17.166 |
| 400 | 13.3210 | 16.4 | 106.0 | 104.4 | 18.152 |
| 450 | 13.3916 | 16.2 | 106.5 | 105.3 | 18.993 |
| 500 | 13.4632 | 16.0 | 106.7 | 105.9 | 19.708 |
| 600 | 13.6075 | 15.6 | 106.2 | none | 20.843 |
| 700 | 13.7522 | 15.3 | 104.8 | none | 21.692 |
| 800 | 13.8952 | 15.1 | 102.4 | none | 22.343 |

By 900 K the least free energy has left the volumes in the fit, and no value is given.

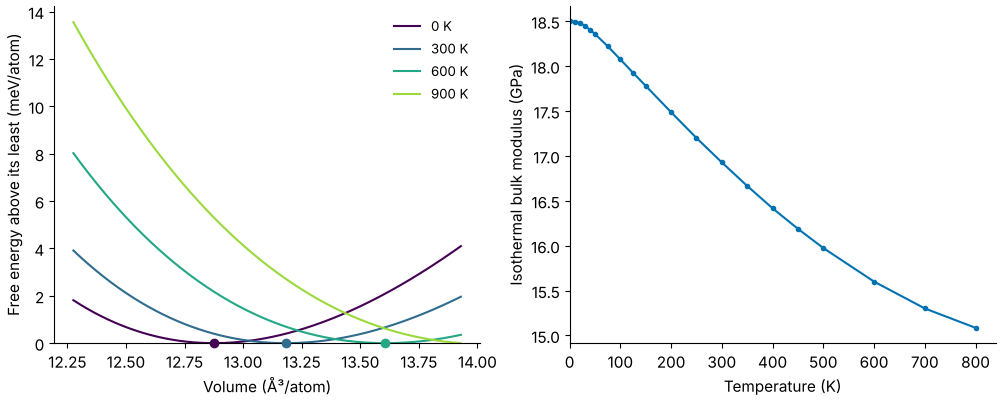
The fitted quasi-harmonic free energy of ordering F2-1 against volume, each curve measured from its own lowest value, with a dot on each minimum that lies inside the range (left). The bulk modulus is the curvature at the minimum (right).

#### Error bars

The first-order calculation was repeated with a supercell of 1380 atoms, a mesh of 6×6×4 and strains of ±1.0%. Its lowest mode is 0.07 THz. At 300 K the two runs give the following.

| Run | α along a (10⁻⁶/K) | along b | along c | α volume | γ = αBV/Cv | Static B (GPa) | Cp (J/(K mol of atoms)) | Entropy (J/(K mol of atoms)) |
| --- | --- | --- | --- | --- | --- | --- | --- | --- |
| Main | 26.28 | 47.37 | 34.67 | 101.76 | 0.95 | 18.95 | 15.98 | 21.51 |
| Repeated | 21.62 | 36.43 | 41.67 | 97.01 | 0.91 | 18.99 | 15.94 | 21.51 |

The fit over volume was repeated without an outer volume.

| Fit | B (GPa) | α volume (10⁻⁶/K) |
| --- | --- | --- |
| All volumes | 16.93 | 103.43 |
| Without the smallest | 16.56 | 105.35 |
| Without the largest | 17.49 | 98.04 |

| Value | Source | Arithmetic | Change |
| --- | --- | --- | --- |
| Volume expansion, first order (10⁻⁶/K) | supercell, mesh and strain | 97.01 − 101.76 | −4.75 |
| Volume expansion, first order (10⁻⁶/K) | the two theories | 103.43 − 101.76 | 1.67 |
| Volume expansion, quasi-harmonic over volume (10⁻⁶/K) | the two theories | 101.76 − 103.43 | −1.67 |
| Volume expansion, quasi-harmonic over volume (10⁻⁶/K) | the fit's range | 98.04 − 103.43 | −5.39 |
| Grüneisen parameter, αBV/Cv | supercell, mesh and strain | 0.91 − 0.95 | −0.04 |
| Grüneisen parameter, αBV/Cv | the two theories | 1.67 × 0.0094, which is BV/Cv in 10⁶ K | 0.02 |
| Cp (J/(K mol of atoms)) | supercell, mesh and strain | 15.94 − 15.98 | −0.04 |
| Cp (J/(K mol of atoms)) | the expansion's bar | 2 × 5.04/101.76 × 0.46, which is Cp − Cv | 0.05 |
| Vibrational entropy (J/(K mol of atoms)) | supercell, mesh and strain | 21.51 − 21.51 | 0.00 |
| Static bulk modulus (GPa) | supercell, mesh and strain | 18.99 − 18.95 | 0.04 |
| Bulk modulus, quasi-harmonic over volume (GPa) | the fit's range | 17.49 − 16.93 | 0.56 |

A value's bar is the root of the sum of the squares of its changes, and at least one in the last place that is printed.

### Ordering F2-2

The ordering (P1, 60 atoms) was taken from DFT and relaxed again in the learned potential, since phonons need a structure at rest in the forces that are used. Its volume went from 12.382 to 12.602 Å³ per atom, a change of 1.8%, and the furthest that an atom moved within the cell was 0.147 Å. The conventional cell is then a = 8.301, b = 8.344 and c = 12.278 Å, with α = 89.7°, β = 104.0° and γ = 112.9°.

The force constants come from moving each of the 60 atoms of the primitive cell by ±0.02 Å along three axes, in a supercell of 3180 atoms whose shortest repeat is 36.2 Å. On a mesh of 8×8×4 wave vectors, which avoids Γ, the frequencies reach 113.82 THz and average 20.73 THz. The lowest is 0.15 THz, so none is imaginary.

The mesh's modes are spread as follows, per atom of the crystal. Each mode is divided among the elements by their shares of its kinetic energy.

| Frequency (THz) | All | H | N | O | K | Zn | Cs | Au |
| --- | --- | --- | --- | --- | --- | --- | --- | --- |
| 0.00 to 3.79 | 0.7525 | 0.0040 | 0.0402 | 0.3055 | 0.0316 | 0.1450 | 0.0932 | 0.1330 |
| 3.79 to 7.59 | 0.5142 | 0.0096 | 0.0219 | 0.3507 | 0.0183 | 0.0983 | 0.0067 | 0.0087 |
| 7.59 to 11.38 | 0.2207 | 0.0201 | 0.0059 | 0.1675 | 0.0001 | 0.0248 | 0.0001 | 0.0023 |
| 11.38 to 15.18 | 0.1960 | 0.0284 | 0.0004 | 0.1426 | 0.0000 | 0.0233 | 0.0000 | 0.0012 |
| 15.18 to 18.97 | 0.1667 | 0.0241 | 0.0002 | 0.1301 | 0.0000 | 0.0077 | 0.0000 | 0.0045 |
| 18.97 to 22.77 | 0.2087 | 0.0537 | 0.0099 | 0.1447 | 0.0000 | 0.0004 | 0.0000 | 0.0000 |
| 22.77 to 26.56 | 0.2079 | 0.0552 | 0.0784 | 0.0739 | 0.0000 | 0.0002 | 0.0000 | 0.0001 |
| 26.56 to 30.36 | 0.1500 | 0.1372 | 0.0015 | 0.0110 | 0.0000 | 0.0003 | 0.0000 | 0.0000 |
| 30.36 to 34.15 | 0.1500 | 0.0472 | 0.0038 | 0.0989 | 0.0000 | 0.0001 | 0.0000 | 0.0000 |
| 34.15 to 37.94 | 0.0333 | 0.0313 | 0.0002 | 0.0018 | 0.0000 | 0.0000 | 0.0000 | 0.0000 |
| 37.94 to 41.74 | 0.0801 | 0.0005 | 0.0535 | 0.0260 | 0.0000 | 0.0000 | 0.0000 | 0.0000 |
| 41.74 to 45.53 | 0.0862 | 0.0005 | 0.0604 | 0.0253 | 0.0000 | 0.0000 | 0.0000 | 0.0000 |
| 45.53 to 49.33 | 0.0337 | 0.0000 | 0.0235 | 0.0101 | 0.0000 | 0.0000 | 0.0000 | 0.0000 |
| 102.45 to 106.24 | 0.0333 | 0.0313 | 0.0000 | 0.0020 | 0.0000 | 0.0000 | 0.0000 | 0.0000 |
| 106.24 to 110.04 | 0.0500 | 0.0470 | 0.0000 | 0.0030 | 0.0000 | 0.0000 | 0.0000 | 0.0000 |
| 110.04 to 113.83 | 0.1167 | 0.1098 | 0.0000 | 0.0068 | 0.0000 | 0.0000 | 0.0000 | 0.0000 |

#### Heat capacity and entropy

With x = hν/kT, a mode adds k·x²eˣ/(eˣ − 1)² to the heat capacity, k[x/(eˣ − 1) − ln(1 − e⁻ˣ)] to the entropy, and hν/2 + kT ln(1 − e⁻ˣ) to the free energy. These are averaged over the mesh, and given per atom. The mean square frequency is 1148.53 THz², which corresponds to a Debye temperature of (h/k)·√(5⟨ν²⟩/3) = 2100 K.

| T (K) | Free energy (meV) | Energy (meV) | Entropy (k) | Cv (k) | Cv (J/(g K)) |
| --- | --- | --- | --- | --- | --- |
| 0 | 128.61 | 128.61 | 0.0000 | 0.0000 | 0.0000 |
| 30 | 128.47 | 128.92 | 0.1750 | 0.3236 | 0.0866 |
| 40 | 128.27 | 129.26 | 0.2889 | 0.4736 | 0.1267 |
| 50 | 127.97 | 129.73 | 0.4094 | 0.6082 | 0.1628 |
| 75 | 126.76 | 131.34 | 0.7089 | 0.8708 | 0.2330 |
| 100 | 124.93 | 133.43 | 0.9865 | 1.0589 | 0.2834 |
| 125 | 122.53 | 135.88 | 1.2391 | 1.2056 | 0.3226 |
| 150 | 119.61 | 138.61 | 1.4700 | 1.3288 | 0.3556 |
| 200 | 112.37 | 144.80 | 1.8818 | 1.5370 | 0.4113 |
| 250 | 103.46 | 151.81 | 2.2442 | 1.7137 | 0.4586 |
| 300 | 93.08 | 159.53 | 2.5704 | 1.8656 | 0.4992 |
| 350 | 81.35 | 167.85 | 2.8680 | 1.9953 | 0.5339 |
| 400 | 68.40 | 176.69 | 3.1418 | 2.1050 | 0.5633 |
| 450 | 54.31 | 185.97 | 3.3952 | 2.1974 | 0.5880 |
| 500 | 39.16 | 195.61 | 3.6309 | 2.2753 | 0.6089 |
| 600 | 6.00 | 215.77 | 4.0571 | 2.3971 | 0.6415 |
| 700 | −30.62 | 236.83 | 4.4337 | 2.4868 | 0.6655 |
| 800 | −70.30 | 258.57 | 4.7704 | 2.5553 | 0.6838 |
| 900 | −112.74 | 280.83 | 5.0746 | 2.6098 | 0.6984 |
| 1000 | −157.68 | 303.52 | 5.3520 | 2.6543 | 0.7103 |

#### Stiffness

The cell was strained by ±0.6% in each of the six Voigt directions, with shears as engineering strains, and its atoms were relaxed each time. x, y and z are the Cartesian axes in which the conventional cell's unit vectors are a = (1.000, 0.000, 0.000), b = (−0.389, −0.921, 0.000), c = (−0.242, 0.097, −0.965). Stresses are in GPa, and positive in tension.

| Strain | xx | yy | zz | yz | xz | xy | Energy (meV/atom) | Largest shift (Å) |
| --- | --- | --- | --- | --- | --- | --- | --- | --- |
| +xx | 0.201 | 0.116 | 0.104 | −0.001 | 0.010 | −0.009 | 0.048 | 0.022 |
| −xx | −0.215 | −0.122 | −0.111 | 0.001 | −0.012 | 0.008 | 0.050 | 0.022 |
| +yy | 0.116 | 0.270 | 0.099 | −0.004 | −0.001 | 0.007 | 0.064 | 0.026 |
| −yy | −0.123 | −0.277 | −0.104 | 0.006 | 0.003 | −0.008 | 0.065 | 0.027 |
| +zz | 0.104 | 0.097 | 0.205 | 0.007 | 0.015 | −0.005 | 0.049 | 0.033 |
| −zz | −0.110 | −0.104 | −0.222 | −0.008 | −0.015 | 0.007 | 0.052 | 0.032 |
| +yz | −0.002 | −0.005 | 0.007 | 0.054 | −0.005 | 0.003 | 0.013 | 0.020 |
| −yz | 0.001 | 0.004 | −0.008 | −0.053 | 0.005 | −0.003 | 0.012 | 0.021 |
| +xz | 0.010 | −0.002 | 0.014 | −0.004 | 0.052 | −0.005 | 0.012 | 0.019 |
| −xz | −0.012 | 0.002 | −0.016 | 0.005 | −0.052 | 0.004 | 0.012 | 0.019 |
| +xy | −0.010 | 0.007 | −0.007 | 0.003 | −0.005 | 0.060 | 0.014 | 0.015 |
| −xy | 0.008 | −0.008 | 0.006 | −0.002 | 0.005 | −0.060 | 0.014 | 0.015 |

Each column of the stiffness is the difference between two such stresses over 0.012. So C₁₁ = (0.201 − (−0.215))/0.012 = 34.6 GPa. Making the matrix symmetric and giving it the relaxed structure's symmetry changes no entry by more than 0.1 GPa.

| C (GPa) | xx | yy | zz | yz | xz | xy |
| --- | --- | --- | --- | --- | --- | --- |
| xx | 34.6 | 19.9 | 17.9 | −0.2 | 1.8 | −1.5 |
| yy | 19.9 | 45.6 | 16.8 | −0.8 | −0.3 | 1.2 |
| zz | 17.9 | 16.8 | 35.5 | 1.3 | 2.5 | −1.0 |
| yz | −0.2 | −0.8 | 1.3 | 8.9 | −0.8 | 0.5 |
| xz | 1.8 | −0.3 | 2.5 | −0.8 | 8.7 | −0.8 |
| xy | −1.5 | 1.2 | −1.0 | 0.5 | −0.8 | 10.0 |

Its least eigenvalue is 7.5 GPa, so it resists every strain. Its inverse is the compliance S, and one over the sum of S's upper left nine entries is the static bulk modulus under even pressure, 24.3 GPa.

#### Grüneisen parameters

The force constants were calculated again in each of the twelve strained cells. A mode with eigenvector e and angular frequency ω then has γᵢ = −⟨e|∂D/∂εᵢ|e⟩/(2ω²) = −∂ln ω/∂εᵢ, where D is the dynamical matrix, and its volume parameter is the mean of γ along x, y and z. The optical modes at Γ are these. Modes within 0.005 THz share their mean. No separate long-range electric term is added to the phonons, so the splitting of longitudinal from transverse optical modes is missing at Γ and rough near it.

| Mode | THz | Mostly | γ xx | γ yy | γ zz | γ volume |
| --- | --- | --- | --- | --- | --- | --- |
| 4 | 0.92 | Cs 50% | −0.69 | −1.10 | 2.74 | 0.31 |
| 5 | 0.94 | Au 35% | 2.60 | 1.35 | −0.22 | 1.24 |
| 6 | 1.03 | Au 34% | 0.87 | 0.40 | 2.44 | 1.24 |
| 7 | 1.15 | Cs 33% | 1.12 | 1.25 | 1.36 | 1.24 |
| 8 | 1.27 | Cs 38% | 1.36 | 0.50 | 2.28 | 1.38 |
| 9 | 1.31 | Cs 39% | 1.21 | 0.62 | 0.89 | 0.91 |
| 10 | 1.50 | Au 49% | 2.80 | 1.28 | 3.42 | 2.50 |
| 11 | 1.52 | Au 28% | 2.07 | 1.60 | 1.29 | 1.65 |
| 12 | 1.61 | Au 55% | 1.01 | 0.82 | 1.48 | 1.11 |
| 13 | 1.62 | Zn 38% | 1.03 | 0.23 | 1.25 | 0.83 |
| 14 | 1.67 | O 39% | 1.34 | −0.59 | 1.87 | 0.87 |
| 15 | 1.75 | O 28% | 1.60 | 1.45 | 2.42 | 1.83 |
| 16 | 1.81 | O 35% | 2.54 | 1.72 | 1.57 | 1.94 |
| 17 | 1.88 | Au 34% | 1.89 | 1.94 | 2.33 | 2.05 |
| 18 | 1.90 | O 41% | 0.57 | 0.56 | 0.69 | 0.61 |
| 19 | 2.02 | Au 44% | 1.93 | 0.17 | 1.65 | 1.25 |
| 20 | 2.09 | O 34% | 1.66 | 1.17 | 1.45 | 1.43 |
| 21 | 2.13 | O 33% | 1.08 | 1.10 | 1.73 | 1.30 |
| 22 | 2.20 | Au 43% | 2.39 | 1.05 | 1.63 | 1.69 |
| 23 | 2.33 | Zn 46% | 0.79 | 0.76 | 0.51 | 0.69 |
| 24 | 2.33 | O 39% | 0.79 | 0.76 | 0.51 | 0.69 |
| 25 | 2.40 | O 35% | 1.05 | 1.51 | 3.34 | 1.97 |
| 26 | 2.45 | O 53% | 1.48 | 0.21 | 1.27 | 0.99 |
| 27 | 2.56 | O 48% | 0.93 | 1.02 | 1.44 | 1.13 |
| 28 | 2.66 | O 48% | 1.35 | 1.50 | 1.39 | 1.41 |
| 29 | 2.68 | O 48% | 0.97 | 0.80 | 1.53 | 1.10 |
| 30 | 2.74 | O 46% | 1.57 | 0.83 | 1.53 | 1.31 |
| 31 | 2.86 | O 52% | 1.56 | 0.34 | 0.95 | 0.95 |
| 32 | 2.96 | O 46% | 1.87 | 1.13 | 1.08 | 1.36 |
| 33 | 3.00 | O 54% | 1.48 | 1.34 | 1.42 | 1.42 |
| 34 | 3.07 | O 56% | 1.52 | 0.71 | 1.40 | 1.21 |
| 35 | 3.17 | O 50% | 0.93 | 1.26 | 1.21 | 1.13 |
| 36 | 3.25 | O 70% | 1.77 | 1.77 | 2.02 | 1.85 |
| 37 | 3.27 | O 49% | 0.79 | 0.45 | 0.39 | 0.54 |
| 38 | 3.32 | O 59% | 1.62 | 2.37 | 1.55 | 1.85 |
| 39 | 3.37 | O 65% | 1.63 | 1.65 | 1.55 | 1.61 |
| 40 | 3.47 | O 63% | 1.06 | 1.16 | 1.38 | 1.20 |
| 41 | 3.48 | O 46% | 0.73 | 1.22 | 1.26 | 1.07 |
| 42 | 3.54 | O 64% | 1.98 | 0.98 | 0.88 | 1.28 |
| 43 | 3.60 | O 59% | 1.82 | 1.18 | 0.78 | 1.26 |
| 44 | 3.66 | O 72% | 1.81 | 1.90 | 1.25 | 1.65 |
| 45 | 3.70 | O 59% | 1.15 | 1.64 | 1.90 | 1.56 |
| 46 | 3.82 | O 68% | 1.68 | 1.55 | 1.96 | 1.73 |
| 47 | 3.87 | O 47% | 1.29 | 1.44 | 1.60 | 1.44 |
| 48 | 3.96 | O 68% | 1.55 | 1.20 | 1.41 | 1.39 |
| 49 | 4.03 | O 59% | 0.42 | 2.15 | 1.21 | 1.26 |
| 50 | 4.09 | O 77% | 1.02 | 1.35 | 1.64 | 1.34 |
| 51 | 4.20 | O 67% | 2.18 | 2.06 | 2.35 | 2.20 |
| 52 | 4.28 | O 61% | 2.04 | 1.67 | 1.43 | 1.72 |
| 53 | 4.29 | O 72% | 1.89 | 2.02 | 1.82 | 1.91 |
| 54 | 4.35 | O 51% | 0.55 | 0.89 | 1.02 | 0.82 |
| 55 | 4.48 | O 70% | 2.18 | 2.12 | 2.54 | 2.28 |
| 56 | 4.57 | O 66% | 1.46 | 1.56 | 1.07 | 1.36 |
| 57 | 4.61 | O 65% | 2.11 | 1.84 | 1.73 | 1.90 |
| 58 | 4.77 | O 46% | 1.34 | 1.50 | 0.81 | 1.22 |
| 59 | 4.89 | O 67% | 1.45 | 0.89 | 1.15 | 1.16 |
| 60 | 4.96 | O 61% | 1.03 | 0.94 | 0.87 | 0.95 |
| 61 | 5.03 | O 75% | 1.45 | 1.07 | 1.59 | 1.37 |
| 62 | 5.11 | O 74% | 1.74 | 1.78 | 1.80 | 1.77 |
| 63 | 5.20 | O 84% | 1.05 | 1.60 | 1.00 | 1.22 |
| 64 | 5.24 | O 83% | 1.31 | 1.63 | 2.26 | 1.73 |
| 65 | 5.32 | O 76% | 1.46 | 1.60 | 0.83 | 1.30 |
| 66 | 5.45 | O 77% | 1.29 | 1.15 | 1.05 | 1.16 |
| 67 | 5.61 | O 70% | 1.36 | 1.88 | 1.49 | 1.58 |
| 68 | 5.80 | Zn 52% | 0.72 | 0.66 | 0.58 | 0.66 |
| 69 | 5.96 | O 77% | 1.07 | 0.65 | 0.37 | 0.70 |
| 70 | 6.06 | O 78% | 1.00 | 1.18 | 1.00 | 1.06 |
| 71 | 6.35 | O 73% | 1.29 | 1.14 | 1.71 | 1.38 |
| 72 | 6.40 | O 53% | 0.75 | 1.03 | 0.56 | 0.78 |
| 73 | 6.57 | O 70% | 1.87 | 0.44 | 0.46 | 0.92 |
| 74 | 7.00 | O 77% | 0.46 | 1.46 | 1.41 | 1.11 |
| 75 | 7.19 | O 66% | 0.52 | 0.55 | 0.47 | 0.51 |
| 76 | 7.36 | O 85% | 1.65 | 0.27 | 0.91 | 0.94 |
| 77 | 7.81 | O 78% | 2.13 | 0.17 | 0.50 | 0.93 |
| 78 | 7.95 | O 75% | 1.06 | 0.63 | 1.03 | 0.90 |
| 79 | 8.40 | O 85% | 0.80 | 0.84 | 0.66 | 0.76 |
| 80 | 8.66 | O 84% | 0.92 | 0.68 | 0.46 | 0.68 |
| 81 | 8.81 | O 80% | 1.47 | 0.82 | 0.39 | 0.89 |
| 82 | 9.07 | O 74% | 1.12 | 0.89 | 0.63 | 0.88 |
| 83 | 9.45 | O 74% | 0.54 | 0.66 | 0.51 | 0.57 |
| 84 | 9.75 | O 82% | 0.94 | 0.57 | 0.48 | 0.66 |
| 85 | 10.05 | O 78% | 0.54 | 0.62 | 0.37 | 0.51 |
| 86 | 10.27 | O 82% | 0.12 | 0.51 | 0.11 | 0.24 |
| 87 | 10.31 | O 81% | 0.39 | 0.83 | 0.39 | 0.54 |
| 88 | 10.91 | H 60% | 0.36 | −0.36 | 1.90 | 0.63 |
| 89 | 10.97 | O 78% | 0.53 | 0.96 | 0.40 | 0.63 |
| 90 | 11.55 | O 75% | 0.23 | 1.17 | 0.54 | 0.65 |
| 91 | 11.66 | O 84% | 0.80 | 0.69 | 0.56 | 0.68 |
| 92 | 11.70 | O 83% | 0.53 | 0.39 | 0.59 | 0.50 |
| 93 | 11.98 | O 83% | 0.81 | 0.35 | 0.42 | 0.53 |
| 94 | 12.21 | O 75% | 0.42 | 1.25 | 0.68 | 0.78 |
| 95 | 12.33 | O 73% | 0.69 | 0.25 | 0.41 | 0.45 |
| 96 | 12.58 | O 74% | 0.36 | 0.81 | 0.70 | 0.62 |
| 97 | 12.97 | O 65% | 0.43 | 0.39 | 0.75 | 0.52 |
| 98 | 13.73 | H 67% | 2.63 | 2.50 | 1.45 | 2.19 |
| 99 | 14.02 | O 78% | 0.67 | 0.93 | 0.76 | 0.79 |
| 100 | 14.46 | O 81% | 0.30 | 0.74 | 0.57 | 0.53 |
| 101 | 14.70 | O 79% | 0.67 | 0.55 | 0.92 | 0.71 |
| 102 | 15.37 | O 85% | 0.34 | 0.61 | 0.42 | 0.46 |
| 103 | 15.85 | O 90% | 0.01 | 0.52 | 0.07 | 0.20 |
| 104 | 16.04 | O 81% | 0.22 | 0.86 | 0.08 | 0.39 |
| 105 | 16.16 | O 82% | 0.09 | 0.60 | 0.02 | 0.24 |
| 106 | 16.44 | O 88% | 0.49 | 0.95 | −0.04 | 0.46 |
| 107 | 16.97 | O 84% | 0.07 | 0.48 | 0.18 | 0.24 |
| 108 | 17.47 | O 81% | −0.10 | 0.51 | 0.43 | 0.28 |
| 109 | 17.52 | O 80% | 0.30 | −0.10 | 0.54 | 0.24 |
| 110 | 18.33 | H 52% | 0.19 | 0.51 | 0.07 | 0.25 |
| 111 | 18.41 | O 65% | 0.11 | 0.19 | 0.01 | 0.10 |
| 112 | 19.46 | H 90% | 0.26 | 1.46 | 0.70 | 0.81 |
| 113 | 20.63 | H 86% | 0.77 | −0.72 | −0.25 | −0.07 |
| 114 | 21.38 | H 55% | 0.40 | −0.19 | 0.18 | 0.13 |
| 115 | 21.46 | O 94% | 0.01 | 0.02 | −0.05 | −0.01 |
| 116 | 21.53 | O 82% | 0.06 | 0.03 | 0.07 | 0.05 |
| 117 | 21.59 | O 92% | 0.07 | 0.03 | 0.04 | 0.05 |
| 118 | 21.61 | O 89% | 0.05 | 0.04 | 0.07 | 0.05 |
| 119 | 21.77 | O 66% | 0.23 | −0.01 | 0.20 | 0.14 |
| 120 | 21.90 | O 93% | 0.11 | 0.05 | 0.01 | 0.05 |
| 121 | 21.93 | O 94% | 0.14 | 0.05 | 0.23 | 0.14 |
| 122 | 22.16 | O 93% | 0.11 | 0.16 | 0.21 | 0.16 |
| 123 | 22.52 | O 85% | 0.07 | 0.06 | 0.22 | 0.11 |
| 124 | 22.65 | H 72% | 0.22 | −0.03 | 0.43 | 0.20 |
| 125 | 22.91 | O 94% | 0.01 | 0.14 | 0.12 | 0.09 |
| 126 | 23.56 | H 78% | 0.30 | 0.07 | −0.06 | 0.10 |
| 127 | 23.63 | O 91% | 0.15 | 0.11 | 0.18 | 0.15 |
| 128 | 23.80 | O 94% | 0.00 | 0.07 | −0.01 | 0.02 |
| 129 | 24.12 | N 76% | 0.04 | 0.03 | 0.07 | 0.05 |
| 130 | 24.42 | N 59% | 0.00 | 0.47 | 0.25 | 0.24 |
| 131 | 24.50 | N 43% | 0.04 | 0.88 | 0.44 | 0.45 |
| 132 | 24.87 | N 76% | 0.05 | 0.01 | 0.03 | 0.03 |
| 133 | 25.07 | N 73% | 0.04 | 0.00 | 0.07 | 0.04 |
| 134 | 25.19 | N 52% | 0.08 | 0.65 | 0.22 | 0.31 |
| 135 | 25.97 | N 58% | 0.26 | 0.01 | 0.07 | 0.11 |
| 136 | 26.33 | H 94% | 0.15 | −0.07 | 0.40 | 0.16 |
| 137 | 26.76 | H 89% | 1.38 | −0.18 | 0.06 | 0.42 |
| 138 | 27.35 | H 92% | 0.11 | 0.44 | 0.14 | 0.23 |
| 139 | 27.72 | H 94% | 0.55 | 0.15 | −0.10 | 0.20 |
| 140 | 28.11 | H 92% | 0.07 | 0.19 | 0.27 | 0.18 |
| 141 | 28.42 | H 90% | −0.12 | −0.03 | 0.03 | −0.04 |
| 142 | 28.65 | H 89% | −0.31 | −0.30 | 0.19 | −0.14 |
| 143 | 28.88 | H 94% | 0.11 | 0.46 | 0.28 | 0.28 |
| 144 | 30.11 | H 90% | 0.01 | −0.21 | −0.07 | −0.09 |
| 145 | 30.25 | H 92% | 1.35 | 0.07 | −0.01 | 0.47 |
| 146 | 30.71 | H 90% | −0.17 | −0.04 | 0.56 | 0.12 |
| 147 | 30.84 | H 92% | −0.04 | −0.10 | 0.07 | −0.02 |
| 148 | 31.17 | O 83% | 0.15 | 0.05 | 0.32 | 0.17 |
| 149 | 31.41 | H 92% | 0.04 | −0.02 | 0.03 | 0.02 |
| 150 | 31.97 | O 94% | 0.08 | 0.04 | 0.24 | 0.12 |
| 151 | 32.08 | O 96% | 0.12 | 0.09 | 0.03 | 0.08 |
| 152 | 32.18 | O 99% | 0.12 | 0.08 | 0.07 | 0.09 |
| 153 | 32.22 | O 97% | 0.09 | 0.07 | 0.13 | 0.10 |
| 154 | 32.33 | O 99% | 0.08 | 0.11 | 0.15 | 0.11 |
| 155 | 35.15 | H 94% | 0.07 | 0.32 | 0.24 | 0.21 |
| 156 | 35.40 | H 94% | −0.01 | 0.41 | 0.26 | 0.22 |
| 157 | 39.94 | N 60% | 0.14 | 0.09 | 0.14 | 0.12 |
| 158 | 40.48 | N 66% | 0.09 | 0.07 | 0.08 | 0.08 |
| 159 | 40.60 | N 69% | 0.10 | 0.04 | 0.10 | 0.08 |
| 160 | 41.26 | N 69% | 0.10 | 0.09 | 0.11 | 0.10 |
| 161 | 41.67 | N 70% | 0.02 | 0.07 | 0.03 | 0.04 |
| 162 | 41.82 | N 70% | 0.12 | 0.06 | 0.06 | 0.08 |
| 163 | 42.80 | N 70% | 0.06 | 0.09 | 0.13 | 0.10 |
| 164 | 43.13 | N 70% | 0.16 | 0.17 | 0.29 | 0.21 |
| 165 | 44.32 | N 70% | −0.05 | 0.03 | 0.09 | 0.02 |
| 166 | 45.27 | N 70% | 0.05 | 0.06 | 0.09 | 0.06 |
| 167 | 45.82 | N 70% | 0.04 | 0.03 | 0.01 | 0.03 |
| 168 | 46.69 | N 70% | 0.07 | 0.06 | 0.00 | 0.04 |
| 169 | 103.66 | H 94% | 0.07 | −0.08 | −0.23 | −0.08 |
| 170 | 104.75 | H 94% | 0.00 | −0.42 | −0.23 | −0.22 |
| 171 | 107.01 | H 94% | −0.75 | 0.04 | −0.04 | −0.25 |
| 172 | 108.38 | H 94% | 0.01 | −0.19 | −0.02 | −0.07 |
| 173 | 109.25 | H 94% | −0.07 | −0.02 | −0.03 | −0.04 |
| 174 | 111.36 | H 94% | −0.08 | 0.01 | −0.01 | −0.02 |
| 175 | 111.78 | H 94% | 0.10 | 0.02 | −0.10 | 0.00 |
| 176 | 112.01 | H 94% | −0.11 | 0.00 | 0.06 | −0.01 |
| 177 | 112.07 | H 94% | 0.02 | 0.00 | 0.01 | 0.01 |
| 178 | 112.23 | H 94% | 0.03 | −0.04 | −0.04 | −0.02 |
| 179 | 113.36 | H 94% | −0.03 | −0.03 | −0.19 | −0.08 |
| 180 | 113.77 | H 94% | 0.02 | 0.07 | −0.02 | 0.03 |

Over the whole mesh, with the branches numbered by frequency at each wave vector:

| Branch | Range (THz) | Mean γ | Its standard deviation | Heat capacity at 300 K (k) | Mostly |
| --- | --- | --- | --- | --- | --- |
| 1 | 0.15 to 0.80 | 0.44 | 1.20 | 0.999 | Cs 27% |
| 2 | 0.20 to 0.91 | 0.94 | 0.70 | 0.999 | Au 32% |
| 3 | 0.37 to 0.96 | 1.04 | 0.68 | 0.998 | Au 30% |
| 4 | 0.77 to 1.05 | 1.03 | 0.45 | 0.998 | Cs 29% |
| 5 | 0.87 to 1.12 | 0.89 | 0.41 | 0.998 | Au 29% |
| 6 | 1.01 to 1.22 | 1.14 | 0.42 | 0.997 | Cs 29% |
| 7 | 1.14 to 1.29 | 1.20 | 0.34 | 0.997 | Cs 31% |
| 8 | 1.22 to 1.34 | 1.59 | 0.34 | 0.997 | Cs 34% |
| 9 | 1.27 to 1.41 | 1.56 | 0.42 | 0.996 | Cs 30% |
| 10 | 1.36 to 1.49 | 1.49 | 0.38 | 0.996 | Au 36% |
| 11 | 1.42 to 1.54 | 1.34 | 0.38 | 0.995 | Au 40% |
| 12 | 1.47 to 1.59 | 1.36 | 0.29 | 0.995 | Au 40% |
| 13 | 1.55 to 1.68 | 1.31 | 0.43 | 0.994 | Au 37% |
| 14 | 1.60 to 1.74 | 1.34 | 0.40 | 0.994 | Au 34% |
| 15 | 1.64 to 1.79 | 1.51 | 0.28 | 0.994 | Au 33% |
| 16 | 1.72 to 1.87 | 1.44 | 0.29 | 0.993 | Au 30% |
| 17 | 1.79 to 1.93 | 1.47 | 0.34 | 0.993 | O 30% |
| 18 | 1.88 to 2.00 | 1.51 | 0.31 | 0.992 | Au 30% |
| 19 | 1.95 to 2.07 | 1.47 | 0.23 | 0.992 | O 32% |
| 20 | 2.00 to 2.14 | 1.51 | 0.28 | 0.991 | O 33% |
| 21 | 2.06 to 2.20 | 1.53 | 0.28 | 0.990 | O 36% |
| 22 | 2.15 to 2.30 | 1.41 | 0.28 | 0.989 | O 40% |
| 23 | 2.27 to 2.39 | 1.35 | 0.39 | 0.989 | O 38% |
| 24 | 2.34 to 2.44 | 1.55 | 0.31 | 0.988 | O 43% |
| 25 | 2.39 to 2.51 | 1.32 | 0.26 | 0.987 | O 47% |
| 26 | 2.45 to 2.60 | 1.19 | 0.23 | 0.986 | O 46% |
| 27 | 2.54 to 2.67 | 1.15 | 0.20 | 0.986 | O 43% |
| 28 | 2.62 to 2.74 | 1.19 | 0.19 | 0.985 | O 46% |
| 29 | 2.67 to 2.81 | 1.16 | 0.18 | 0.984 | O 48% |
| 30 | 2.74 to 2.84 | 1.05 | 0.18 | 0.983 | O 45% |
| 31 | 2.81 to 2.90 | 1.15 | 0.20 | 0.983 | O 50% |
| 32 | 2.88 to 2.99 | 1.22 | 0.22 | 0.982 | O 50% |
| 33 | 2.96 to 3.07 | 1.16 | 0.21 | 0.981 | O 51% |
| 34 | 3.03 to 3.12 | 1.14 | 0.18 | 0.980 | O 50% |
| 35 | 3.09 to 3.20 | 1.16 | 0.27 | 0.979 | O 53% |
| 36 | 3.15 to 3.26 | 1.13 | 0.22 | 0.978 | O 56% |
| 37 | 3.23 to 3.32 | 1.31 | 0.25 | 0.977 | O 59% |
| 38 | 3.28 to 3.37 | 1.53 | 0.22 | 0.977 | O 60% |
| 39 | 3.32 to 3.41 | 1.40 | 0.23 | 0.976 | O 60% |
| 40 | 3.37 to 3.46 | 1.39 | 0.29 | 0.975 | O 62% |
| 41 | 3.45 to 3.56 | 1.41 | 0.19 | 0.974 | O 58% |
| 42 | 3.52 to 3.63 | 1.34 | 0.20 | 0.973 | O 59% |
| 43 | 3.57 to 3.70 | 1.34 | 0.20 | 0.972 | O 63% |
| 44 | 3.63 to 3.75 | 1.30 | 0.24 | 0.971 | O 65% |
| 45 | 3.70 to 3.82 | 1.37 | 0.20 | 0.970 | O 65% |
| 46 | 3.74 to 3.86 | 1.49 | 0.22 | 0.970 | O 68% |
| 47 | 3.81 to 3.94 | 1.51 | 0.16 | 0.969 | O 68% |
| 48 | 3.88 to 3.99 | 1.46 | 0.18 | 0.968 | O 66% |
| 49 | 3.95 to 4.12 | 1.41 | 0.16 | 0.966 | O 66% |
| 50 | 4.04 to 4.16 | 1.45 | 0.16 | 0.965 | O 65% |
| 51 | 4.09 to 4.25 | 1.50 | 0.21 | 0.964 | O 63% |
| 52 | 4.16 to 4.29 | 1.41 | 0.39 | 0.962 | O 61% |
| 53 | 4.23 to 4.36 | 1.45 | 0.30 | 0.961 | O 62% |
| 54 | 4.33 to 4.43 | 1.73 | 0.30 | 0.960 | O 65% |
| 55 | 4.39 to 4.54 | 2.16 | 0.33 | 0.958 | O 66% |
| 56 | 4.48 to 4.63 | 1.71 | 0.34 | 0.957 | O 62% |
| 57 | 4.57 to 4.70 | 1.61 | 0.28 | 0.955 | O 64% |
| 58 | 4.66 to 4.85 | 1.11 | 0.23 | 0.953 | O 55% |
| 59 | 4.85 to 4.93 | 1.21 | 0.11 | 0.950 | O 69% |
| 60 | 4.92 to 5.02 | 1.26 | 0.15 | 0.949 | O 72% |
| 61 | 5.02 to 5.13 | 1.30 | 0.11 | 0.947 | O 73% |
| 62 | 5.08 to 5.19 | 1.56 | 0.10 | 0.946 | O 73% |
| 63 | 5.13 to 5.28 | 1.46 | 0.13 | 0.944 | O 77% |
| 64 | 5.24 to 5.37 | 1.39 | 0.16 | 0.942 | O 75% |
| 65 | 5.31 to 5.41 | 1.37 | 0.13 | 0.941 | O 76% |
| 66 | 5.40 to 5.50 | 1.35 | 0.14 | 0.939 | O 72% |
| 67 | 5.54 to 5.71 | 1.16 | 0.19 | 0.935 | O 67% |
| 68 | 5.75 to 5.87 | 0.89 | 0.14 | 0.931 | O 56% |
| 69 | 5.85 to 6.03 | 0.88 | 0.08 | 0.928 | O 70% |
| 70 | 6.04 to 6.13 | 0.98 | 0.04 | 0.925 | O 67% |
| 71 | 6.23 to 6.37 | 1.11 | 0.14 | 0.919 | O 65% |
| 72 | 6.38 to 6.50 | 1.20 | 0.19 | 0.917 | O 76% |
| 73 | 6.58 to 6.85 | 0.79 | 0.06 | 0.909 | O 67% |
| 74 | 6.99 to 7.04 | 1.10 | 0.02 | 0.901 | O 76% |
| 75 | 7.09 to 7.25 | 0.63 | 0.08 | 0.897 | O 73% |
| 76 | 7.35 to 7.53 | 0.87 | 0.06 | 0.890 | O 80% |
| 77 | 7.80 to 7.99 | 0.94 | 0.06 | 0.877 | O 79% |
| 78 | 7.93 to 8.10 | 0.87 | 0.05 | 0.874 | O 76% |
| 79 | 8.22 to 8.41 | 0.83 | 0.03 | 0.864 | O 84% |
| 80 | 8.54 to 8.75 | 0.79 | 0.04 | 0.855 | O 83% |
| 81 | 8.83 to 9.00 | 0.77 | 0.08 | 0.845 | O 75% |
| 82 | 9.03 to 9.23 | 0.90 | 0.07 | 0.840 | O 79% |
| 83 | 9.45 to 9.55 | 0.58 | 0.01 | 0.828 | O 76% |
| 84 | 9.57 to 9.76 | 0.65 | 0.03 | 0.823 | O 80% |
| 85 | 10.02 to 10.10 | 0.49 | 0.05 | 0.810 | O 80% |
| 86 | 10.26 to 10.29 | 0.20 | 0.05 | 0.802 | O 80% |
| 87 | 10.30 to 10.58 | 0.66 | 0.10 | 0.796 | O 75% |
| 88 | 10.80 to 10.94 | 0.61 | 0.05 | 0.782 | O 50% |
| 89 | 10.98 to 11.16 | 0.54 | 0.04 | 0.775 | O 70% |
| 90 | 11.29 to 11.59 | 0.65 | 0.04 | 0.762 | O 76% |
| 91 | 11.59 to 11.76 | 0.54 | 0.03 | 0.754 | O 81% |
| 92 | 11.71 to 11.89 | 0.56 | 0.04 | 0.749 | O 81% |
| 93 | 11.99 to 12.12 | 0.53 | 0.03 | 0.740 | O 81% |
| 94 | 12.19 to 12.25 | 0.69 | 0.10 | 0.734 | O 76% |
| 95 | 12.25 to 12.42 | 0.55 | 0.10 | 0.731 | O 75% |
| 96 | 12.57 to 12.73 | 0.55 | 0.06 | 0.719 | O 69% |
| 97 | 12.97 to 13.09 | 0.55 | 0.02 | 0.705 | O 68% |
| 98 | 13.72 to 13.97 | 1.83 | 0.46 | 0.675 | H 55% |
| 99 | 13.98 to 14.14 | 1.13 | 0.46 | 0.667 | O 66% |
| 100 | 14.45 to 14.58 | 0.59 | 0.06 | 0.651 | O 81% |
| 101 | 14.69 to 14.76 | 0.67 | 0.06 | 0.642 | O 79% |
| 102 | 15.34 to 15.43 | 0.47 | 0.01 | 0.618 | O 84% |
| 103 | 15.77 to 15.90 | 0.22 | 0.04 | 0.601 | O 90% |
| 104 | 16.02 to 16.08 | 0.36 | 0.09 | 0.593 | O 83% |
| 105 | 16.07 to 16.23 | 0.21 | 0.05 | 0.589 | O 83% |
| 106 | 16.43 to 16.59 | 0.44 | 0.02 | 0.577 | O 86% |
| 107 | 16.97 to 17.02 | 0.25 | 0.01 | 0.559 | O 83% |
| 108 | 17.37 to 17.53 | 0.26 | 0.01 | 0.543 | O 81% |
| 109 | 17.54 to 17.65 | 0.26 | 0.02 | 0.537 | O 79% |
| 110 | 18.31 to 18.40 | 0.21 | 0.06 | 0.510 | O 55% |
| 111 | 18.42 to 18.49 | 0.19 | 0.07 | 0.506 | O 56% |
| 112 | 19.46 to 19.57 | 0.79 | 0.02 | 0.471 | H 90% |
| 113 | 20.62 to 20.84 | −0.01 | 0.02 | 0.430 | H 85% |
| 114 | 21.38 to 21.42 | 0.10 | 0.01 | 0.408 | H 51% |
| 115 | 21.46 to 21.46 | −0.01 | 0.00 | 0.406 | O 94% |
| 116 | 21.54 to 21.57 | 0.05 | 0.00 | 0.403 | O 83% |
| 117 | 21.58 to 21.59 | 0.05 | 0.00 | 0.402 | O 92% |
| 118 | 21.59 to 21.61 | 0.05 | 0.00 | 0.402 | O 90% |
| 119 | 21.76 to 21.78 | 0.13 | 0.01 | 0.397 | O 64% |
| 120 | 21.90 to 21.90 | 0.05 | 0.00 | 0.393 | O 93% |
| 121 | 21.93 to 21.94 | 0.14 | 0.00 | 0.392 | O 94% |
| 122 | 22.16 to 22.16 | 0.16 | 0.00 | 0.385 | O 93% |
| 123 | 22.50 to 22.53 | 0.10 | 0.01 | 0.374 | O 88% |
| 124 | 22.66 to 22.90 | 0.20 | 0.02 | 0.367 | H 74% |
| 125 | 22.91 to 22.95 | 0.10 | 0.01 | 0.362 | O 92% |
| 126 | 23.56 to 23.61 | 0.11 | 0.01 | 0.343 | H 75% |
| 127 | 23.63 to 23.65 | 0.14 | 0.00 | 0.341 | O 88% |
| 128 | 23.80 to 23.80 | 0.02 | 0.00 | 0.337 | O 94% |
| 129 | 24.11 to 24.13 | 0.06 | 0.01 | 0.328 | N 75% |
| 130 | 24.40 to 24.46 | 0.24 | 0.07 | 0.319 | N 59% |
| 131 | 24.47 to 24.55 | 0.43 | 0.07 | 0.317 | N 45% |
| 132 | 24.87 to 24.88 | 0.03 | 0.00 | 0.307 | N 76% |
| 133 | 25.06 to 25.08 | 0.04 | 0.00 | 0.302 | N 73% |
| 134 | 25.18 to 25.20 | 0.31 | 0.01 | 0.299 | N 52% |
| 135 | 25.97 to 26.00 | 0.11 | 0.01 | 0.279 | N 58% |
| 136 | 26.34 to 26.48 | 0.16 | 0.02 | 0.268 | H 93% |
| 137 | 26.70 to 26.79 | 0.45 | 0.02 | 0.261 | H 90% |
| 138 | 27.35 to 27.41 | 0.24 | 0.01 | 0.246 | H 92% |
| 139 | 27.71 to 27.86 | 0.24 | 0.02 | 0.238 | H 93% |
| 140 | 28.03 to 28.16 | 0.14 | 0.03 | 0.231 | H 92% |
| 141 | 28.34 to 28.50 | −0.04 | 0.01 | 0.224 | H 90% |
| 142 | 28.55 to 28.65 | −0.07 | 0.03 | 0.220 | H 90% |
| 143 | 28.89 to 29.03 | 0.23 | 0.04 | 0.213 | H 93% |
| 144 | 30.08 to 30.12 | −0.01 | 0.04 | 0.191 | H 91% |
| 145 | 30.26 to 30.33 | 0.40 | 0.04 | 0.188 | H 92% |
| 146 | 30.68 to 30.74 | 0.12 | 0.01 | 0.180 | H 89% |
| 147 | 30.85 to 30.93 | −0.01 | 0.01 | 0.177 | H 93% |
| 148 | 31.17 to 31.27 | 0.17 | 0.01 | 0.172 | O 81% |
| 149 | 31.37 to 31.42 | 0.01 | 0.01 | 0.168 | H 90% |
| 150 | 31.97 to 32.01 | 0.12 | 0.00 | 0.159 | O 94% |
| 151 | 32.08 to 32.10 | 0.08 | 0.00 | 0.157 | O 97% |
| 152 | 32.18 to 32.19 | 0.09 | 0.00 | 0.156 | O 99% |
| 153 | 32.22 to 32.24 | 0.10 | 0.00 | 0.155 | O 97% |
| 154 | 32.32 to 32.33 | 0.11 | 0.00 | 0.154 | O 99% |
| 155 | 35.15 to 35.17 | 0.20 | 0.01 | 0.115 | H 94% |
| 156 | 35.38 to 35.44 | 0.23 | 0.01 | 0.112 | H 94% |
| 157 | 39.94 to 40.12 | 0.12 | 0.00 | 0.068 | N 61% |
| 158 | 40.47 to 40.59 | 0.08 | 0.00 | 0.065 | N 66% |
| 159 | 40.63 to 41.18 | 0.09 | 0.01 | 0.062 | N 69% |
| 160 | 41.17 to 41.46 | 0.10 | 0.01 | 0.059 | N 69% |
| 161 | 41.57 to 41.80 | 0.04 | 0.00 | 0.057 | N 70% |
| 162 | 41.81 to 42.20 | 0.09 | 0.01 | 0.055 | N 70% |
| 163 | 42.80 to 42.92 | 0.10 | 0.00 | 0.050 | N 70% |
| 164 | 43.15 to 43.36 | 0.20 | 0.01 | 0.047 | N 70% |
| 165 | 44.32 to 44.53 | 0.02 | 0.00 | 0.042 | N 70% |
| 166 | 45.22 to 45.56 | 0.06 | 0.00 | 0.037 | N 70% |
| 167 | 45.82 to 46.33 | 0.04 | 0.00 | 0.034 | N 70% |
| 168 | 46.40 to 46.92 | 0.05 | 0.00 | 0.032 | N 70% |
| 169 | 103.64 to 103.75 | −0.08 | 0.00 | 0.000 | H 94% |
| 170 | 104.75 to 104.84 | −0.21 | 0.00 | 0.000 | H 94% |
| 171 | 107.01 to 107.14 | −0.25 | 0.00 | 0.000 | H 94% |
| 172 | 108.37 to 108.46 | −0.07 | 0.00 | 0.000 | H 94% |
| 173 | 109.23 to 109.30 | −0.04 | 0.00 | 0.000 | H 94% |
| 174 | 111.35 to 111.39 | −0.03 | 0.00 | 0.000 | H 94% |
| 175 | 111.76 to 111.81 | 0.00 | 0.00 | 0.000 | H 94% |
| 176 | 112.01 to 112.03 | −0.02 | 0.00 | 0.000 | H 94% |
| 177 | 112.07 to 112.08 | 0.01 | 0.00 | 0.000 | H 94% |
| 178 | 112.24 to 112.27 | −0.02 | 0.00 | 0.000 | H 94% |
| 179 | 113.36 to 113.41 | −0.09 | 0.00 | 0.000 | H 94% |
| 180 | 113.74 to 113.82 | 0.03 | 0.00 | 0.000 | H 94% |

#### Expansion to first order

Warming at a fixed cell builds up a thermal pressure, positive in compression, whose slope with temperature is Σ c·γᵢ/V over the modes, where c is a mode's heat capacity. Letting the cell yield turns that into α = S·Σ c·γ/V. At 300 K, Cv = 1.8656 k per atom and V = 12.602 Å³ per atom, so Cv/V = 2.0439 MPa/K.

| Direction | γ, weighted by heat capacity | Thermal pressure's slope (MPa/K) | α (10⁻⁶/K) |
| --- | --- | --- | --- |
| xx | 1.059 | 2.164 | 37.13 |
| yy | 0.885 | 1.809 | 8.20 |
| zz | 1.073 | 2.192 | 40.63 |
| yz | −0.071 | −0.145 | −21.15 |
| xz | 0.037 | 0.075 | −13.15 |
| xy | −0.072 | −0.148 | −6.14 |

The first three add up to a volume coefficient of 85.9×10⁻⁶/K, and the shears are engineering strains. The tensor's principal values are 4.3, 34.7, 46.9×10⁻⁶/K. Zero-point motion alone swells the static cell by 1.26% in volume. The heat capacity at constant pressure adds T·V·α·C·α, which is 0.0513 k per atom at 300 K.

| T (K) | γ = αBV/Cv | α along a (10⁻⁶/K) | along b | along c | α volume | Volume over the static one (%) | Cp (J/(K mol of atoms)) |
| --- | --- | --- | --- | --- | --- | --- | --- |
| 30 | 1.334 | 8.48 | −2.21 | 13.00 | 19.50 | 1.276 | 2.693 |
| 40 | 1.346 | 12.45 | −1.32 | 17.69 | 28.80 | 1.300 | 3.945 |
| 50 | 1.348 | 15.93 | −0.10 | 21.45 | 37.04 | 1.333 | 5.072 |
| 75 | 1.330 | 22.56 | 2.74 | 27.67 | 52.31 | 1.447 | 7.282 |
| 100 | 1.297 | 26.95 | 4.85 | 31.19 | 62.05 | 1.590 | 8.881 |
| 125 | 1.260 | 29.91 | 6.36 | 33.40 | 68.59 | 1.754 | 10.140 |
| 150 | 1.221 | 31.96 | 7.47 | 34.93 | 73.26 | 1.932 | 11.205 |
| 200 | 1.144 | 34.54 | 8.93 | 36.94 | 79.44 | 2.315 | 13.023 |
| 250 | 1.076 | 36.09 | 9.80 | 38.24 | 83.31 | 2.722 | 14.583 |
| 300 | 1.020 | 37.12 | 10.36 | 39.18 | 85.95 | 3.146 | 15.938 |
| 350 | 0.975 | 37.87 | 10.75 | 39.89 | 87.84 | 3.581 | 17.108 |
| 400 | 0.939 | 38.42 | 11.04 | 40.45 | 89.25 | 4.024 | 18.113 |
| 450 | 0.910 | 38.84 | 11.25 | 40.89 | 90.32 | 4.473 | 18.975 |
| 500 | 0.887 | 39.17 | 11.41 | 41.25 | 91.16 | 4.926 | 19.715 |
| 600 | 0.853 | 39.64 | 11.64 | 41.77 | 92.36 | 5.844 | 20.912 |

Under 30 K the mesh is too coarse for the few modes that count. By 700 K the strain from warming has passed 1.7% in the mean or 3% in one direction, and a theory of first order gives no value.

#### The quasi-harmonic approximation over volume

At each of these volumes the cell's shape and the atoms were relaxed in the static potential, and the phonons were calculated again. Energies are in meV per atom, the static one being measured from the static minimum.

| Change (%) | Volume (Å³/atom) | Static energy | Static pressure (GPa) | Lowest mode (THz) | Mean (THz) | Phonons' free energy at 0 K | 300 K | 600 K | 900 K | In the fit |
| --- | --- | --- | --- | --- | --- | --- | --- | --- | --- | --- |
| −3.5 | 12.161 | 1.29 | 0.982 | 0.17 | 20.873 | 129.49 | 95.15 | 9.82 | −107.09 | yes |
| −2.0 | 12.350 | 0.40 | 0.528 | 0.15 | 20.811 | 129.10 | 94.27 | 8.20 | −109.48 | yes |
| −1.0 | 12.476 | 0.10 | 0.253 | 0.16 | 20.771 | 128.85 | 93.67 | 7.10 | −111.11 | yes |
| 0.0 | 12.602 | 0.00 | 0.000 | 0.14 | 20.732 | 128.61 | 93.08 | 6.01 | −112.73 | yes |
| 1.0 | 12.728 | 0.09 | −0.232 | 0.14 | 20.694 | 128.38 | 92.48 | 4.90 | −114.37 | yes |
| 2.0 | 12.854 | 0.36 | −0.444 | 0.13 | 20.657 | 128.15 | 91.88 | 3.77 | −116.04 | yes |
| 3.5 | 13.043 | 1.05 | −0.724 | 0.09 | 20.606 | 127.83 | 91.02 | 2.16 | −118.42 | yes |
| 5.0 | 13.232 | 2.05 | −0.961 | 0.07 | 20.555 | 127.51 | 90.10 | 0.43 | −120.98 | yes |
| 7.0 | 13.484 | 3.76 | −1.192 | 0.01 | 20.493 | 127.13 | 88.85 | −1.95 | −124.54 | no |
| 9.5 | 13.799 | 5.91 | −1.229 | 0.07i | 20.470 | 126.99 | 88.15 | −3.36 | −126.66 | no |

Modes that are imaginary or under 0.1 THz are left out of the sums, and take their entropy with them. So the fit uses the longest run of volumes round the static one in which a real lowest mode keeps a third of its frequency, the share that is left out changes by under 0.05%, the cell relaxed, and the results lie on smooth curves.

The static energy is fitted by a third-order Birch–Murnaghan curve, which gives the calculated pressures within 0.01 GPa, and the phonons' free energy by a parabola, which misses it at 300 K by at most 0.017 meV per atom. Their sum F is least at the equilibrium volume. There B = V·∂²F/∂V², α = (∂s/∂V)/B with s the entropy, and Cp = Cv + T·V·B·α².

| T (K) | Volume (Å³/atom) | B (GPa) | α volume (10⁻⁶/K) | The same to first order | Cp (J/(K mol of atoms)) |
| --- | --- | --- | --- | --- | --- |
| 0 | 12.7622 | 22.7 | 0.0 | 0.0 | 0.000 |
| 50 | 12.7743 | 22.3 | 43.0 | 37.0 | 5.166 |
| 75 | 12.7909 | 22.0 | 60.1 | 52.3 | 7.382 |
| 100 | 12.8120 | 21.6 | 71.8 | 62.0 | 8.983 |
| 125 | 12.8366 | 21.1 | 80.6 | 68.6 | 10.246 |
| 150 | 12.8637 | 20.7 | 87.7 | 73.3 | 11.320 |
| 200 | 12.9242 | 19.7 | 99.5 | 79.4 | 13.168 |
| 250 | 12.9920 | 18.7 | 109.9 | 83.3 | 14.775 |
| 300 | 13.0669 | 17.7 | 120.2 | 85.9 | 16.199 |
| 350 | 13.1492 | 16.6 | 131.2 | 87.8 | 17.465 |

By 400 K the least free energy has left the volumes in the fit, and no value is given.

#### Error bars

The first-order calculation was repeated with a supercell of 1380 atoms, a mesh of 6×6×4 and strains of ±1.0%. Its lowest mode is 0.12 THz. At 300 K the two runs give the following.

| Run | α along a (10⁻⁶/K) | along b | along c | α volume | γ = αBV/Cv | Static B (GPa) | Cp (J/(K mol of atoms)) | Entropy (J/(K mol of atoms)) |
| --- | --- | --- | --- | --- | --- | --- | --- | --- |
| Main | 37.12 | 10.36 | 39.18 | 85.95 | 1.02 | 24.25 | 15.94 | 21.37 |
| Repeated | 36.91 | 9.43 | 39.42 | 85.88 | 1.02 | 24.26 | 15.94 | 21.38 |

The fit over volume was repeated without an outer volume.

| Fit | B (GPa) | α volume (10⁻⁶/K) |
| --- | --- | --- |
| All volumes | 17.71 | 120.22 |
| Without the smallest | 17.64 | 120.58 |

| Value | Source | Arithmetic | Change |
| --- | --- | --- | --- |
| Volume expansion, first order (10⁻⁶/K) | supercell, mesh and strain | 85.88 − 85.95 | −0.07 |
| Volume expansion, first order (10⁻⁶/K) | the two theories | 120.22 − 85.95 | 34.27 |
| Volume expansion, quasi-harmonic over volume (10⁻⁶/K) | the two theories | 85.95 − 120.22 | −34.27 |
| Volume expansion, quasi-harmonic over volume (10⁻⁶/K) | the fit's range | 120.58 − 120.22 | 0.36 |
| Grüneisen parameter, αBV/Cv | supercell, mesh and strain | 1.02 − 1.02 | 0.00 |
| Grüneisen parameter, αBV/Cv | the two theories | 34.27 × 0.0119, which is BV/Cv in 10⁶ K | 0.41 |
| Cp (J/(K mol of atoms)) | supercell, mesh and strain | 15.94 − 15.94 | 0.00 |
| Cp (J/(K mol of atoms)) | the expansion's bar | 2 × 34.27/85.95 × 0.43, which is Cp − Cv | 0.34 |
| Vibrational entropy (J/(K mol of atoms)) | supercell, mesh and strain | 21.38 − 21.37 | 0.01 |
| Static bulk modulus (GPa) | supercell, mesh and strain | 24.26 − 24.25 | 0.01 |
| Bulk modulus, quasi-harmonic over volume (GPa) | the fit's range | 17.64 − 17.71 | −0.07 |

A value's bar is the root of the sum of the squares of its changes, and at least one in the last place that is printed.

### The polymorph's values

| At 300 K | Value | Error bar | The bar covers | Spread among orderings |
| --- | --- | --- | --- | --- |
| Volume expansion, first order (10⁻⁶/K) | 98.6 | ±10.9 | supercell, mesh and strain; the two theories | 6.3 |
| Volume expansion, quasi-harmonic over volume (10⁻⁶/K) | 106.8 | ±11.4 | the two theories; the fit's range | 6.7 |
| Grüneisen parameter, αBV/Cv | 0.97 | ±0.12 | supercell, mesh and strain; the two theories | 0.03 |
| Cp (J/(K mol of atoms)) | 15.97 | ±0.12 | supercell, mesh and strain; the expansion's bar | 0.02 |
| Vibrational entropy (J/(K mol of atoms)) | 21.48 | ±0.01 | supercell, mesh and strain | 0.05 |
| Static bulk modulus (GPa) | 20.0 | ±0.1 | supercell, mesh and strain | 2.1 |
| Bulk modulus, quasi-harmonic over volume (GPa) | 17.1 | ±0.5 | the fit's range | 0.3 |
| Cp (J/(g K)) | 0.514 | ±0.004 | supercell, mesh and strain; the expansion's bar | 0.001 |
| Debye temperature of the hot limit, from the mean square frequency (K) | 2097 | not calculated | nothing | 1 |

The linear expansion of ordering F2-1 at 300 K, to first order and in 10⁻⁶/K, is:

| Run | Along a | Along b | Along c | Least principal value | Middle | Greatest |
| --- | --- | --- | --- | --- | --- | --- |
| Main | 26.3 | 47.4 | 34.7 | 12.4 | 40.0 | 49.3 |
| Repeated with other settings | 21.6 | 36.4 | 41.7 | 11.7 | 36.3 | 49.0 |

As a test, six supercells were drawn from the harmonic phonons' own distribution of displacements, with zero-point motion. This is the rms force that the harmonic constants miss in them, as a share of the whole, at the first of 100, 300 and 600 K where it passes 40%. The test's supercell is smaller than the phonons', and has harmonic constants of its own. A large share need not shift an element's mean frequency much.

| T (K) | All atoms of ordering F2-1 | H | N | O | K | Zn | Cs | Au |
| --- | --- | --- | --- | --- | --- | --- | --- | --- |
| 100 | 43% | 52% | 20% | 44% | 30% | 26% | 28% | 17% |

| T (K) | All atoms of ordering F2-2 | H | N | O | K | Zn | Cs | Au |
| --- | --- | --- | --- | --- | --- | --- | --- | --- |
| 100 | 39% | 46% | 23% | 40% | 32% | 28% | 26% | 18% |
| 300 | 49% | 53% | 28% | 54% | 59% | 35% | 40% | 22% |

Each error bar is the weighted mean of the orderings' own. No bar covers anharmonicity beyond the quasi-harmonic level or the functional's error. In ordering F2-1 43% of the rms force at 100 K isn't harmonic, so its values at that temperature and above are rough. In ordering F2-2 49% of the rms force at 300 K isn't harmonic, so its values at that temperature and above are rough. For H in ordering F2-2 46% of the rms force isn't harmonic at 100 K, so that element's motion is rough from there. No separate long-range electric term is added to the phonons, so the splitting of longitudinal from transverse optical modes is missing at Γ and rough near it. Values above room temperature assume that the phase survives.

## Inelastic neutron scattering of polymorph F2

The phonons here are calculated in the learned interatomic potential that was used for the structure search.

A neutron that creates a phonon loses that phonon's energy, so the scattering at each momentum transfer Q maps the spectrum. For one mode of angular frequency ω and eigenvector e, the strength is |Σ b·exp(−Q·U·Q/2)·(Q·e)/√m|²·(n + 1)·ħ/(2ω). Σ runs over the primitive cell's N atoms, b is the natural element's coherent scattering length in pymatgen's table, U the atom's mean square displacement, m its mass and n the mode's occupation. The dynamical matrix is taken at Q with the atoms' positions in its phases, so e already holds the phase factor through which the atoms interfere. S(Q, E) is the sum of the strengths in an energy bin, averaged over the directions of Q, and divided by N and by the bin's width. Modes under 0.1 THz are left out.

Polymorph F2 is an ensemble of orderings. This covers ordering F2-1 (P1, 60 atoms) and ordering F2-2 (P1, 60 atoms), which stand for 80% and 20% of its weight at 300 K, each for itself and for any uncalculated orderings that are assigned to it.

### Ordering F2-1

The phonons are the learned potential's, from a supercell of 3180 atoms. In each of 40 shells of Q, 0.25 1/Å thick, 100 vectors were drawn at random. The table gives S(Q, E) in thousandths of fm² per meV and atom, averaged over ranges of Q in 1/Å. Empty rows are skipped. Below the optical modes the scattering comes from few of the vectors, and is the least sure. Warming fills the low modes, but its thermal factor also weakens every one-phonon line, so the warm spectrum can lie under the cold one at high energies.

| Energy (meV) | 20 K, Q 0 to 2 | 20 K, Q 2 to 4 | 20 K, Q 4 to 6 | 20 K, Q 6 to 8 | 20 K, Q 8 to 10 | 300 K, Q 2 to 10 |
| --- | --- | --- | --- | --- | --- | --- |
| 0.0 to 2.6 | 5.9 | 30.5 | 83.6 | 151.3 | 170.8 | 391.4 |
| 2.6 to 5.2 | 12.0 | 69.2 | 199.7 | 350.7 | 421.1 | 536.1 |
| 5.2 to 7.8 | 10.8 | 58.1 | 161.2 | 289.1 | 356.5 | 302.1 |
| 7.8 to 10.4 | 12.0 | 57.9 | 150.5 | 275.2 | 323.7 | 199.6 |
| 10.4 to 13.0 | 8.9 | 49.7 | 124.8 | 222.8 | 262.8 | 143.2 |
| 13.0 to 15.5 | 9.1 | 47.0 | 120.5 | 218.8 | 259.0 | 117.8 |
| 15.5 to 18.1 | 7.2 | 38.5 | 93.0 | 161.5 | 197.6 | 80.3 |
| 18.1 to 20.7 | 5.7 | 31.5 | 79.0 | 131.4 | 162.0 | 58.5 |
| 20.7 to 23.3 | 2.7 | 16.4 | 39.9 | 64.2 | 81.6 | 29.7 |
| 23.3 to 25.9 | 1.9 | 16.3 | 39.6 | 54.3 | 67.7 | 26.5 |
| 25.9 to 28.5 | 0.2 | 2.3 | 5.5 | 8.5 | 11.8 | 4.6 |
| 28.5 to 31.1 | 0.9 | 9.8 | 26.5 | 35.3 | 49.4 | 17.6 |
| 31.1 to 33.7 | 2.1 | 15.0 | 30.6 | 37.1 | 46.2 | 17.9 |
| 33.7 to 36.3 | 0.4 | 5.7 | 15.8 | 20.7 | 25.6 | 10.6 |
| 36.3 to 38.9 | 0.4 | 4.6 | 11.8 | 16.4 | 21.1 | 7.9 |
| 38.9 to 41.4 | 0.8 | 6.6 | 18.7 | 26.7 | 37.0 | 11.9 |
| 41.4 to 44.0 | 0.7 | 6.0 | 17.5 | 23.7 | 30.3 | 9.4 |
| 44.0 to 46.6 | 0.2 | 3.5 | 8.5 | 10.4 | 14.3 | 5.0 |
| 46.6 to 49.2 | 0.6 | 6.4 | 15.1 | 16.9 | 27.5 | 8.8 |
| 49.2 to 51.8 | 0.8 | 8.3 | 18.8 | 21.3 | 32.3 | 10.7 |
| 51.8 to 54.4 | 0.4 | 3.8 | 9.5 | 9.7 | 15.8 | 4.9 |
| 54.4 to 57.0 | 0.5 | 2.9 | 4.5 | 4.0 | 4.9 | 1.5 |
| 57.0 to 59.6 | 0.4 | 3.1 | 7.0 | 9.1 | 11.2 | 3.7 |
| 59.6 to 62.2 | 0.5 | 4.0 | 10.1 | 12.2 | 18.1 | 5.6 |
| 62.2 to 64.8 | 0.1 | 1.4 | 4.4 | 6.0 | 8.3 | 2.7 |
| 64.8 to 67.3 | 0.4 | 4.3 | 12.6 | 18.8 | 23.7 | 7.1 |
| 67.3 to 69.9 | 0.2 | 2.3 | 7.5 | 11.3 | 15.0 | 4.1 |
| 69.9 to 72.5 | 0.2 | 2.4 | 7.3 | 11.3 | 14.0 | 3.8 |
| 75.1 to 77.7 | 0.7 | 5.4 | 8.6 | 10.3 | 9.8 | 3.9 |
| 77.7 to 80.3 | 1.0 | 6.2 | 12.7 | 15.4 | 15.6 | 5.6 |
| 82.9 to 85.5 | 0.2 | 0.9 | 1.6 | 2.0 | 1.5 | 0.7 |
| 85.5 to 88.1 | 0.7 | 4.1 | 7.4 | 8.7 | 7.3 | 3.0 |
| 88.1 to 90.7 | 1.4 | 9.4 | 30.1 | 40.0 | 44.4 | 10.3 |
| 90.7 to 93.2 | 0.1 | 0.6 | 3.0 | 4.3 | 5.2 | 0.9 |
| 93.2 to 95.8 | 0.2 | 1.1 | 5.5 | 8.9 | 10.6 | 2.2 |
| 95.8 to 98.4 | 0.1 | 0.6 | 3.0 | 4.3 | 5.1 | 1.2 |
| 98.4 to 101.0 | 1.9 | 12.2 | 28.4 | 39.5 | 44.5 | 12.6 |
| 101.0 to 103.6 | 0.9 | 7.0 | 17.5 | 26.6 | 35.0 | 8.4 |
| 103.6 to 106.2 | 0.4 | 3.5 | 9.4 | 13.4 | 16.5 | 4.2 |
| 106.2 to 108.8 | 0.6 | 3.3 | 6.8 | 9.5 | 9.9 | 3.4 |
| 108.8 to 111.4 | 1.2 | 8.6 | 15.6 | 18.2 | 18.8 | 7.1 |
| 111.4 to 114.0 | 0.5 | 4.2 | 6.8 | 8.0 | 7.8 | 3.1 |
| 114.0 to 116.6 | 1.4 | 8.1 | 15.2 | 18.5 | 16.7 | 6.8 |
| 116.6 to 119.1 | 1.4 | 8.2 | 13.5 | 16.7 | 16.2 | 6.4 |
| 119.1 to 121.7 | 1.0 | 3.7 | 7.1 | 8.4 | 8.2 | 3.3 |
| 121.7 to 124.3 | 0.9 | 3.6 | 7.1 | 8.6 | 8.4 | 3.2 |
| 124.3 to 126.9 | 1.4 | 6.6 | 13.4 | 16.9 | 16.0 | 6.1 |
| 126.9 to 129.5 | 1.7 | 7.1 | 15.3 | 20.6 | 19.5 | 6.9 |
| 129.5 to 132.1 | 0.3 | 1.4 | 3.4 | 5.0 | 6.0 | 1.6 |
| 132.1 to 134.7 | 0.7 | 2.1 | 7.3 | 10.9 | 14.3 | 2.6 |
| 145.0 to 147.6 | 0.6 | 2.7 | 6.1 | 8.0 | 8.1 | 3.2 |
| 147.6 to 150.2 | 0.4 | 1.8 | 3.8 | 5.6 | 5.6 | 1.9 |
| 150.2 to 152.8 | 0.2 | 1.5 | 2.8 | 3.6 | 3.7 | 1.4 |
| 163.2 to 165.8 | 0.1 | 1.4 | 2.6 | 4.2 | 7.9 | 1.1 |
| 165.8 to 168.4 | 0.2 | 2.1 | 3.4 | 6.3 | 10.9 | 2.2 |
| 168.4 to 170.9 | 0.3 | 3.6 | 5.7 | 10.9 | 18.0 | 3.3 |
| 170.9 to 173.5 | 0.2 | 2.7 | 4.2 | 7.0 | 12.7 | 2.1 |
| 176.1 to 178.7 | 0.1 | 1.8 | 2.8 | 5.1 | 8.7 | 1.4 |
| 178.7 to 181.3 | 0.1 | 1.4 | 2.1 | 3.7 | 7.3 | 1.2 |
| 183.9 to 186.5 | 0.1 | 1.6 | 2.5 | 4.1 | 8.5 | 1.4 |
| 186.5 to 189.1 | 0.1 | 1.5 | 2.1 | 3.8 | 7.9 | 1.3 |
| 189.1 to 191.7 | 0.1 | 1.9 | 2.7 | 4.7 | 8.1 | 1.7 |
| 191.7 to 194.3 | 0.1 | 1.6 | 2.2 | 3.9 | 7.8 | 1.1 |
| 194.3 to 196.9 | 0.0 | 0.0 | 0.1 | 0.1 | 0.1 | 0.0 |
| 424.8 to 427.4 | 0.2 | 1.0 | 2.3 | 3.9 | 4.3 | 1.2 |
| 427.4 to 430.0 | 0.2 | 1.0 | 2.2 | 3.6 | 3.9 | 1.2 |
| 440.3 to 442.9 | 0.0 | 0.3 | 0.6 | 0.9 | 1.0 | 0.3 |
| 442.9 to 445.5 | 0.3 | 1.8 | 3.6 | 6.3 | 6.6 | 2.3 |
| 445.5 to 448.1 | 0.2 | 0.9 | 2.1 | 3.6 | 3.8 | 1.0 |
| 453.3 to 455.9 | 0.2 | 0.9 | 2.0 | 3.7 | 3.7 | 1.3 |
| 461.0 to 463.6 | 0.6 | 2.8 | 6.0 | 9.3 | 10.0 | 3.0 |
| 463.6 to 466.2 | 0.2 | 0.9 | 1.9 | 3.1 | 2.8 | 0.9 |
| 471.4 to 474.0 | 0.2 | 0.8 | 1.7 | 2.2 | 2.5 | 0.6 |
| 474.0 to 476.6 | 0.2 | 0.8 | 1.6 | 2.7 | 2.2 | 0.5 |

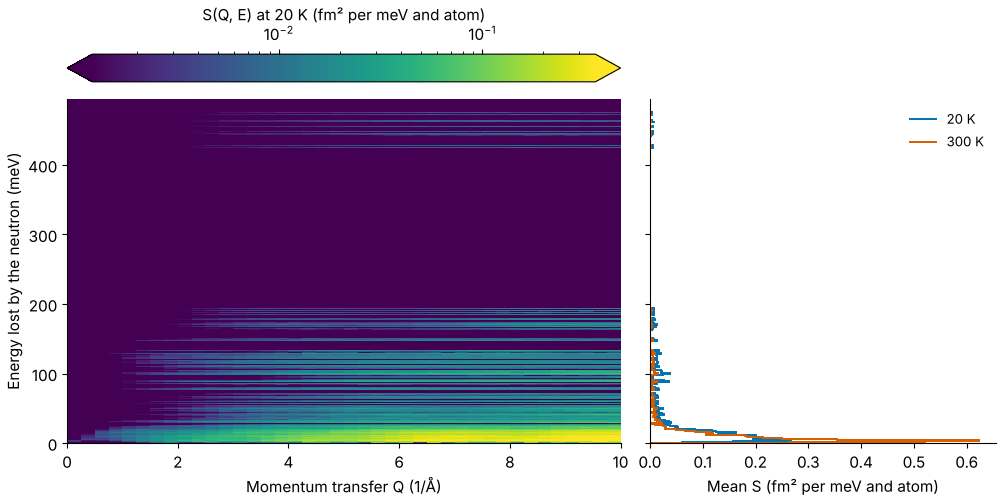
The coherent one-phonon scattering by a powder of ordering F2-1 at 20 K (left, on a logarithmic scale), and its mean over Q from 2 to 10 1/Å at two temperatures (right). The speckle comes from sampling 100 vectors in each shell of Q.

These are the peaks of the mean spectrum at 20 K. A peak is a bin, 1.30 meV wide, that stands over three combined standard errors above the dip between it and any higher one. The search starts after the first bin that lies wholly above 0.1 THz, and at most the ten highest are listed.

| Energy (meV) | THz | S (fm² per meV and atom) | Standard error of S over ten batches of directions |
| --- | --- | --- | --- |
| 3.2 | 0.78 | 0.2670 | ±0.0046 |
| 14.9 | 3.60 | 0.1636 | ±0.0012 |
| 22.7 | 5.48 | 0.0528 | ±0.0005 |
| 29.1 | 7.05 | 0.0393 | ±0.0005 |
| 31.7 | 7.67 | 0.0355 | ±0.0006 |
| 40.8 | 9.86 | 0.0268 | ±0.0004 |
| 43.4 | 10.49 | 0.0247 | ±0.0005 |
| 49.9 | 12.06 | 0.0253 | ±0.0003 |
| 88.7 | 21.45 | 0.0358 | ±0.0005 |
| 100.4 | 24.27 | 0.0384 | ±0.0004 |

### Ordering F2-2

The phonons are the learned potential's, from a supercell of 3180 atoms. In each of 40 shells of Q, 0.25 1/Å thick, 100 vectors were drawn at random. The table gives S(Q, E) in thousandths of fm² per meV and atom, averaged over ranges of Q in 1/Å. Empty rows are skipped. Below the optical modes the scattering comes from few of the vectors, and is the least sure. Warming fills the low modes, but its thermal factor also weakens every one-phonon line, so the warm spectrum can lie under the cold one at high energies.

| Energy (meV) | 20 K, Q 0 to 2 | 20 K, Q 2 to 4 | 20 K, Q 4 to 6 | 20 K, Q 6 to 8 | 20 K, Q 8 to 10 | 300 K, Q 2 to 10 |
| --- | --- | --- | --- | --- | --- | --- |
| 0.0 to 2.6 | 5.0 | 28.3 | 65.4 | 166.9 | 173.9 | 379.5 |
| 2.6 to 5.2 | 11.6 | 64.9 | 193.0 | 372.4 | 414.5 | 539.5 |
| 5.2 to 7.8 | 9.6 | 54.6 | 154.8 | 281.7 | 348.8 | 305.2 |
| 7.8 to 10.4 | 9.0 | 47.0 | 125.3 | 232.3 | 271.4 | 180.8 |
| 10.4 to 13.0 | 8.6 | 44.4 | 118.2 | 216.4 | 259.9 | 140.6 |
| 13.0 to 15.5 | 10.0 | 49.4 | 129.9 | 237.4 | 273.5 | 127.1 |
| 15.5 to 18.1 | 8.2 | 39.9 | 101.5 | 179.7 | 219.6 | 89.3 |
| 18.1 to 20.7 | 4.0 | 22.2 | 56.3 | 99.7 | 125.3 | 45.9 |
| 20.7 to 23.3 | 3.6 | 24.1 | 61.1 | 99.2 | 127.0 | 45.0 |
| 23.3 to 25.9 | 1.2 | 11.9 | 29.8 | 42.2 | 52.9 | 22.4 |
| 25.9 to 28.5 | 1.0 | 8.0 | 22.0 | 33.8 | 42.3 | 15.2 |
| 28.5 to 31.1 | 0.8 | 8.5 | 24.2 | 36.5 | 44.6 | 16.1 |
| 31.1 to 33.7 | 0.6 | 5.8 | 17.0 | 24.2 | 32.2 | 12.3 |
| 33.7 to 36.3 | 0.5 | 5.6 | 15.1 | 21.4 | 28.5 | 10.6 |
| 36.3 to 38.9 | 0.6 | 4.6 | 12.7 | 19.8 | 26.6 | 8.7 |
| 38.9 to 41.4 | 0.5 | 5.0 | 14.0 | 18.5 | 25.4 | 8.9 |
| 41.4 to 44.0 | 0.9 | 7.2 | 18.8 | 26.8 | 34.0 | 10.9 |
| 44.0 to 46.6 | 1.0 | 8.4 | 17.0 | 17.8 | 20.7 | 8.6 |
| 46.6 to 49.2 | 0.6 | 8.2 | 19.8 | 21.5 | 30.8 | 11.6 |
| 49.2 to 51.8 | 0.7 | 7.2 | 16.3 | 19.1 | 28.7 | 9.7 |
| 51.8 to 54.4 | 0.6 | 5.2 | 10.9 | 11.5 | 17.1 | 5.5 |
| 54.4 to 57.0 | 0.3 | 1.7 | 2.5 | 3.1 | 2.5 | 1.2 |
| 57.0 to 59.6 | 0.9 | 5.6 | 11.9 | 13.8 | 15.3 | 5.9 |
| 59.6 to 62.2 | 0.4 | 4.1 | 10.1 | 12.4 | 17.4 | 6.1 |
| 62.2 to 64.8 | 0.1 | 1.5 | 4.3 | 6.0 | 8.7 | 2.7 |
| 64.8 to 67.3 | 0.4 | 4.2 | 12.7 | 18.9 | 24.7 | 7.2 |
| 67.3 to 69.9 | 0.1 | 1.2 | 3.6 | 5.6 | 7.6 | 2.2 |
| 69.9 to 72.5 | 0.2 | 2.7 | 7.9 | 10.6 | 15.1 | 4.1 |
| 72.5 to 75.1 | 0.1 | 1.2 | 3.7 | 5.1 | 6.9 | 1.9 |
| 75.1 to 77.7 | 0.9 | 6.0 | 11.8 | 15.5 | 16.4 | 5.3 |
| 80.3 to 82.9 | 1.0 | 5.5 | 9.3 | 10.3 | 8.9 | 4.0 |
| 82.9 to 85.5 | 0.2 | 1.4 | 2.1 | 3.4 | 2.7 | 1.1 |
| 85.5 to 88.1 | 0.6 | 3.6 | 6.6 | 7.1 | 6.4 | 2.7 |
| 88.1 to 90.7 | 1.4 | 8.6 | 28.2 | 37.1 | 40.5 | 10.0 |
| 90.7 to 93.2 | 0.5 | 2.0 | 9.3 | 13.5 | 15.6 | 3.2 |
| 93.2 to 95.8 | 0.9 | 4.4 | 10.9 | 14.3 | 13.6 | 4.7 |
| 95.8 to 98.4 | 1.0 | 5.2 | 11.8 | 16.1 | 16.8 | 5.4 |
| 98.4 to 101.0 | 0.4 | 3.4 | 9.8 | 15.2 | 19.9 | 3.9 |
| 101.0 to 103.6 | 0.8 | 6.2 | 16.1 | 22.9 | 31.2 | 7.3 |
| 103.6 to 106.2 | 0.4 | 4.4 | 11.8 | 18.0 | 23.4 | 5.7 |
| 106.2 to 108.8 | 0.2 | 2.6 | 5.7 | 8.5 | 11.9 | 2.9 |
| 108.8 to 111.4 | 1.4 | 8.2 | 16.4 | 20.7 | 18.8 | 8.3 |
| 111.4 to 114.0 | 0.7 | 4.3 | 7.8 | 9.3 | 9.2 | 4.1 |
| 114.0 to 116.6 | 1.3 | 8.6 | 15.3 | 18.7 | 18.1 | 7.5 |
| 116.6 to 119.1 | 1.5 | 7.4 | 13.8 | 17.2 | 15.2 | 6.2 |
| 119.1 to 121.7 | 0.9 | 4.0 | 7.3 | 9.1 | 8.8 | 3.8 |
| 121.7 to 124.3 | 0.0 | 0.0 | 0.0 | 0.0 | 0.0 | 0.0 |
| 124.3 to 126.9 | 1.6 | 7.6 | 14.4 | 17.4 | 17.6 | 6.8 |
| 126.9 to 129.5 | 1.7 | 8.3 | 16.1 | 20.0 | 20.6 | 7.1 |
| 129.5 to 132.1 | 0.9 | 3.2 | 6.7 | 7.9 | 8.0 | 2.9 |
| 132.1 to 134.7 | 0.9 | 2.7 | 9.3 | 13.5 | 18.1 | 3.5 |
| 145.0 to 147.6 | 1.4 | 6.9 | 13.3 | 16.8 | 18.0 | 6.4 |
| 163.2 to 165.8 | 0.1 | 1.4 | 2.3 | 3.9 | 7.0 | 1.1 |
| 165.8 to 168.4 | 0.2 | 2.1 | 3.3 | 5.9 | 10.8 | 2.1 |
| 168.4 to 170.9 | 0.3 | 3.2 | 4.9 | 8.7 | 14.3 | 2.8 |
| 170.9 to 173.5 | 0.2 | 2.6 | 3.7 | 7.5 | 12.4 | 2.2 |
| 173.5 to 176.1 | 0.1 | 1.0 | 1.6 | 2.6 | 4.7 | 0.8 |
| 176.1 to 178.7 | 0.1 | 2.1 | 3.1 | 4.9 | 9.2 | 1.5 |
| 178.7 to 181.3 | 0.1 | 1.5 | 2.2 | 3.6 | 7.3 | 1.4 |
| 181.3 to 183.9 | 0.1 | 1.5 | 2.3 | 3.8 | 7.7 | 1.2 |
| 183.9 to 186.5 | 0.0 | 0.2 | 0.2 | 0.4 | 0.9 | 0.1 |
| 186.5 to 189.1 | 0.1 | 1.6 | 2.4 | 4.5 | 7.9 | 1.4 |
| 189.1 to 191.7 | 0.1 | 1.5 | 2.4 | 4.1 | 8.2 | 1.5 |
| 191.7 to 194.3 | 0.1 | 1.6 | 2.4 | 3.8 | 7.9 | 1.4 |
| 194.3 to 196.9 | 0.0 | 0.0 | 0.0 | 0.0 | 0.0 | 0.0 |
| 427.4 to 430.0 | 0.2 | 1.0 | 2.2 | 3.9 | 4.2 | 1.2 |
| 432.6 to 435.1 | 0.2 | 0.9 | 2.1 | 3.6 | 3.5 | 1.0 |
| 440.3 to 442.9 | 0.1 | 0.8 | 1.8 | 2.8 | 2.8 | 1.1 |
| 442.9 to 445.5 | 0.0 | 0.2 | 0.4 | 0.8 | 0.9 | 0.3 |
| 448.1 to 450.7 | 0.2 | 1.0 | 2.2 | 3.5 | 4.2 | 1.5 |
| 450.7 to 453.3 | 0.2 | 0.9 | 2.0 | 3.6 | 3.7 | 1.1 |
| 458.5 to 461.0 | 0.2 | 0.9 | 1.9 | 3.2 | 3.3 | 0.9 |
| 461.0 to 463.6 | 0.5 | 2.7 | 6.0 | 9.9 | 10.0 | 3.2 |
| 463.6 to 466.2 | 0.2 | 0.9 | 1.9 | 3.1 | 2.8 | 0.9 |
| 466.2 to 468.8 | 0.0 | 0.0 | 0.1 | 0.1 | 0.1 | 0.0 |
| 468.8 to 471.4 | 0.3 | 1.7 | 3.6 | 5.9 | 5.6 | 1.8 |

These are the peaks of the mean spectrum at 20 K. A peak is a bin, 1.30 meV wide, that stands over three combined standard errors above the dip between it and any higher one. The search starts after the first bin that lies wholly above 0.1 THz, and at most the ten highest are listed.

| Energy (meV) | THz | S (fm² per meV and atom) | Standard error of S over ten batches of directions |
| --- | --- | --- | --- |
| 3.2 | 0.78 | 0.2721 | ±0.0045 |
| 13.6 | 3.29 | 0.1975 | ±0.0014 |
| 21.4 | 5.17 | 0.0887 | ±0.0010 |
| 26.5 | 6.42 | 0.0360 | ±0.0006 |
| 29.1 | 7.05 | 0.0357 | ±0.0004 |
| 33.0 | 7.99 | 0.0346 | ±0.0003 |
| 42.1 | 10.18 | 0.0296 | ±0.0003 |
| 88.7 | 21.45 | 0.0404 | ±0.0003 |
| 104.3 | 25.21 | 0.0289 | ±0.0005 |
| 125.0 | 30.22 | 0.0280 | ±0.0005 |

### Limits

As a test, six supercells were drawn from the harmonic phonons' own distribution of displacements, with zero-point motion. This is the rms force that the harmonic constants miss in them, as a share of the whole, at the first of 100, 300 and 600 K where it passes 40%. The test's supercell is smaller than the phonons', and has harmonic constants of its own. A large share need not shift an element's mean frequency much.

| T (K) | All atoms of ordering F2-1 | H | N | O | K | Zn | Cs | Au |
| --- | --- | --- | --- | --- | --- | --- | --- | --- |
| 100 | 43% | 52% | 20% | 44% | 30% | 26% | 28% | 17% |

| T (K) | All atoms of ordering F2-2 | H | N | O | K | Zn | Cs | Au |
| --- | --- | --- | --- | --- | --- | --- | --- | --- |
| 100 | 39% | 46% | 23% | 40% | 32% | 28% | 26% | 18% |
| 300 | 49% | 53% | 28% | 54% | 59% | 35% | 40% | 22% |

The bars cover the sampling alone. Incoherent scattering, absorption, scattering by several phonons and the modes' widths are left out, as is which Q and E an instrument can reach. In ordering F2-1 43% of the rms force at 100 K isn't harmonic, so its values at that temperature and above are rough. In ordering F2-2 49% of the rms force at 300 K isn't harmonic, so its values at that temperature and above are rough. For H in ordering F2-2 46% of the rms force isn't harmonic at 100 K, so that element's motion is rough from there. No separate long-range electric term is added to the phonons, so the splitting of longitudinal from transverse optical modes is missing at Γ and rough near it. Ordinary hydrogen scatters mostly incoherently, so a measured spectrum would follow its own motion instead.

## Powder patterns and thermal motion of polymorph F2

DFT here is VASP in r²SCAN+rVV10.

The phonons here are calculated in the learned interatomic potential that was used for the structure search.

A powder pattern is how a laboratory would recognise the phase. The lines' places follow from the cell by Bragg's law, λ = 2d sin θ, and their strengths from the structure factor F = Σ f·exp(−2π² g·U·g)·exp(2πi g·r), summed over the atoms. Here g is the reciprocal vector of length 1/d, r an atom's place, U its tensor of mean square displacements, and f its scattering strength. For X-rays f starts at the atomic number and falls with sin θ/λ, and for neutrons it's a fixed length, which doesn't grow with the atomic number. Both come from standard tables for neutral, natural atoms. The wavelength is set to λ = 1.5406 Å (copper Kα₁) throughout.

Polymorph F2 is an ensemble of orderings. Patterns were simulated for ordering F2-1 (P1, 60 atoms) and ordering F2-2 (P1, 60 atoms), which stand for 80% and 20% of its weight at 300 K, each for itself and for any uncalculated orderings that are assigned to it. The drawn pattern is their sum with those weights. Each is a periodic ordering, so disorder within a crystal isn't included.

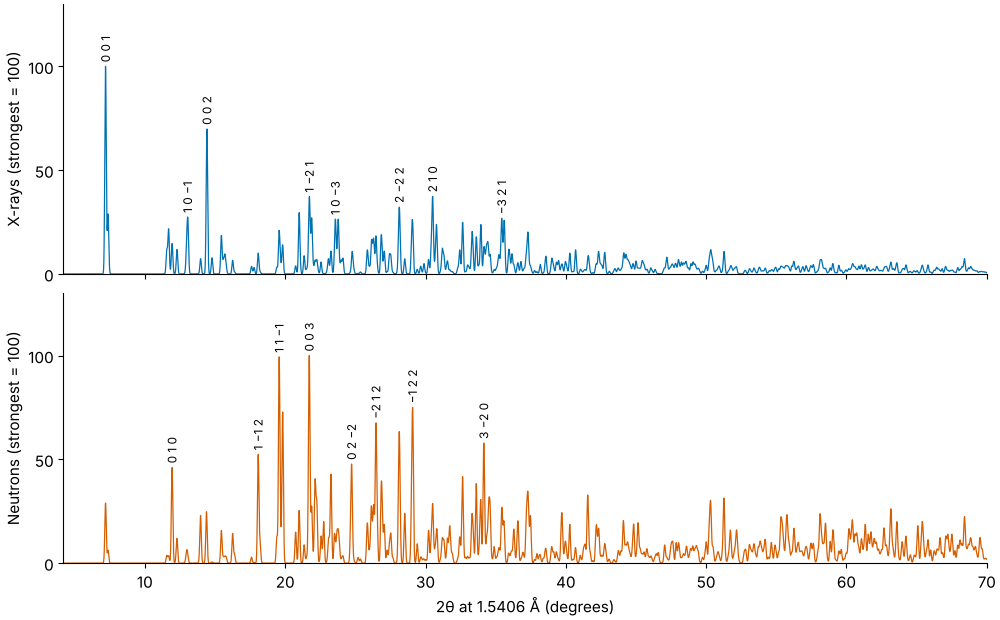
The calculated powder pattern of ordering F2-1 and ordering F2-2, added by their weights as separate crystallites, for X-rays (top) and neutrons (bottom). Lines are given a full width of 0.12°, and some strong peaks are labelled, in the conventional cell of ordering F2-1, by the reflection that adds the most at their top.

### Ordering F2-1

DFT's static cell, in P1, has a = 8.166, b = 8.167 and c = 12.541 Å, with α = 103.5°, β = 90.6° and γ = 112.4°. The thermal strain comes from the learned potential's phonons in twelve strained cells. To first order it is the elastic compliance times Σ E·γ/V, where E is a mode's energy with its zero-point part, γ its Grüneisen tensor and V the volume. At 300 K that gives 0.89%, 1.48% and 1.14% along a, b and c. The cell then has a = 8.238, b = 8.288 and c = 12.684 Å, with α = 103.3°, β = 90.4° and γ = 112.6°, which is 3.4% larger in volume. The fractional coordinates are left as DFT's.

#### Thermal motion

An atom of mass m has U = Σ E·e·e*/(m·ω²), averaged over the mesh's wave vectors and summed over the branches, where E is a mode's energy with its zero-point part and e the atom's part of its eigenvector. These come from the learned potential's harmonic phonons, on a mesh of 8×8×4. A finite mesh misses a little of the longest waves' motion. At 300 K the distinct sites have the following, in Å², with B = 8π²U for the mean.

| Element and Wyckoff letter | x | y | z | Least U | Middle | Greatest | Mean U | B |
| --- | --- | --- | --- | --- | --- | --- | --- | --- |
| H a | 0.0506 | 0.9273 | 0.1578 | 0.0249 | 0.0403 | 0.0590 | 0.0414 | 3.27 |
| H a | 0.7424 | 0.8356 | 0.8144 | 0.0286 | 0.0385 | 0.0433 | 0.0368 | 2.91 |
| H a | 0.3577 | 0.9575 | 0.8518 | 0.0279 | 0.0382 | 0.0639 | 0.0433 | 3.42 |
| H a | 0.7302 | 0.1339 | 0.1665 | 0.0248 | 0.0443 | 0.2529 | 0.1073 | 8.47 |
| H a | 0.2879 | 0.2473 | 0.0572 | 0.0265 | 0.0303 | 0.0409 | 0.0325 | 2.57 |
| H a | 0.0591 | 0.2756 | 0.7909 | 0.0265 | 0.0455 | 0.0599 | 0.0439 | 3.47 |
| H a | 0.2589 | 0.8244 | 0.2127 | 0.0267 | 0.0332 | 0.0479 | 0.0359 | 2.84 |
| H a | 0.0607 | 0.3899 | 0.1394 | 0.0277 | 0.0456 | 0.1636 | 0.0789 | 6.23 |
| H a | 0.5803 | 0.3116 | 0.1301 | 0.0201 | 0.0339 | 0.0415 | 0.0319 | 2.51 |
| H a | 0.5018 | 0.6823 | 0.9428 | 0.0213 | 0.0352 | 0.0640 | 0.0402 | 3.17 |
| H a | 0.8019 | 0.6925 | 0.9361 | 0.0195 | 0.0374 | 0.0402 | 0.0324 | 2.56 |
| H a | 0.6019 | 0.1256 | 0.7813 | 0.0219 | 0.0332 | 0.0405 | 0.0319 | 2.52 |
| N a | 0.0633 | 0.3614 | 0.4334 | 0.0206 | 0.0280 | 0.0486 | 0.0324 | 2.56 |
| N a | 0.8846 | 0.5535 | 0.6352 | 0.0202 | 0.0227 | 0.0293 | 0.0241 | 1.90 |
| N a | 0.7516 | 0.7045 | 0.2872 | 0.0170 | 0.0191 | 0.0326 | 0.0229 | 1.81 |
| N a | 0.3254 | 0.2200 | 0.2623 | 0.0181 | 0.0279 | 0.0361 | 0.0274 | 2.16 |
| N a | 0.6869 | 0.9277 | 0.6530 | 0.0183 | 0.0315 | 0.0444 | 0.0314 | 2.48 |
| N a | 0.3776 | 0.2657 | 0.7156 | 0.0153 | 0.0195 | 0.0360 | 0.0236 | 1.86 |
| O a | 0.7634 | 0.8787 | 0.8948 | 0.0178 | 0.0187 | 0.0310 | 0.0225 | 1.77 |
| O a | 0.0745 | 0.8172 | 0.1366 | 0.0156 | 0.0218 | 0.0268 | 0.0214 | 1.69 |
| O a | 0.7020 | 0.0235 | 0.1084 | 0.0167 | 0.0233 | 0.0557 | 0.0319 | 2.52 |
| O a | 0.3984 | 0.8921 | 0.8942 | 0.0154 | 0.0265 | 0.0275 | 0.0231 | 1.83 |
| O a | 0.0902 | 0.4052 | 0.8232 | 0.0148 | 0.0219 | 0.0244 | 0.0204 | 1.61 |
| O a | 0.2771 | 0.2470 | 0.9786 | 0.0150 | 0.0197 | 0.0260 | 0.0202 | 1.60 |
| O a | 0.2234 | 0.2177 | 0.1849 | 0.0235 | 0.0406 | 0.0555 | 0.0399 | 3.15 |
| O a | 0.7067 | 0.7915 | 0.3663 | 0.0167 | 0.0294 | 0.0894 | 0.0452 | 3.57 |
| O a | 0.3103 | 0.1150 | 0.7377 | 0.0230 | 0.0368 | 0.0471 | 0.0356 | 2.81 |
| O a | 0.8276 | 0.0583 | 0.6498 | 0.0256 | 0.0559 | 0.0959 | 0.0592 | 4.67 |
| O a | 0.2172 | 0.5045 | 0.4555 | 0.0206 | 0.0381 | 0.0587 | 0.0391 | 3.09 |
| O a | 0.0182 | 0.6725 | 0.6964 | 0.0274 | 0.0368 | 0.0521 | 0.0388 | 3.06 |
| O a | 0.6886 | 0.7810 | 0.6667 | 0.0251 | 0.0431 | 0.0651 | 0.0445 | 3.51 |
| O a | 0.3654 | 0.2827 | 0.6205 | 0.0169 | 0.0411 | 0.0476 | 0.0352 | 2.78 |
| O a | 0.0215 | 0.2826 | 0.5077 | 0.0205 | 0.0363 | 0.0850 | 0.0473 | 3.73 |
| O a | 0.8550 | 0.5480 | 0.5379 | 0.0177 | 0.0335 | 0.0589 | 0.0367 | 2.90 |
| O a | 0.8523 | 0.6246 | 0.2947 | 0.0191 | 0.0350 | 0.0483 | 0.0341 | 2.70 |
| O a | 0.2607 | 0.1539 | 0.3393 | 0.0202 | 0.0401 | 0.0540 | 0.0381 | 3.01 |
| O a | 0.6959 | 0.6935 | 0.1875 | 0.0180 | 0.0221 | 0.0361 | 0.0254 | 2.01 |
| O a | 0.7726 | 0.4299 | 0.6753 | 0.0170 | 0.0251 | 0.0434 | 0.0285 | 2.25 |
| O a | 0.5392 | 0.9434 | 0.6442 | 0.0271 | 0.0397 | 0.0493 | 0.0387 | 3.06 |
| O a | 0.4913 | 0.2881 | 0.2601 | 0.0234 | 0.0355 | 0.0858 | 0.0483 | 3.81 |
| O a | 0.9731 | 0.3176 | 0.3453 | 0.0301 | 0.0443 | 0.0552 | 0.0432 | 3.41 |
| O a | 0.4600 | 0.4109 | 0.7929 | 0.0168 | 0.0227 | 0.0371 | 0.0255 | 2.01 |
| O a | 0.6460 | 0.3253 | 0.0657 | 0.0144 | 0.0180 | 0.0196 | 0.0173 | 1.37 |
| O a | 0.4630 | 0.6162 | 0.9990 | 0.0152 | 0.0167 | 0.0189 | 0.0169 | 1.34 |
| O a | 0.0436 | 0.4482 | 0.0839 | 0.0165 | 0.0244 | 0.0538 | 0.0316 | 2.49 |
| O a | 0.3683 | 0.8223 | 0.2457 | 0.0185 | 0.0220 | 0.0313 | 0.0239 | 1.89 |
| O a | 0.6667 | 0.2093 | 0.8508 | 0.0136 | 0.0160 | 0.0191 | 0.0162 | 1.28 |
| O a | 0.7997 | 0.5762 | 0.9460 | 0.0137 | 0.0177 | 0.0195 | 0.0170 | 1.34 |
| K a | 0.3222 | 0.6074 | 0.6839 | 0.0255 | 0.0303 | 0.0402 | 0.0320 | 2.53 |
| Zn a | 0.8631 | 0.4273 | 0.8218 | 0.0124 | 0.0168 | 0.0254 | 0.0182 | 1.44 |
| Zn a | 0.6547 | 0.0726 | 0.9673 | 0.0126 | 0.0198 | 0.0229 | 0.0184 | 1.45 |
| Zn a | 0.5376 | 0.3795 | 0.9417 | 0.0118 | 0.0170 | 0.0198 | 0.0162 | 1.28 |
| Zn a | 0.2036 | 0.4628 | 0.9733 | 0.0122 | 0.0251 | 0.0309 | 0.0227 | 1.79 |
| Zn a | 0.8711 | 0.5636 | 0.1010 | 0.0136 | 0.0159 | 0.0238 | 0.0177 | 1.40 |
| Zn a | 0.5332 | 0.8085 | 0.1400 | 0.0163 | 0.0181 | 0.0254 | 0.0199 | 1.57 |
| Cs a | 0.0732 | 0.9196 | 0.5087 | 0.0217 | 0.0308 | 0.0359 | 0.0295 | 2.33 |
| Cs a | 0.6054 | 0.1442 | 0.4499 | 0.0223 | 0.0279 | 0.0368 | 0.0290 | 2.29 |
| Au a | 0.2871 | 0.6512 | 0.3429 | 0.0180 | 0.0237 | 0.0260 | 0.0225 | 1.78 |
| Au a | 0.0231 | 0.0496 | 0.9297 | 0.0148 | 0.0164 | 0.0248 | 0.0187 | 1.48 |
| Au a | 0.2268 | 0.8507 | 0.0101 | 0.0132 | 0.0154 | 0.0238 | 0.0175 | 1.38 |

| T (K) | Mean U of H | Mean U of N | Mean U of O | Mean U of K | Mean U of Zn | Mean U of Cs | Mean U of Au |
| --- | --- | --- | --- | --- | --- | --- | --- |
| 0 | 0.0204 | 0.0041 | 0.0057 | 0.0046 | 0.0025 | 0.0026 | 0.0017 |
| 100 | 0.0265 | 0.0101 | 0.0123 | 0.0115 | 0.0068 | 0.0100 | 0.0067 |
| 200 | 0.0359 | 0.0184 | 0.0220 | 0.0216 | 0.0127 | 0.0196 | 0.0131 |
| 300 | 0.0464 | 0.0270 | 0.0322 | 0.0320 | 0.0189 | 0.0293 | 0.0196 |
| 400 | 0.0575 | 0.0356 | 0.0425 | 0.0424 | 0.0250 | 0.0389 | 0.0260 |
| 600 | 0.0808 | 0.0529 | 0.0632 | 0.0634 | 0.0374 | 0.0584 | 0.0390 |
| 900 | 0.1169 | 0.0790 | 0.0945 | 0.0950 | 0.0560 | 0.0875 | 0.0585 |

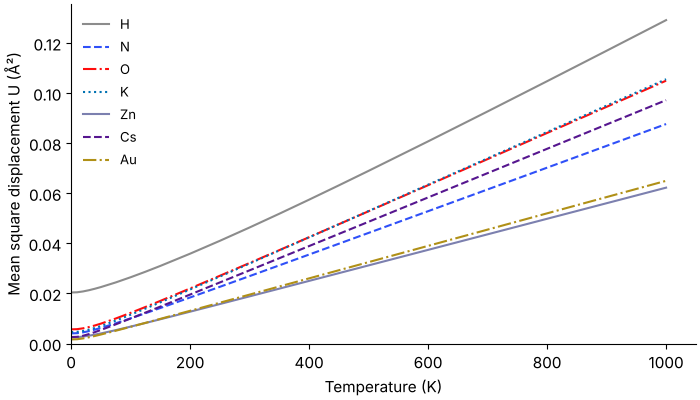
The harmonic mean square displacement along one direction in ordering F2-1, averaged over directions and over each element's atoms. What remains at 0 K is zero-point motion.

#### The strongest X-ray line, worked through

For 0 0 1, d = 12.2718 Å, so 2θ = 7.20° and sin θ/λ = 0.0407 per Å. Each element's sum is over its atoms in the calculated cell of 60, and holds their phases and thermal factors.

| Element | f (electrons) | Sum, real part | Imaginary part |
| --- | --- | --- | --- |
| H | 0.97 | 6.802 | 0.107 |
| N | 6.85 | −2.660 | −0.171 |
| O | 7.86 | 1.516 | −0.841 |
| K | 18.45 | −0.402 | −0.911 |
| Zn | 29.60 | 4.764 | −0.265 |
| Cs | 53.99 | −1.942 | 0.254 |
| Au | 78.27 | 1.346 | 0.469 |

Adding f times each sum gives |F| = 135.6 electrons. The line's strength is |F|² times the number of equivalent reflections, 2, times the Lorentz and polarisation factor (1 + cos²2θ)/(sin²θ·cos θ) = 504.6. Neutrons have the same form without the factor 1 + cos²2θ.

#### Lines

From 2θ = 3.1° to 70°, 557 distinct reflections reach 1% of the strongest for X-rays or for neutrons. These are the 150 strongest. Reflections that overlap are listed apart.

| h k l | d (Å) | 2θ (°) | Equivalents | X-ray F (electrons) | X-ray strength (strongest = 100) | Neutron F (fm) | Neutron strength (strongest = 100) |
| --- | --- | --- | --- | --- | --- | --- | --- |
| 0 0 1 | 12.2718 | 7.20 | 2 | 135.6 | 100.0 | 17.6 | 43.6 |
| 1 0 0 | 7.5608 | 11.69 | 2 | 102.2 | 21.3 | 9.8 | 5.2 |
| 0 1 0 | 7.4015 | 11.95 | 2 | 76.7 | 11.5 | 33.7 | 58.6 |
| 0 1 −1 | 7.1926 | 12.30 | 2 | 74.5 | 10.2 | 16.1 | 12.7 |
| 1 −1 0 | 6.8113 | 12.99 | 2 | 85.5 | 12.1 | 12.1 | 6.4 |
| 1 0 −1 | 6.7684 | 13.07 | 2 | 115.1 | 21.6 | 7.5 | 2.4 |
| 1 −1 1 | 6.3329 | 13.97 | 2 | 71.4 | 7.3 | 28.5 | 30.8 |
| 1 0 1 | 6.1502 | 14.39 | 2 | 47.1 | 3.0 | 28.9 | 29.8 |
| 0 0 2 | 6.1359 | 14.42 | 2 | 223.9 | 66.9 | 5.0 | 0.9 |
| 0 1 1 | 5.7298 | 15.45 | 2 | 126.0 | 18.4 | 27.5 | 23.6 |
| 0 1 −2 | 5.4485 | 16.26 | 2 | 79.0 | 6.5 | 27.6 | 21.4 |
| 1 −1 2 | 4.9032 | 18.08 | 2 | 108.9 | 10.0 | 58.6 | 78.4 |
| 1 0 2 | 4.5332 | 19.57 | 2 | 131.2 | 12.3 | 59.3 | 68.7 |
| 1 1 −1 | 4.5309 | 19.58 | 2 | 106.2 | 8.1 | 63.7 | 79.2 |
| 1 1 0 | 4.4748 | 19.82 | 2 | 130.4 | 11.8 | 72.4 | 100.0 |
| −1 1 2 | 4.2782 | 20.75 | 2 | 78.1 | 3.9 | 35.9 | 22.5 |
| 0 1 2 | 4.2279 | 21.00 | 2 | 213.7 | 28.2 | 47.2 | 37.9 |
| 0 0 3 | 4.0906 | 21.71 | 2 | 131.4 | 10.0 | 78.9 | 99.4 |
| 2 −1 0 | 4.0879 | 21.72 | 2 | 145.6 | 12.2 | 26.7 | 11.4 |
| 1 −2 1 | 4.0845 | 21.74 | 2 | 159.2 | 14.6 | 50.3 | 40.3 |
| 1 1 −2 | 4.0568 | 21.89 | 2 | 203.6 | 23.5 | 48.8 | 37.4 |
| 1 −2 0 | 4.0121 | 22.14 | 2 | 94.8 | 5.0 | 57.2 | 50.3 |
| 1 1 1 | 3.9390 | 22.55 | 2 | 95.3 | 4.8 | 24.7 | 9.0 |
| 2 −1 1 | 3.9066 | 22.74 | 2 | 18.6 | 0.2 | 45.4 | 30.1 |
| −2 1 1 | 3.8508 | 23.08 | 2 | 114.2 | 6.6 | 28.2 | 11.3 |
| 0 2 −1 | 3.8200 | 23.27 | 2 | 143.8 | 10.3 | 63.2 | 55.9 |
| 2 0 0 | 3.7804 | 23.51 | 2 | 93.3 | 4.3 | 37.2 | 18.9 |
| 1 0 −3 | 3.7704 | 23.58 | 2 | 216.3 | 22.7 | 17.1 | 4.0 |
| 1 −2 2 | 3.7520 | 23.69 | 2 | 74.8 | 2.7 | 34.2 | 15.8 |
| 1 −1 3 | 3.7388 | 23.78 | 2 | 226.2 | 24.4 | 35.7 | 17.1 |
| 2 0 −1 | 3.7267 | 23.86 | 2 | 84.3 | 3.4 | 28.4 | 10.8 |
| 0 2 −2 | 3.5963 | 24.74 | 2 | 44.5 | 0.9 | 66.8 | 55.5 |
| −1 2 1 | 3.5900 | 24.78 | 2 | 150.9 | 10.0 | 29.5 | 10.8 |
| 1 0 3 | 3.4469 | 25.83 | 2 | 109.3 | 4.8 | 35.4 | 14.3 |
| 2 −1 2 | 3.4403 | 25.88 | 2 | 129.6 | 6.7 | 39.6 | 17.9 |
| 1 1 −3 | 3.4081 | 26.13 | 2 | 79.0 | 2.4 | 33.4 | 12.4 |
| 2 −2 0 | 3.4057 | 26.14 | 2 | 48.5 | 0.9 | 48.3 | 26.0 |
| 2 −2 1 | 3.4033 | 26.16 | 2 | 177.2 | 12.2 | 10.7 | 1.3 |
| 2 0 −2 | 3.3842 | 26.31 | 2 | 175.9 | 11.9 | 55.9 | 34.5 |
| −2 1 2 | 3.3650 | 26.47 | 2 | 215.0 | 17.6 | 93.8 | 96.1 |
| 0 2 1 | 3.3189 | 26.84 | 2 | 207.0 | 15.8 | 63.6 | 43.0 |
| −1 1 3 | 3.3132 | 26.89 | 2 | 91.0 | 3.0 | 35.9 | 13.7 |
| 1 1 2 | 3.2926 | 27.06 | 2 | 172.7 | 10.8 | 51.0 | 27.2 |
| 0 1 3 | 3.2494 | 27.43 | 2 | 154.0 | 8.4 | 34.0 | 11.8 |
| 1 −2 3 | 3.2374 | 27.53 | 2 | 150.4 | 7.9 | 44.5 | 20.0 |
| −2 2 1 | 3.1721 | 28.11 | 2 | 134.3 | 6.0 | 56.2 | 30.7 |
| 2 −2 2 | 3.1664 | 28.16 | 2 | 216.6 | 15.6 | 74.6 | 54.0 |
| 0 1 −4 | 3.1274 | 28.52 | 2 | 149.9 | 7.3 | 61.8 | 36.1 |
| 2 0 2 | 3.0751 | 29.01 | 2 | 198.1 | 12.3 | 63.7 | 37.2 |
| −1 2 2 | 3.0666 | 29.10 | 2 | 221.1 | 15.2 | 94.9 | 82.1 |
| 1 0 −4 | 2.9550 | 30.22 | 2 | 86.3 | 2.1 | 44.1 | 16.5 |
| 2 0 −3 | 2.9373 | 30.41 | 2 | 195.2 | 10.8 | 42.2 | 14.9 |
| 2 1 0 | 2.9284 | 30.50 | 2 | 278.8 | 21.9 | 51.5 | 22.1 |
| 2 −1 3 | 2.9268 | 30.52 | 2 | 198.4 | 11.1 | 42.4 | 15.0 |
| 1 2 −2 | 2.9039 | 30.77 | 2 | 221.4 | 13.5 | 19.8 | 3.2 |
| 1 2 0 | 2.9001 | 30.81 | 2 | 196.0 | 10.6 | 42.7 | 14.9 |
| 0 2 2 | 2.8649 | 31.19 | 2 | 203.6 | 11.1 | 45.0 | 16.2 |
| 2 1 −2 | 2.8533 | 31.32 | 2 | 154.8 | 6.4 | 39.0 | 12.1 |
| 1 1 −4 | 2.8317 | 31.57 | 2 | 140.1 | 5.1 | 45.0 | 15.8 |
| −2 2 2 | 2.8192 | 31.71 | 2 | 78.9 | 1.6 | 55.8 | 24.1 |
| 1 −3 1 | 2.7581 | 32.43 | 2 | 213.6 | 11.2 | 48.7 | 17.7 |
| 1 0 4 | 2.7425 | 32.62 | 2 | 129.0 | 4.0 | 65.9 | 31.9 |
| 1 −2 4 | 2.7413 | 32.64 | 2 | 198.5 | 9.6 | 48.4 | 17.2 |
| 2 1 1 | 2.7377 | 32.68 | 2 | 67.7 | 1.1 | 43.7 | 14.0 |
| −3 1 1 | 2.6880 | 33.31 | 2 | 158.9 | 5.9 | 36.9 | 9.6 |
| 1 −3 0 | 2.6803 | 33.40 | 2 | 59.0 | 0.8 | 44.7 | 14.0 |
| −1 1 4 | 2.6646 | 33.61 | 2 | 209.1 | 10.0 | 79.5 | 44.0 |
| 3 −1 1 | 2.6622 | 33.64 | 2 | 196.8 | 8.8 | 47.8 | 15.8 |
| 2 0 3 | 2.6393 | 33.94 | 2 | 204.5 | 9.3 | 64.6 | 28.5 |
| 2 −3 1 | 2.6384 | 33.95 | 2 | 252.6 | 14.2 | 38.8 | 10.3 |
| 3 −2 0 | 2.6234 | 34.15 | 2 | 131.0 | 3.8 | 102.6 | 71.1 |
| 2 1 −3 | 2.6184 | 34.22 | 2 | 163.4 | 5.9 | 44.0 | 13.1 |
| 3 −2 1 | 2.6018 | 34.44 | 2 | 240.9 | 12.5 | 44.7 | 13.3 |
| −1 2 3 | 2.5962 | 34.52 | 2 | 80.8 | 1.4 | 66.4 | 29.2 |
| 2 −3 0 | 2.5897 | 34.61 | 2 | 201.0 | 8.6 | 71.9 | 34.1 |
| 2 −3 2 | 2.5692 | 34.89 | 2 | 99.8 | 2.1 | 42.8 | 11.9 |
| −3 2 1 | 2.5306 | 35.44 | 2 | 294.2 | 17.6 | 67.0 | 28.3 |
| 0 3 −2 | 2.5201 | 35.60 | 2 | 199.4 | 8.0 | 44.2 | 12.2 |
| 2 0 −4 | 2.5175 | 35.63 | 2 | 250.1 | 12.6 | 25.4 | 4.0 |
| 3 −2 2 | 2.4737 | 36.29 | 2 | 49.2 | 0.5 | 40.0 | 9.7 |
| 2 1 2 | 2.4729 | 36.30 | 2 | 133.3 | 3.4 | 44.3 | 11.9 |
| −2 2 3 | 2.4578 | 36.53 | 2 | 98.3 | 1.8 | 38.9 | 9.0 |
| 0 0 5 | 2.4544 | 36.58 | 2 | 112.9 | 2.4 | 53.0 | 16.7 |
| 1 −1 5 | 2.4164 | 37.18 | 2 | 197.2 | 7.1 | 58.5 | 19.8 |
| 1 0 −5 | 2.4114 | 37.26 | 2 | 167.8 | 5.1 | 63.5 | 23.2 |
| 2 −3 3 | 2.4070 | 37.33 | 2 | 215.4 | 8.4 | 60.9 | 21.3 |
| 0 3 −3 | 2.3975 | 37.48 | 2 | 88.0 | 1.4 | 70.8 | 28.5 |
| 3 −3 0 | 2.2704 | 39.67 | 2 | 130.8 | 2.7 | 53.4 | 14.7 |
| −1 3 2 | 2.2672 | 39.72 | 2 | 18.8 | 0.1 | 65.6 | 22.1 |
| 2 2 0 | 2.2374 | 40.28 | 2 | 115.0 | 2.0 | 51.3 | 13.2 |
| −2 3 2 | 2.2370 | 40.28 | 2 | 227.1 | 7.9 | 54.3 | 14.7 |
| −3 3 1 | 2.1800 | 41.38 | 2 | 89.8 | 1.2 | 45.3 | 9.8 |
| 1 3 −1 | 2.1719 | 41.55 | 2 | 97.6 | 1.4 | 78.9 | 29.5 |
| 2 2 −3 | 2.1703 | 41.58 | 2 | 122.3 | 2.1 | 46.3 | 10.1 |
| 1 2 −5 | 2.1431 | 42.13 | 2 | 108.2 | 1.6 | 49.4 | 11.3 |
| 3 1 0 | 2.1404 | 42.19 | 2 | 133.8 | 2.5 | 57.9 | 15.5 |
| 3 1 −2 | 2.1326 | 42.35 | 2 | 186.9 | 4.8 | 57.8 | 15.3 |
| 2 −4 1 | 2.0520 | 44.10 | 2 | 133.7 | 2.2 | 67.0 | 19.1 |
| 0 0 6 | 2.0453 | 44.25 | 2 | 165.4 | 3.4 | 46.1 | 9.0 |
| −2 3 3 | 2.0198 | 44.84 | 2 | 107.5 | 1.4 | 53.6 | 11.9 |
| 0 2 −6 | 2.0191 | 44.85 | 2 | 89.4 | 1.0 | 52.9 | 11.6 |
| 1 −2 6 | 2.0071 | 45.14 | 2 | 102.1 | 1.2 | 60.0 | 14.8 |
| 2 −4 0 | 2.0060 | 45.16 | 2 | 83.8 | 0.8 | 53.1 | 11.5 |
| −3 2 4 | 1.9302 | 47.04 | 2 | 132.9 | 1.9 | 54.7 | 11.4 |
| 4 0 −1 | 1.8990 | 47.86 | 2 | 162.4 | 2.7 | 55.0 | 11.2 |
| −3 4 1 | 1.8222 | 50.02 | 2 | 176.6 | 2.9 | 56.6 | 11.0 |
| −2 3 4 | 1.8146 | 50.24 | 2 | 199.5 | 3.7 | 68.2 | 15.9 |
| −2 1 6 | 1.8118 | 50.32 | 2 | 133.6 | 1.7 | 51.7 | 9.1 |
| 2 3 −1 | 1.8114 | 50.33 | 2 | 219.5 | 4.5 | 74.1 | 18.7 |
| −4 3 2 | 1.7807 | 51.26 | 2 | 172.6 | 2.6 | 80.5 | 21.4 |
| 3 1 3 | 1.7804 | 51.27 | 2 | 139.4 | 1.7 | 52.5 | 9.1 |
| 0 2 −7 | 1.7664 | 51.71 | 2 | 47.7 | 0.2 | 67.0 | 14.6 |
| 1 −2 7 | 1.7522 | 52.16 | 2 | 171.9 | 2.5 | 67.2 | 14.5 |
| 3 2 1 | 1.7142 | 53.40 | 2 | 136.1 | 1.5 | 60.5 | 11.3 |
| 1 4 −2 | 1.7056 | 53.70 | 2 | 88.3 | 0.6 | 54.9 | 9.2 |
| 3 0 −6 | 1.6783 | 54.64 | 2 | 108.9 | 0.9 | 64.9 | 12.5 |
| 3 0 5 | 1.6713 | 54.89 | 2 | 150.4 | 1.7 | 60.5 | 10.8 |
| 0 4 2 | 1.6594 | 55.32 | 2 | 160.4 | 1.9 | 92.7 | 25.1 |
| −2 2 6 | 1.6566 | 55.42 | 2 | 86.5 | 0.6 | 55.8 | 9.0 |
| 2 −5 1 | 1.6488 | 55.70 | 2 | 112.6 | 0.9 | 59.2 | 10.1 |
| 3 −4 5 | 1.6474 | 55.76 | 2 | 15.2 | 0.0 | 64.7 | 12.1 |
| 4 1 −3 | 1.6433 | 55.91 | 2 | 135.1 | 1.3 | 58.4 | 9.8 |
| 3 2 −5 | 1.5984 | 57.62 | 2 | 198.2 | 2.7 | 58.7 | 9.4 |
| 5 −1 1 | 1.5867 | 58.09 | 2 | 154.7 | 1.6 | 58.3 | 9.2 |
| −4 4 2 | 1.5861 | 58.11 | 2 | 87.3 | 0.5 | 62.0 | 10.4 |
| −5 3 1 | 1.5801 | 58.35 | 2 | 115.6 | 0.9 | 57.8 | 9.0 |
| 4 −3 5 | 1.5762 | 58.51 | 2 | 108.6 | 0.8 | 83.3 | 18.5 |
| 1 3 4 | 1.5683 | 58.84 | 2 | 196.7 | 2.5 | 70.0 | 13.0 |
| 0 2 −8 | 1.5637 | 59.02 | 2 | 187.7 | 2.3 | 61.9 | 10.1 |
| −5 1 3 | 1.5312 | 60.41 | 2 | 130.5 | 1.0 | 74.7 | 14.2 |
| −5 2 3 | 1.5303 | 60.44 | 2 | 189.0 | 2.2 | 75.0 | 14.3 |
| 3 3 −2 | 1.5271 | 60.59 | 2 | 184.2 | 2.1 | 61.4 | 9.6 |
| 2 3 −6 | 1.5238 | 60.73 | 2 | 146.5 | 1.3 | 77.7 | 15.3 |
| 1 −4 7 | 1.5102 | 61.34 | 2 | 146.5 | 1.3 | 60.9 | 9.2 |
| 1 2 6 | 1.5100 | 61.34 | 2 | 174.1 | 1.8 | 62.3 | 9.7 |
| 5 0 −2 | 1.5061 | 61.52 | 2 | 129.6 | 1.0 | 63.2 | 9.9 |
| −4 4 3 | 1.5012 | 61.75 | 2 | 109.3 | 0.7 | 84.5 | 17.6 |
| 2 4 −2 | 1.4934 | 62.10 | 2 | 125.4 | 0.9 | 61.1 | 9.1 |
| 0 3 −8 | 1.4813 | 62.66 | 2 | 127.5 | 0.9 | 73.8 | 13.1 |
| 3 −5 5 | 1.4707 | 63.17 | 2 | 259.7 | 3.7 | 109.6 | 28.6 |
| 3 −1 7 | 1.4619 | 63.60 | 2 | 195.0 | 2.1 | 89.8 | 19.0 |
| 0 2 7 | 1.4490 | 64.23 | 2 | 165.8 | 1.5 | 62.2 | 9.0 |
| 0 1 8 | 1.4319 | 65.09 | 2 | 71.7 | 0.3 | 98.1 | 22.0 |
| 4 0 5 | 1.4257 | 65.41 | 2 | 222.4 | 2.5 | 68.3 | 10.6 |
| −2 1 8 | 1.4250 | 65.44 | 2 | 129.0 | 0.9 | 66.0 | 9.9 |
| 5 −4 4 | 1.4019 | 66.66 | 2 | 100.4 | 0.5 | 65.9 | 9.6 |
| −4 5 2 | 1.3919 | 67.20 | 2 | 80.3 | 0.3 | 72.4 | 11.5 |
| 4 1 4 | 1.3864 | 67.51 | 2 | 67.8 | 0.2 | 70.3 | 10.7 |
| 3 −6 2 | 1.3701 | 68.42 | 2 | 196.7 | 1.8 | 78.5 | 13.1 |
| −6 3 1 | 1.3508 | 69.54 | 2 | 66.7 | 0.2 | 68.5 | 9.8 |

### Ordering F2-2

DFT's static cell, in P1, has a = 8.213, b = 8.287 and c = 12.235 Å, with α = 90.0°, β = 104.0° and γ = 112.4°. The thermal strain comes from the learned potential's phonons in twelve strained cells. To first order it is the elastic compliance times Σ E·γ/V, where E is a mode's energy with its zero-point part, γ its Grüneisen tensor and V the volume. At 300 K that gives 1.32%, 0.43% and 1.42% along a, b and c. The cell then has a = 8.322, b = 8.322 and c = 12.409 Å, with α = 90.4°, β = 103.9° and γ = 112.4°, which is 3.2% larger in volume. The fractional coordinates are left as DFT's.

#### Thermal motion

An atom of mass m has U = Σ E·e·e*/(m·ω²), averaged over the mesh's wave vectors and summed over the branches, where E is a mode's energy with its zero-point part and e the atom's part of its eigenvector. These come from the learned potential's harmonic phonons, on a mesh of 8×8×4. A finite mesh misses a little of the longest waves' motion. At 300 K the distinct sites have the following, in Å², with B = 8π²U for the mean.

| Element and Wyckoff letter | x | y | z | Least U | Middle | Greatest | Mean U | B |
| --- | --- | --- | --- | --- | --- | --- | --- | --- |
| H a | 0.0637 | 0.9498 | 0.8292 | 0.0261 | 0.0404 | 0.0630 | 0.0431 | 3.41 |
| H a | 0.1363 | 0.2323 | 0.1871 | 0.0262 | 0.0395 | 0.0445 | 0.0367 | 2.90 |
| H a | 0.0325 | 0.6296 | 0.1367 | 0.0273 | 0.0364 | 0.0590 | 0.0409 | 3.23 |
| H a | 0.8784 | 0.2478 | 0.8213 | 0.0236 | 0.0360 | 0.0817 | 0.0471 | 3.72 |
| H a | 0.7437 | 0.7059 | 0.9261 | 0.0256 | 0.0306 | 0.0414 | 0.0325 | 2.57 |
| H a | 0.7009 | 0.9374 | 0.2156 | 0.0269 | 0.0414 | 0.0574 | 0.0419 | 3.31 |
| H a | 0.1511 | 0.7302 | 0.7633 | 0.0270 | 0.0366 | 0.0562 | 0.0399 | 3.15 |
| H a | 0.6063 | 0.9586 | 0.8553 | 0.0252 | 0.0444 | 0.0779 | 0.0492 | 3.88 |
| H a | 0.6823 | 0.4069 | 0.8583 | 0.0187 | 0.0343 | 0.0396 | 0.0309 | 2.44 |
| H a | 0.3159 | 0.5149 | 0.0570 | 0.0218 | 0.0374 | 0.0628 | 0.0407 | 3.21 |
| H a | 0.2977 | 0.2035 | 0.0588 | 0.0198 | 0.0355 | 0.0392 | 0.0315 | 2.49 |
| H a | 0.8651 | 0.3817 | 0.2160 | 0.0221 | 0.0357 | 0.0447 | 0.0342 | 2.70 |
| N a | 0.6968 | 0.0034 | 0.6292 | 0.0206 | 0.0253 | 0.0449 | 0.0303 | 2.39 |
| N a | 0.4653 | 0.1303 | 0.3732 | 0.0177 | 0.0245 | 0.0316 | 0.0246 | 1.94 |
| N a | 0.3006 | 0.2714 | 0.7056 | 0.0170 | 0.0199 | 0.0291 | 0.0220 | 1.74 |
| N a | 0.7780 | 0.6549 | 0.7188 | 0.0172 | 0.0247 | 0.0293 | 0.0237 | 1.87 |
| N a | 0.0148 | 0.2513 | 0.3545 | 0.0175 | 0.0317 | 0.0383 | 0.0292 | 2.30 |
| N a | 0.7745 | 0.6230 | 0.2848 | 0.0150 | 0.0205 | 0.0406 | 0.0254 | 2.00 |
| O a | 0.1056 | 0.2217 | 0.1045 | 0.0188 | 0.0208 | 0.0243 | 0.0213 | 1.68 |
| O a | 0.1728 | 0.9247 | 0.8493 | 0.0164 | 0.0230 | 0.0279 | 0.0224 | 1.77 |
| O a | 0.9822 | 0.3022 | 0.8860 | 0.0159 | 0.0202 | 0.0418 | 0.0260 | 2.05 |
| O a | 0.0943 | 0.5896 | 0.0911 | 0.0155 | 0.0253 | 0.0278 | 0.0229 | 1.80 |
| O a | 0.5762 | 0.9081 | 0.1716 | 0.0143 | 0.0203 | 0.0262 | 0.0203 | 1.60 |
| O a | 0.7453 | 0.7158 | 0.0067 | 0.0158 | 0.0186 | 0.0269 | 0.0204 | 1.61 |
| O a | 0.7736 | 0.7597 | 0.7919 | 0.0232 | 0.0325 | 0.0460 | 0.0339 | 2.67 |
| O a | 0.2297 | 0.3235 | 0.6211 | 0.0175 | 0.0287 | 0.0766 | 0.0409 | 3.23 |
| O a | 0.9240 | 0.6773 | 0.2614 | 0.0231 | 0.0374 | 0.0477 | 0.0360 | 2.85 |
| O a | 0.8780 | 0.1140 | 0.3501 | 0.0319 | 0.0385 | 0.0700 | 0.0468 | 3.70 |
| O a | 0.5705 | 0.8507 | 0.5821 | 0.0212 | 0.0332 | 0.0449 | 0.0331 | 2.61 |
| O a | 0.3438 | 0.9947 | 0.3167 | 0.0282 | 0.0326 | 0.0637 | 0.0415 | 3.28 |
| O a | 0.1582 | 0.2440 | 0.3398 | 0.0283 | 0.0340 | 0.0521 | 0.0381 | 3.01 |
| O a | 0.7635 | 0.6287 | 0.3842 | 0.0161 | 0.0356 | 0.0570 | 0.0363 | 2.86 |
| O a | 0.8223 | 0.0683 | 0.5843 | 0.0208 | 0.0408 | 0.1102 | 0.0573 | 4.52 |
| O a | 0.4873 | 0.1629 | 0.4754 | 0.0171 | 0.0369 | 0.0716 | 0.0419 | 3.31 |
| O a | 0.3719 | 0.1627 | 0.7028 | 0.0194 | 0.0291 | 0.0389 | 0.0291 | 2.30 |
| O a | 0.8489 | 0.7133 | 0.6407 | 0.0183 | 0.0343 | 0.0511 | 0.0346 | 2.73 |
| O a | 0.3046 | 0.3244 | 0.8056 | 0.0174 | 0.0228 | 0.0464 | 0.0289 | 2.28 |
| O a | 0.5730 | 0.2416 | 0.3230 | 0.0172 | 0.0257 | 0.0585 | 0.0338 | 2.67 |
| O a | 0.0096 | 0.3987 | 0.3729 | 0.0280 | 0.0402 | 0.0467 | 0.0383 | 3.02 |
| O a | 0.7115 | 0.4923 | 0.7251 | 0.0209 | 0.0319 | 0.0859 | 0.0462 | 3.65 |
| O a | 0.6823 | 0.0743 | 0.7127 | 0.0243 | 0.0367 | 0.0546 | 0.0385 | 3.04 |
| O a | 0.6257 | 0.5619 | 0.2061 | 0.0160 | 0.0244 | 0.0461 | 0.0288 | 2.28 |
| O a | 0.6654 | 0.3465 | 0.9258 | 0.0136 | 0.0167 | 0.0194 | 0.0166 | 1.31 |
| O a | 0.3831 | 0.5443 | 0.9997 | 0.0159 | 0.0164 | 0.0185 | 0.0169 | 1.34 |
| O a | 0.5414 | 0.9588 | 0.9114 | 0.0172 | 0.0218 | 0.0510 | 0.0300 | 2.37 |
| O a | 0.1648 | 0.6272 | 0.7330 | 0.0212 | 0.0243 | 0.0288 | 0.0248 | 1.96 |
| O a | 0.7822 | 0.3219 | 0.1440 | 0.0132 | 0.0180 | 0.0194 | 0.0169 | 1.33 |
| O a | 0.4132 | 0.2060 | 0.0479 | 0.0141 | 0.0168 | 0.0203 | 0.0171 | 1.35 |
| K a | 0.8491 | 0.4081 | 0.5479 | 0.0279 | 0.0298 | 0.0472 | 0.0350 | 2.76 |
| Zn a | 0.5595 | 0.1337 | 0.1724 | 0.0125 | 0.0160 | 0.0268 | 0.0185 | 1.46 |
| Zn a | 0.9152 | 0.3345 | 0.0241 | 0.0128 | 0.0185 | 0.0216 | 0.0176 | 1.39 |
| Zn a | 0.6118 | 0.4592 | 0.0483 | 0.0120 | 0.0162 | 0.0201 | 0.0161 | 1.27 |
| Zn a | 0.5424 | 0.7985 | 0.0225 | 0.0119 | 0.0240 | 0.0287 | 0.0215 | 1.70 |
| Zn a | 0.4240 | 0.1273 | 0.8895 | 0.0138 | 0.0172 | 0.0224 | 0.0178 | 1.40 |
| Zn a | 0.1878 | 0.4814 | 0.8545 | 0.0163 | 0.0191 | 0.0262 | 0.0205 | 1.62 |
| Cs a | 0.0998 | 0.9369 | 0.4965 | 0.0219 | 0.0242 | 0.0314 | 0.0258 | 2.04 |
| Cs a | 0.3851 | 0.6473 | 0.3425 | 0.0284 | 0.0319 | 0.0501 | 0.0368 | 2.91 |
| Au a | 0.3725 | 0.7386 | 0.6623 | 0.0190 | 0.0206 | 0.0247 | 0.0214 | 1.69 |
| Au a | 0.9394 | 0.9661 | 0.0607 | 0.0154 | 0.0172 | 0.0226 | 0.0184 | 1.45 |
| Au a | 0.1365 | 0.7648 | 0.9750 | 0.0135 | 0.0158 | 0.0246 | 0.0180 | 1.42 |

| T (K) | Mean U of H | Mean U of N | Mean U of O | Mean U of K | Mean U of Zn | Mean U of Cs | Mean U of Au |
| --- | --- | --- | --- | --- | --- | --- | --- |
| 0 | 0.0193 | 0.0040 | 0.0056 | 0.0050 | 0.0025 | 0.0027 | 0.0016 |
| 100 | 0.0239 | 0.0097 | 0.0120 | 0.0125 | 0.0067 | 0.0107 | 0.0066 |
| 200 | 0.0310 | 0.0177 | 0.0214 | 0.0236 | 0.0126 | 0.0210 | 0.0129 |
| 300 | 0.0391 | 0.0259 | 0.0313 | 0.0350 | 0.0187 | 0.0313 | 0.0193 |
| 400 | 0.0477 | 0.0341 | 0.0413 | 0.0464 | 0.0248 | 0.0417 | 0.0256 |
| 600 | 0.0661 | 0.0507 | 0.0615 | 0.0694 | 0.0370 | 0.0625 | 0.0384 |
| 900 | 0.0950 | 0.0757 | 0.0919 | 0.1040 | 0.0555 | 0.0937 | 0.0576 |

#### The strongest X-ray line, worked through

For 0 0 1, d = 11.9749 Å, so 2θ = 7.38° and sin θ/λ = 0.0418 per Å. Each element's sum is over its atoms in the calculated cell of 60, and holds their phases and thermal factors.

| Element | f (electrons) | Sum, real part | Imaginary part |
| --- | --- | --- | --- |
| H | 0.97 | 6.433 | −0.438 |
| N | 6.84 | −2.675 | −0.182 |
| O | 7.86 | 1.292 | −0.604 |
| K | 18.42 | −0.951 | −0.295 |
| Zn | 29.58 | 4.768 | 0.041 |
| Cs | 53.94 | −1.543 | 0.854 |
| Au | 78.24 | 1.387 | −0.634 |

Adding f times each sum gives |F| = 147.6 electrons. The line's strength is |F|² times the number of equivalent reflections, 2, times the Lorentz and polarisation factor (1 + cos²2θ)/(sin²θ·cos θ) = 480.4. Neutrons have the same form without the factor 1 + cos²2θ.

#### Lines

From 2θ = 3.1° to 70°, 519 distinct reflections reach 1% of the strongest for X-rays or for neutrons. These are the 150 strongest. Reflections that overlap are listed apart.

| h k l | d (Å) | 2θ (°) | Equivalents | X-ray F (electrons) | X-ray strength (strongest = 100) | Neutron F (fm) | Neutron strength (strongest = 100) |
| --- | --- | --- | --- | --- | --- | --- | --- |
| 0 0 1 | 11.9749 | 7.38 | 2 | 147.6 | 100.0 | 16.4 | 22.5 |
| 0 1 0 | 7.6457 | 11.56 | 2 | 144.9 | 39.0 | 19.7 | 13.2 |
| 1 0 0 | 7.4227 | 11.91 | 2 | 86.5 | 13.1 | 31.6 | 32.0 |
| 1 0 −1 | 7.2117 | 12.26 | 2 | 63.1 | 6.5 | 22.2 | 15.0 |
| 0 1 −1 | 6.7883 | 13.03 | 2 | 66.1 | 6.4 | 15.0 | 6.0 |
| −1 1 1 | 6.3503 | 13.93 | 2 | 17.8 | 0.4 | 22.4 | 11.8 |
| 0 1 1 | 6.1476 | 14.40 | 2 | 43.6 | 2.3 | 27.5 | 16.7 |
| 0 0 2 | 5.9875 | 14.78 | 2 | 155.3 | 27.2 | 10.1 | 2.1 |
| 1 0 1 | 5.6778 | 15.59 | 2 | 145.4 | 21.4 | 22.7 | 9.7 |
| 1 −1 1 | 5.6050 | 15.80 | 2 | 99.3 | 9.7 | 22.6 | 9.4 |
| 1 0 −2 | 5.4033 | 16.39 | 2 | 57.9 | 3.1 | 29.3 | 14.7 |
| 0 1 −2 | 4.9849 | 17.78 | 2 | 118.4 | 10.8 | 9.3 | 1.3 |
| −1 1 2 | 4.8678 | 18.21 | 2 | 68.9 | 3.5 | 50.2 | 35.0 |
| 1 1 −1 | 4.5705 | 19.41 | 2 | 131.0 | 11.1 | 60.8 | 45.4 |
| 1 1 0 | 4.5096 | 19.67 | 2 | 155.0 | 15.1 | 55.3 | 36.5 |
| 0 1 2 | 4.4829 | 19.79 | 2 | 122.2 | 9.2 | 49.6 | 29.1 |
| 1 −1 2 | 4.2157 | 21.06 | 2 | 130.0 | 9.2 | 13.3 | 1.8 |
| 1 0 2 | 4.1581 | 21.35 | 2 | 240.7 | 30.6 | 56.3 | 32.2 |
| 1 −2 0 | 4.1259 | 21.52 | 2 | 127.1 | 8.4 | 30.2 | 9.1 |
| −2 1 1 | 4.1018 | 21.65 | 2 | 168.9 | 14.7 | 54.3 | 29.2 |
| 1 1 −2 | 4.0650 | 21.85 | 2 | 168.7 | 14.4 | 32.1 | 10.0 |
| 2 −1 0 | 4.0202 | 22.09 | 2 | 112.4 | 6.2 | 53.8 | 27.6 |
| 0 0 3 | 3.9916 | 22.25 | 2 | 209.9 | 21.4 | 103.2 | 100.0 |
| 1 1 1 | 3.9399 | 22.55 | 2 | 66.7 | 2.1 | 26.8 | 6.6 |
| −1 2 1 | 3.9350 | 22.58 | 2 | 50.1 | 1.2 | 47.6 | 20.7 |
| 2 0 −1 | 3.8410 | 23.14 | 2 | 94.5 | 4.0 | 53.1 | 24.6 |
| 0 2 0 | 3.8228 | 23.25 | 2 | 72.9 | 2.4 | 49.3 | 21.0 |
| 0 2 −1 | 3.7624 | 23.63 | 2 | 132.6 | 7.5 | 37.3 | 11.7 |
| −2 1 2 | 3.7544 | 23.68 | 2 | 116.9 | 5.8 | 18.4 | 2.8 |
| 0 1 −3 | 3.7080 | 23.98 | 2 | 201.7 | 16.9 | 16.2 | 2.1 |
| −1 1 3 | 3.6872 | 24.12 | 2 | 247.4 | 25.1 | 38.2 | 11.8 |
| 2 0 −2 | 3.6059 | 24.67 | 2 | 87.7 | 3.0 | 80.4 | 49.8 |
| 2 −1 1 | 3.5746 | 24.89 | 2 | 135.0 | 7.0 | 24.9 | 4.7 |
| 0 2 1 | 3.5320 | 25.19 | 2 | 47.3 | 0.8 | 36.7 | 10.0 |
| −2 2 1 | 3.4239 | 26.00 | 2 | 148.7 | 7.7 | 3.0 | 0.1 |
| 2 −2 0 | 3.4227 | 26.01 | 2 | 96.4 | 3.2 | 53.8 | 20.1 |
| 0 2 −2 | 3.3941 | 26.24 | 2 | 161.8 | 9.0 | 59.9 | 24.6 |
| 0 1 3 | 3.3902 | 26.27 | 2 | 172.3 | 10.2 | 31.2 | 6.7 |
| 1 1 −3 | 3.3882 | 26.28 | 2 | 138.8 | 6.6 | 25.8 | 4.5 |
| 1 −2 2 | 3.3536 | 26.56 | 2 | 178.8 | 10.7 | 94.5 | 59.7 |
| 2 0 1 | 3.3083 | 26.93 | 2 | 189.4 | 11.7 | 84.4 | 46.4 |
| 1 1 2 | 3.2683 | 27.26 | 2 | 108.0 | 3.7 | 60.0 | 22.9 |
| −2 1 3 | 3.2208 | 27.67 | 2 | 94.2 | 2.7 | 38.2 | 9.0 |
| −2 2 2 | 3.1752 | 28.08 | 2 | 225.3 | 15.1 | 81.5 | 39.9 |
| 2 −2 1 | 3.1723 | 28.11 | 2 | 194.9 | 11.3 | 63.1 | 23.9 |
| 2 0 −3 | 3.1625 | 28.19 | 2 | 201.0 | 11.9 | 27.9 | 4.7 |
| 0 2 2 | 3.0738 | 29.03 | 2 | 184.5 | 9.4 | 48.0 | 13.0 |
| 1 0 −4 | 3.0694 | 29.07 | 2 | 134.2 | 5.0 | 55.5 | 17.4 |
| 2 −1 2 | 3.0345 | 29.41 | 2 | 170.4 | 7.8 | 78.6 | 34.0 |
| 2 1 −1 | 3.0104 | 29.65 | 2 | 208.9 | 11.6 | 33.3 | 6.0 |
| 1 2 −1 | 3.0052 | 29.70 | 2 | 95.1 | 2.4 | 34.9 | 6.6 |
| 1 2 0 | 2.9564 | 30.21 | 2 | 248.0 | 15.7 | 47.4 | 11.8 |
| 0 2 −3 | 2.9246 | 30.54 | 2 | 207.7 | 10.7 | 50.5 | 13.1 |
| 2 1 0 | 2.9168 | 30.63 | 2 | 127.2 | 4.0 | 41.8 | 8.9 |
| −1 2 3 | 2.9099 | 30.70 | 2 | 246.0 | 14.9 | 63.8 | 20.7 |
| 0 1 −4 | 2.8968 | 30.84 | 2 | 93.3 | 2.1 | 54.9 | 15.2 |
| 1 2 −2 | 2.8749 | 31.08 | 2 | 141.1 | 4.8 | 40.1 | 8.0 |
| 2 0 2 | 2.8389 | 31.49 | 2 | 192.4 | 8.6 | 41.6 | 8.4 |
| 2 −2 2 | 2.8025 | 31.91 | 2 | 94.9 | 2.0 | 46.6 | 10.3 |
| 1 −3 0 | 2.7696 | 32.30 | 2 | 156.7 | 5.4 | 19.2 | 1.7 |
| −3 1 1 | 2.7695 | 32.30 | 2 | 143.0 | 4.5 | 35.8 | 5.9 |
| 1 2 1 | 2.7520 | 32.51 | 2 | 107.0 | 2.5 | 43.5 | 8.6 |
| −2 1 4 | 2.7136 | 32.98 | 2 | 183.7 | 7.1 | 41.3 | 7.6 |
| 1 −3 1 | 2.7107 | 33.02 | 2 | 180.0 | 6.8 | 31.0 | 4.3 |
| 1 1 3 | 2.7041 | 33.10 | 2 | 168.0 | 5.9 | 15.1 | 1.0 |
| 0 1 4 | 2.6899 | 33.28 | 2 | 80.7 | 1.3 | 59.7 | 15.6 |
| −1 3 1 | 2.6863 | 33.33 | 2 | 180.0 | 6.7 | 47.1 | 9.7 |
| 2 1 1 | 2.6853 | 33.34 | 2 | 189.3 | 7.4 | 21.4 | 2.0 |
| 3 −1 0 | 2.6850 | 33.34 | 2 | 142.9 | 4.2 | 52.8 | 12.2 |
| −3 2 1 | 2.6507 | 33.79 | 2 | 253.8 | 12.9 | 50.2 | 10.7 |
| 2 −3 0 | 2.6438 | 33.88 | 2 | 115.1 | 2.6 | 90.2 | 34.4 |
| 1 2 −3 | 2.6243 | 34.14 | 2 | 189.9 | 7.0 | 46.1 | 8.8 |
| −2 3 1 | 2.6227 | 34.16 | 2 | 193.8 | 7.3 | 31.2 | 4.0 |
| 0 2 3 | 2.6219 | 34.17 | 2 | 191.4 | 7.1 | 55.4 | 12.8 |
| 1 −1 4 | 2.6083 | 34.35 | 2 | 291.6 | 16.4 | 95.9 | 37.9 |
| 3 −2 0 | 2.5969 | 34.51 | 2 | 197.4 | 7.4 | 60.8 | 15.1 |
| −3 2 2 | 2.5793 | 34.75 | 2 | 87.5 | 1.4 | 38.5 | 6.0 |
| 3 0 −1 | 2.5596 | 35.03 | 2 | 186.6 | 6.4 | 16.9 | 1.1 |
| 2 −1 3 | 2.5576 | 35.06 | 2 | 63.4 | 0.7 | 44.2 | 7.7 |
| 1 0 4 | 2.5539 | 35.11 | 2 | 179.5 | 5.9 | 19.2 | 1.5 |
| 0 3 −1 | 2.5499 | 35.17 | 2 | 170.9 | 5.3 | 40.0 | 6.3 |
| 2 −3 1 | 2.5425 | 35.27 | 2 | 287.4 | 15.0 | 64.1 | 16.1 |
| −3 1 3 | 2.5356 | 35.37 | 2 | 183.7 | 6.1 | 35.3 | 4.9 |
| 3 0 −2 | 2.5329 | 35.41 | 2 | 200.3 | 7.2 | 41.6 | 6.8 |
| −1 3 2 | 2.4942 | 35.98 | 2 | 220.4 | 8.5 | 17.6 | 1.2 |
| 0 2 −4 | 2.4925 | 36.00 | 2 | 248.6 | 10.8 | 14.2 | 0.8 |
| 3 −1 1 | 2.4923 | 36.01 | 2 | 182.5 | 5.8 | 31.4 | 3.7 |
| −2 3 2 | 2.4872 | 36.08 | 2 | 120.3 | 2.5 | 56.5 | 12.0 |
| 2 −2 3 | 2.4309 | 36.95 | 2 | 125.8 | 2.6 | 66.0 | 15.7 |
| −3 2 3 | 2.4094 | 37.29 | 2 | 246.3 | 9.8 | 64.7 | 14.8 |
| 3 0 −3 | 2.4039 | 37.38 | 2 | 47.4 | 0.4 | 71.3 | 18.0 |
| 2 1 2 | 2.3988 | 37.46 | 2 | 229.9 | 8.4 | 50.0 | 8.8 |
| −1 1 5 | 2.3696 | 37.94 | 2 | 156.6 | 3.8 | 69.4 | 16.5 |
| 0 1 −5 | 2.3600 | 38.10 | 2 | 96.7 | 1.4 | 55.3 | 10.4 |
| 1 2 −4 | 2.3353 | 38.52 | 2 | 36.5 | 0.2 | 42.1 | 5.9 |
| −2 1 5 | 2.2993 | 39.15 | 2 | 198.4 | 5.7 | 38.6 | 4.8 |
| 1 −3 3 | 2.2978 | 39.17 | 2 | 23.5 | 0.1 | 40.6 | 5.3 |
| 3 −1 2 | 2.2518 | 40.01 | 2 | 38.8 | 0.2 | 61.9 | 12.0 |
| 3 −2 2 | 2.2248 | 40.51 | 2 | 166.0 | 3.7 | 44.7 | 6.1 |
| 0 1 5 | 2.2176 | 40.65 | 2 | 35.2 | 0.2 | 46.6 | 6.6 |
| 3 1 −1 | 2.1868 | 41.25 | 2 | 123.0 | 1.9 | 75.5 | 16.9 |
| 3 1 −2 | 2.1824 | 41.34 | 2 | 129.4 | 2.1 | 44.0 | 5.7 |
| 1 3 0 | 2.1624 | 41.74 | 2 | 135.8 | 2.3 | 74.5 | 16.1 |
| 2 −2 4 | 2.1078 | 42.87 | 2 | 49.1 | 0.3 | 60.5 | 10.1 |
| −4 2 1 | 2.0600 | 43.92 | 2 | 105.2 | 1.2 | 50.7 | 6.8 |
| 1 3 −3 | 2.0519 | 44.10 | 2 | 150.8 | 2.5 | 52.5 | 7.2 |
| 3 −2 3 | 2.0007 | 45.29 | 2 | 176.1 | 3.2 | 82.4 | 17.1 |
| 0 0 6 | 1.9958 | 45.41 | 2 | 200.0 | 4.2 | 50.2 | 6.3 |
| 2 0 −6 | 1.9885 | 45.58 | 2 | 100.0 | 1.0 | 60.3 | 9.0 |
| −2 1 6 | 1.9747 | 45.92 | 2 | 52.8 | 0.3 | 60.4 | 8.9 |
| 2 −3 4 | 1.9130 | 47.49 | 2 | 164.1 | 2.5 | 68.7 | 10.9 |
| −4 1 4 | 1.8946 | 47.98 | 2 | 12.3 | 0.0 | 50.8 | 5.9 |
| −3 1 6 | 1.8322 | 49.72 | 2 | 143.6 | 1.7 | 51.9 | 5.8 |
| 3 2 −1 | 1.8263 | 49.89 | 2 | 172.1 | 2.5 | 61.2 | 8.0 |
| 4 −3 1 | 1.8233 | 49.98 | 2 | 216.2 | 3.9 | 64.5 | 8.8 |
| 3 −4 2 | 1.7837 | 51.17 | 2 | 199.0 | 3.1 | 85.5 | 14.9 |
| 3 2 0 | 1.7810 | 51.26 | 2 | 100.0 | 0.8 | 66.0 | 8.9 |
| 1 −2 6 | 1.7772 | 51.37 | 2 | 158.9 | 2.0 | 56.8 | 6.5 |
| −4 3 4 | 1.7591 | 51.94 | 2 | 148.5 | 1.7 | 52.6 | 5.5 |
| 2 0 −7 | 1.7362 | 52.68 | 2 | 81.3 | 0.5 | 66.6 | 8.6 |
| 2 3 −4 | 1.7003 | 53.88 | 2 | 157.8 | 1.8 | 75.0 | 10.5 |
| 0 3 5 | 1.6575 | 55.39 | 2 | 99.8 | 0.7 | 59.7 | 6.4 |
| 1 4 −3 | 1.6574 | 55.39 | 2 | 154.3 | 1.6 | 55.5 | 5.5 |
| −5 2 1 | 1.6546 | 55.49 | 2 | 102.0 | 0.7 | 58.5 | 6.1 |
| 4 0 2 | 1.6542 | 55.51 | 2 | 113.6 | 0.8 | 70.9 | 9.0 |
| −4 3 5 | 1.6452 | 55.84 | 2 | 73.8 | 0.4 | 71.8 | 9.1 |
| 2 −2 6 | 1.6252 | 56.59 | 2 | 145.8 | 1.3 | 55.5 | 5.3 |
| 3 0 −7 | 1.6196 | 56.80 | 2 | 204.6 | 2.6 | 61.9 | 6.6 |
| 1 4 −4 | 1.5862 | 58.11 | 2 | 138.7 | 1.1 | 57.6 | 5.5 |
| −3 4 5 | 1.5742 | 58.59 | 2 | 50.3 | 0.1 | 74.6 | 9.1 |
| 3 −3 5 | 1.5446 | 59.83 | 2 | 169.9 | 1.6 | 64.4 | 6.6 |
| 1 −5 3 | 1.5412 | 59.97 | 2 | 159.7 | 1.4 | 68.5 | 7.5 |
| 0 5 −1 | 1.5380 | 60.11 | 2 | 154.2 | 1.3 | 66.0 | 6.9 |
| 2 −5 3 | 1.5365 | 60.17 | 2 | 162.6 | 1.4 | 86.3 | 11.8 |
| 3 2 −6 | 1.5221 | 60.81 | 2 | 143.4 | 1.1 | 75.1 | 8.8 |
| −4 1 7 | 1.4989 | 61.85 | 2 | 130.0 | 0.9 | 69.9 | 7.4 |
| 2 1 6 | 1.4848 | 62.50 | 2 | 125.1 | 0.8 | 73.7 | 8.1 |
| 5 0 0 | 1.4845 | 62.51 | 2 | 175.5 | 1.6 | 64.5 | 6.2 |
| −5 3 5 | 1.4719 | 63.11 | 2 | 250.3 | 3.1 | 110.3 | 17.9 |
| −1 3 7 | 1.4422 | 64.57 | 2 | 138.4 | 0.9 | 67.1 | 6.4 |
| 2 0 7 | 1.4187 | 65.77 | 2 | 139.3 | 0.9 | 62.1 | 5.3 |
| 4 −4 4 | 1.4012 | 66.70 | 2 | 133.8 | 0.8 | 69.4 | 6.5 |
| 1 0 8 | 1.3980 | 66.87 | 2 | 94.7 | 0.4 | 85.9 | 10.0 |
| 1 −2 8 | 1.3946 | 67.06 | 2 | 133.2 | 0.8 | 77.3 | 8.1 |
| 5 −4 2 | 1.3908 | 67.26 | 2 | 46.9 | 0.1 | 69.7 | 6.5 |
| −6 2 2 | 1.3848 | 67.60 | 2 | 183.1 | 1.4 | 68.0 | 6.2 |
| 5 0 −6 | 1.3763 | 68.07 | 2 | 128.2 | 0.7 | 72.8 | 7.0 |
| −6 3 2 | 1.3758 | 68.10 | 2 | 186.6 | 1.5 | 74.0 | 7.2 |
| 5 1 0 | 1.3603 | 68.98 | 2 | 190.4 | 1.5 | 71.2 | 6.6 |
| −5 5 3 | 1.3564 | 69.21 | 2 | 110.9 | 0.5 | 65.4 | 5.5 |

### Limits

As a test, six supercells were drawn from the harmonic phonons' own distribution of displacements, with zero-point motion. This is the rms force that the harmonic constants miss in them, as a share of the whole, at the first of 100, 300 and 600 K where it passes 40%. The test's supercell is smaller than the phonons', and has harmonic constants of its own. A large share need not shift an element's mean frequency much.

| T (K) | All atoms of ordering F2-1 | H | N | O | K | Zn | Cs | Au |
| --- | --- | --- | --- | --- | --- | --- | --- | --- |
| 100 | 43% | 52% | 20% | 44% | 30% | 26% | 28% | 17% |

| T (K) | All atoms of ordering F2-2 | H | N | O | K | Zn | Cs | Au |
| --- | --- | --- | --- | --- | --- | --- | --- | --- |
| 100 | 39% | 46% | 23% | 40% | 32% | 28% | 26% | 18% |
| 300 | 49% | 53% | 28% | 54% | 59% | 35% | 40% | 22% |

Texture, absorption, anomalous scattering and diffuse scattering are left out. Each ordering is periodic, so lines that come only from its order would be weaker, broader or absent in a disordered sample. In ordering F2-1 43% of the rms force at 100 K isn't harmonic, so its values at that temperature and above are rough. In ordering F2-2 49% of the rms force at 300 K isn't harmonic, so its values at that temperature and above are rough. For H in ordering F2-2 46% of the rms force isn't harmonic at 100 K, so that element's motion is rough from there. No separate long-range electric term is added to the phonons, so the splitting of longitudinal from transverse optical modes is missing at Γ and rough near it. Ordinary hydrogen gives neutrons a large incoherent background, and the deuteride's strengths would differ.

DFT did not finish relaxing ordering F2-1, so its peaks' angles, and their shifts in the learned potential's cell, are for a cell that isn't at DFT's minimum.

## Local structure and the atoms' vibrations of polymorph F2

The phonons here are calculated in the learned interatomic potential that was used for the structure search.

Total scattering and X-ray absorption fine structure see distances between atoms, blurred by vibration. Neighbours tend to move together, so the blur is less than their separate motions would give. For two atoms joined by the unit vector d, the mean square relative displacement is σ² = d·U₁·d + d·U₂·d − 2⟨(d·u₁)(d·u₂)⟩, where U is an atom's own mean square displacement and the last term is summed over all the phonons with their phases.

Polymorph F2 is an ensemble of orderings. This covers ordering F2-1 (P1, 60 atoms) and ordering F2-2 (P1, 60 atoms), which stand for 80% and 20% of its weight at 300 K, each for itself and for any uncalculated orderings that are assigned to it.

### Ordering F2-1

The phonons are the learned potential's, from a supercell of 3180 atoms and a mesh of 8×8×4 wave vectors. Distances are those of its static structure, with no thermal expansion.

#### Near contacts

Each row is a set of contacts that symmetry makes equal, in the first shell of its two elements. Two elements are listed if their shortest distance is within 1.25 times the larger of their nearest-neighbour distances. A shell ends at the widest gap in their distances that begins within 1.35 times the shortest. σ² is in Å². The last column is the share of the two atoms' separate motion at 300 K that their moving together removes.

| Pair | Length (Å) | In the primitive cell | σ² at 20 K | σ² at 100 K | σ² at 200 K | σ² at 300 K | σ² at 450 K | σ² at 600 K | Correlation |
| --- | --- | --- | --- | --- | --- | --- | --- | --- | --- |
| H–O | 0.961 | 1 | 0.0046 | 0.0046 | 0.0046 | 0.0046 | 0.0046 | 0.0046 | 93% |
| H–O | 0.962 | 1 | 0.0047 | 0.0047 | 0.0047 | 0.0047 | 0.0047 | 0.0047 | 91% |
| H–O | 0.967 | 1 | 0.0048 | 0.0048 | 0.0048 | 0.0048 | 0.0048 | 0.0048 | 91% |
| H–O | 0.967 | 1 | 0.0048 | 0.0048 | 0.0048 | 0.0048 | 0.0048 | 0.0048 | 88% |
| H–O | 0.968 | 1 | 0.0048 | 0.0048 | 0.0048 | 0.0048 | 0.0048 | 0.0048 | 90% |
| H–O | 0.968 | 1 | 0.0048 | 0.0048 | 0.0048 | 0.0048 | 0.0048 | 0.0048 | 92% |
| H–O | 0.969 | 1 | 0.0048 | 0.0048 | 0.0049 | 0.0049 | 0.0049 | 0.0049 | 88% |
| H–O | 0.973 | 1 | 0.0049 | 0.0049 | 0.0049 | 0.0049 | 0.0050 | 0.0050 | 92% |
| H–O | 0.973 | 1 | 0.0050 | 0.0050 | 0.0050 | 0.0050 | 0.0050 | 0.0050 | 86% |
| H–O | 0.973 | 1 | 0.0050 | 0.0050 | 0.0050 | 0.0050 | 0.0050 | 0.0050 | 86% |
| H–O | 0.980 | 1 | 0.0052 | 0.0052 | 0.0052 | 0.0052 | 0.0052 | 0.0052 | 89% |
| H–O | 0.982 | 1 | 0.0052 | 0.0052 | 0.0052 | 0.0052 | 0.0052 | 0.0052 | 90% |
| K–H | 3.048 | 1 | 0.0307 | 0.0345 | 0.0431 | 0.0537 | 0.0716 | 0.0909 | 48% |
| K–H | 3.288 | 1 | 0.0312 | 0.0354 | 0.0457 | 0.0583 | 0.0793 | 0.1016 | 32% |
| K–H | 3.403 | 1 | 0.0203 | 0.0259 | 0.0359 | 0.0469 | 0.0644 | 0.0826 | 26% |
| K–H | 3.450 | 1 | 0.0191 | 0.0261 | 0.0371 | 0.0487 | 0.0668 | 0.0855 | 18% |
| K–H | 3.879 | 1 | 0.0179 | 0.0246 | 0.0355 | 0.0470 | 0.0652 | 0.0838 | 26% |
| Zn–H | 2.355 | 1 | 0.0151 | 0.0152 | 0.0155 | 0.0163 | 0.0184 | 0.0211 | 69% |
| Zn–H | 2.410 | 1 | 0.0149 | 0.0151 | 0.0156 | 0.0165 | 0.0188 | 0.0217 | 64% |
| Zn–H | 2.434 | 1 | 0.0162 | 0.0163 | 0.0168 | 0.0180 | 0.0208 | 0.0244 | 73% |
| Zn–H | 2.441 | 1 | 0.0145 | 0.0149 | 0.0159 | 0.0175 | 0.0207 | 0.0245 | 66% |
| Zn–H | 2.449 | 1 | 0.0163 | 0.0167 | 0.0177 | 0.0196 | 0.0234 | 0.0278 | 69% |
| Zn–H | 2.469 | 1 | 0.0124 | 0.0126 | 0.0132 | 0.0141 | 0.0161 | 0.0184 | 74% |
| Zn–H | 2.476 | 1 | 0.0131 | 0.0132 | 0.0135 | 0.0143 | 0.0162 | 0.0186 | 78% |
| Zn–H | 2.492 | 1 | 0.0142 | 0.0144 | 0.0151 | 0.0163 | 0.0187 | 0.0218 | 67% |
| Zn–H | 2.504 | 1 | 0.0164 | 0.0168 | 0.0178 | 0.0195 | 0.0233 | 0.0277 | 72% |
| Zn–H | 2.526 | 1 | 0.0173 | 0.0175 | 0.0185 | 0.0203 | 0.0241 | 0.0287 | 64% |
| Zn–H | 2.537 | 1 | 0.0152 | 0.0159 | 0.0173 | 0.0192 | 0.0228 | 0.0270 | 63% |
| Zn–H | 2.538 | 1 | 0.0149 | 0.0156 | 0.0172 | 0.0194 | 0.0234 | 0.0279 | 59% |
| Zn–H | 2.541 | 1 | 0.0127 | 0.0129 | 0.0135 | 0.0145 | 0.0165 | 0.0191 | 73% |
| Zn–H | 2.553 | 1 | 0.0135 | 0.0136 | 0.0143 | 0.0155 | 0.0180 | 0.0210 | 71% |
| Zn–H | 2.560 | 1 | 0.0148 | 0.0156 | 0.0176 | 0.0201 | 0.0246 | 0.0295 | 56% |
| Zn–H | 2.582 | 1 | 0.0145 | 0.0149 | 0.0161 | 0.0178 | 0.0211 | 0.0249 | 58% |
| Zn–H | 2.592 | 1 | 0.0131 | 0.0136 | 0.0148 | 0.0164 | 0.0194 | 0.0229 | 64% |
| Zn–H | 2.602 | 1 | 0.0198 | 0.0207 | 0.0234 | 0.0271 | 0.0339 | 0.0415 | 47% |
| Zn–H | 2.647 | 1 | 0.0143 | 0.0148 | 0.0161 | 0.0180 | 0.0215 | 0.0257 | 68% |
| Zn–H | 2.667 | 1 | 0.0160 | 0.0170 | 0.0193 | 0.0225 | 0.0280 | 0.0341 | 64% |
| Zn–H | 2.673 | 1 | 0.0152 | 0.0156 | 0.0168 | 0.0189 | 0.0229 | 0.0276 | 60% |
| Zn–H | 2.675 | 1 | 0.0154 | 0.0161 | 0.0178 | 0.0202 | 0.0246 | 0.0296 | 49% |
| Zn–H | 2.712 | 1 | 0.0172 | 0.0194 | 0.0241 | 0.0296 | 0.0387 | 0.0484 | 47% |
| Zn–H | 2.743 | 1 | 0.0164 | 0.0177 | 0.0206 | 0.0242 | 0.0307 | 0.0377 | 48% |
| Zn–H | 2.931 | 1 | 0.0172 | 0.0200 | 0.0251 | 0.0309 | 0.0404 | 0.0505 | 33% |
| Cs–H | 3.640 | 1 | 0.0210 | 0.0314 | 0.0474 | 0.0641 | 0.0901 | 0.1167 | 16% |
| Cs–H | 3.820 | 1 | 0.0213 | 0.0265 | 0.0359 | 0.0464 | 0.0634 | 0.0811 | 26% |
| H–Au | 2.425 | 1 | 0.0123 | 0.0125 | 0.0128 | 0.0134 | 0.0146 | 0.0162 | 72% |
| H–Au | 2.443 | 1 | 0.0135 | 0.0135 | 0.0137 | 0.0142 | 0.0155 | 0.0174 | 73% |
| H–Au | 2.451 | 1 | 0.0116 | 0.0118 | 0.0121 | 0.0127 | 0.0138 | 0.0154 | 76% |
| H–Au | 2.452 | 1 | 0.0131 | 0.0131 | 0.0133 | 0.0138 | 0.0151 | 0.0169 | 75% |
| H–Au | 2.459 | 1 | 0.0127 | 0.0128 | 0.0131 | 0.0135 | 0.0148 | 0.0165 | 72% |
| N–O | 1.218 | 1 | 0.0016 | 0.0016 | 0.0016 | 0.0016 | 0.0016 | 0.0017 | 98% |
| N–O | 1.224 | 1 | 0.0016 | 0.0016 | 0.0016 | 0.0016 | 0.0016 | 0.0017 | 95% |
| N–O | 1.226 | 1 | 0.0016 | 0.0016 | 0.0016 | 0.0016 | 0.0016 | 0.0017 | 96% |
| N–O | 1.232 | 1 | 0.0016 | 0.0016 | 0.0016 | 0.0016 | 0.0017 | 0.0018 | 97% |
| N–O | 1.233 | 1 | 0.0016 | 0.0016 | 0.0017 | 0.0017 | 0.0018 | 0.0020 | 96% |
| N–O | 1.237 | 1 | 0.0016 | 0.0016 | 0.0016 | 0.0017 | 0.0017 | 0.0018 | 98% |
| N–O | 1.238 | 1 | 0.0016 | 0.0016 | 0.0016 | 0.0017 | 0.0017 | 0.0018 | 96% |
| N–O | 1.241 | 1 | 0.0017 | 0.0017 | 0.0017 | 0.0017 | 0.0017 | 0.0018 | 96% |
| N–O | 1.242 | 1 | 0.0017 | 0.0017 | 0.0017 | 0.0017 | 0.0017 | 0.0019 | 97% |
| N–O | 1.243 | 1 | 0.0017 | 0.0017 | 0.0017 | 0.0017 | 0.0017 | 0.0019 | 98% |
| N–O | 1.253 | 1 | 0.0017 | 0.0017 | 0.0017 | 0.0017 | 0.0018 | 0.0019 | 97% |
| N–O | 1.256 | 1 | 0.0017 | 0.0017 | 0.0018 | 0.0018 | 0.0018 | 0.0020 | 97% |
| N–O | 1.259 | 1 | 0.0018 | 0.0018 | 0.0018 | 0.0018 | 0.0019 | 0.0020 | 97% |
| N–O | 1.262 | 1 | 0.0018 | 0.0018 | 0.0018 | 0.0018 | 0.0019 | 0.0020 | 97% |
| N–O | 1.279 | 1 | 0.0018 | 0.0018 | 0.0019 | 0.0019 | 0.0020 | 0.0021 | 95% |
| N–O | 1.283 | 1 | 0.0018 | 0.0018 | 0.0019 | 0.0019 | 0.0020 | 0.0021 | 96% |
| N–O | 1.298 | 1 | 0.0019 | 0.0020 | 0.0020 | 0.0021 | 0.0022 | 0.0024 | 95% |
| N–O | 1.314 | 1 | 0.0020 | 0.0021 | 0.0021 | 0.0021 | 0.0022 | 0.0025 | 97% |
| K–N | 3.134 | 1 | 0.0056 | 0.0074 | 0.0118 | 0.0166 | 0.0241 | 0.0317 | 74% |
| K–N | 3.234 | 1 | 0.0056 | 0.0073 | 0.0116 | 0.0163 | 0.0237 | 0.0312 | 76% |
| K–N | 3.465 | 1 | 0.0080 | 0.0151 | 0.0270 | 0.0395 | 0.0584 | 0.0775 | 51% |
| K–N | 3.489 | 1 | 0.0067 | 0.0107 | 0.0181 | 0.0260 | 0.0382 | 0.0505 | 52% |
| Cs–N | 3.434 | 1 | 0.0043 | 0.0067 | 0.0112 | 0.0160 | 0.0234 | 0.0309 | 63% |
| Cs–N | 3.470 | 1 | 0.0039 | 0.0058 | 0.0096 | 0.0136 | 0.0198 | 0.0261 | 66% |
| Cs–N | 3.505 | 1 | 0.0042 | 0.0063 | 0.0104 | 0.0149 | 0.0218 | 0.0287 | 72% |
| Cs–N | 3.525 | 1 | 0.0046 | 0.0080 | 0.0139 | 0.0201 | 0.0296 | 0.0391 | 64% |
| Cs–N | 3.575 | 1 | 0.0046 | 0.0075 | 0.0129 | 0.0186 | 0.0272 | 0.0360 | 70% |
| Cs–N | 3.584 | 1 | 0.0050 | 0.0096 | 0.0171 | 0.0250 | 0.0368 | 0.0488 | 55% |
| Cs–N | 3.646 | 1 | 0.0064 | 0.0138 | 0.0253 | 0.0372 | 0.0552 | 0.0732 | 42% |
| Cs–N | 3.674 | 1 | 0.0060 | 0.0132 | 0.0243 | 0.0356 | 0.0528 | 0.0701 | 39% |
| Cs–N | 3.962 | 1 | 0.0057 | 0.0113 | 0.0203 | 0.0296 | 0.0437 | 0.0579 | 37% |
| Cs–N | 3.978 | 1 | 0.0058 | 0.0128 | 0.0234 | 0.0342 | 0.0507 | 0.0672 | 41% |
| Cs–N | 4.319 | 1 | 0.0056 | 0.0119 | 0.0218 | 0.0320 | 0.0474 | 0.0629 | 40% |
| Cs–N | 4.436 | 1 | 0.0065 | 0.0155 | 0.0290 | 0.0428 | 0.0636 | 0.0845 | 25% |
| Cs–N | 4.456 | 1 | 0.0069 | 0.0165 | 0.0306 | 0.0450 | 0.0667 | 0.0886 | 23% |
| K–O | 2.755 | 1 | 0.0084 | 0.0109 | 0.0174 | 0.0248 | 0.0363 | 0.0479 | 64% |
| K–O | 2.766 | 1 | 0.0078 | 0.0101 | 0.0160 | 0.0227 | 0.0331 | 0.0437 | 73% |
| K–O | 2.802 | 1 | 0.0068 | 0.0100 | 0.0165 | 0.0236 | 0.0346 | 0.0457 | 62% |
| K–O | 2.815 | 1 | 0.0088 | 0.0131 | 0.0220 | 0.0318 | 0.0467 | 0.0619 | 63% |
| K–O | 2.817 | 1 | 0.0080 | 0.0108 | 0.0176 | 0.0251 | 0.0368 | 0.0486 | 65% |
| K–O | 2.858 | 1 | 0.0070 | 0.0097 | 0.0155 | 0.0220 | 0.0321 | 0.0424 | 56% |
| K–O | 2.924 | 1 | 0.0086 | 0.0132 | 0.0221 | 0.0318 | 0.0467 | 0.0618 | 38% |
| K–O | 2.993 | 1 | 0.0092 | 0.0159 | 0.0276 | 0.0401 | 0.0592 | 0.0785 | 39% |
| K–O | 3.188 | 1 | 0.0134 | 0.0290 | 0.0538 | 0.0793 | 0.1181 | 0.1570 | 30% |
| Zn–O | 1.903 | 1 | 0.0025 | 0.0025 | 0.0027 | 0.0031 | 0.0040 | 0.0049 | 91% |
| Zn–O | 1.909 | 1 | 0.0025 | 0.0025 | 0.0028 | 0.0032 | 0.0041 | 0.0050 | 93% |
| Zn–O | 1.922 | 1 | 0.0025 | 0.0026 | 0.0029 | 0.0034 | 0.0043 | 0.0054 | 92% |
| Zn–O | 1.933 | 1 | 0.0027 | 0.0027 | 0.0030 | 0.0034 | 0.0044 | 0.0055 | 89% |
| Zn–O | 1.952 | 1 | 0.0028 | 0.0029 | 0.0033 | 0.0040 | 0.0052 | 0.0065 | 90% |
| Zn–O | 1.957 | 1 | 0.0028 | 0.0028 | 0.0032 | 0.0038 | 0.0050 | 0.0063 | 89% |
| Zn–O | 1.958 | 1 | 0.0028 | 0.0029 | 0.0032 | 0.0038 | 0.0050 | 0.0062 | 91% |
| Zn–O | 1.971 | 1 | 0.0030 | 0.0031 | 0.0036 | 0.0044 | 0.0058 | 0.0073 | 88% |
| Zn–O | 1.982 | 1 | 0.0029 | 0.0030 | 0.0035 | 0.0042 | 0.0056 | 0.0071 | 88% |
| Zn–O | 1.984 | 1 | 0.0030 | 0.0031 | 0.0035 | 0.0043 | 0.0057 | 0.0072 | 87% |
| Zn–O | 1.985 | 1 | 0.0030 | 0.0031 | 0.0036 | 0.0044 | 0.0058 | 0.0074 | 89% |
| Zn–O | 1.995 | 1 | 0.0032 | 0.0034 | 0.0040 | 0.0050 | 0.0067 | 0.0085 | 86% |
| Zn–O | 1.998 | 1 | 0.0031 | 0.0033 | 0.0039 | 0.0049 | 0.0065 | 0.0083 | 84% |
| Zn–O | 2.031 | 1 | 0.0032 | 0.0034 | 0.0043 | 0.0055 | 0.0076 | 0.0097 | 88% |
| Zn–O | 2.035 | 1 | 0.0035 | 0.0039 | 0.0050 | 0.0065 | 0.0090 | 0.0116 | 78% |
| Zn–O | 2.041 | 1 | 0.0035 | 0.0037 | 0.0045 | 0.0058 | 0.0079 | 0.0101 | 81% |
| Zn–O | 2.052 | 1 | 0.0036 | 0.0040 | 0.0050 | 0.0065 | 0.0089 | 0.0115 | 84% |
| Zn–O | 2.062 | 1 | 0.0038 | 0.0042 | 0.0053 | 0.0068 | 0.0094 | 0.0121 | 77% |
| Zn–O | 2.063 | 1 | 0.0038 | 0.0040 | 0.0050 | 0.0063 | 0.0087 | 0.0112 | 85% |
| Zn–O | 2.069 | 1 | 0.0035 | 0.0039 | 0.0050 | 0.0065 | 0.0091 | 0.0117 | 82% |
| Zn–O | 2.073 | 1 | 0.0039 | 0.0041 | 0.0052 | 0.0066 | 0.0091 | 0.0118 | 83% |
| Zn–O | 2.115 | 1 | 0.0046 | 0.0051 | 0.0068 | 0.0090 | 0.0127 | 0.0165 | 79% |
| Zn–O | 2.119 | 1 | 0.0038 | 0.0047 | 0.0067 | 0.0089 | 0.0126 | 0.0165 | 69% |
| Zn–O | 2.124 | 1 | 0.0043 | 0.0048 | 0.0063 | 0.0083 | 0.0117 | 0.0152 | 70% |
| Zn–O | 2.172 | 1 | 0.0050 | 0.0061 | 0.0087 | 0.0119 | 0.0171 | 0.0224 | 63% |
| Zn–O | 2.175 | 1 | 0.0054 | 0.0072 | 0.0110 | 0.0153 | 0.0221 | 0.0291 | 61% |
| Zn–O | 2.204 | 1 | 0.0047 | 0.0063 | 0.0096 | 0.0133 | 0.0192 | 0.0253 | 64% |
| Zn–O | 2.214 | 1 | 0.0051 | 0.0063 | 0.0092 | 0.0127 | 0.0183 | 0.0240 | 60% |
| Zn–O | 2.485 | 1 | 0.0093 | 0.0178 | 0.0320 | 0.0469 | 0.0695 | 0.0922 | 15% |
| Cs–O | 3.007 | 1 | 0.0052 | 0.0073 | 0.0117 | 0.0167 | 0.0243 | 0.0320 | 72% |
| Cs–O | 3.018 | 1 | 0.0057 | 0.0078 | 0.0127 | 0.0180 | 0.0264 | 0.0348 | 68% |
| Cs–O | 3.034 | 1 | 0.0066 | 0.0092 | 0.0152 | 0.0217 | 0.0319 | 0.0422 | 68% |
| Cs–O | 3.089 | 1 | 0.0062 | 0.0093 | 0.0155 | 0.0223 | 0.0327 | 0.0433 | 66% |
| Cs–O | 3.106 | 1 | 0.0058 | 0.0086 | 0.0143 | 0.0205 | 0.0300 | 0.0397 | 60% |
| Cs–O | 3.119 | 1 | 0.0069 | 0.0103 | 0.0174 | 0.0251 | 0.0369 | 0.0489 | 56% |
| Cs–O | 3.148 | 1 | 0.0071 | 0.0105 | 0.0178 | 0.0256 | 0.0377 | 0.0499 | 54% |
| Cs–O | 3.150 | 1 | 0.0070 | 0.0109 | 0.0186 | 0.0269 | 0.0397 | 0.0525 | 62% |
| Cs–O | 3.162 | 1 | 0.0077 | 0.0137 | 0.0242 | 0.0353 | 0.0523 | 0.0693 | 47% |
| Cs–O | 3.163 | 1 | 0.0068 | 0.0111 | 0.0190 | 0.0275 | 0.0405 | 0.0536 | 43% |
| Cs–O | 3.163 | 1 | 0.0071 | 0.0111 | 0.0191 | 0.0276 | 0.0407 | 0.0539 | 60% |
| Cs–O | 3.182 | 1 | 0.0076 | 0.0129 | 0.0226 | 0.0329 | 0.0486 | 0.0645 | 57% |
| Cs–O | 3.205 | 1 | 0.0082 | 0.0132 | 0.0231 | 0.0337 | 0.0497 | 0.0660 | 49% |
| Cs–O | 3.209 | 1 | 0.0068 | 0.0159 | 0.0296 | 0.0437 | 0.0649 | 0.0863 | 26% |
| Cs–O | 3.222 | 1 | 0.0074 | 0.0155 | 0.0285 | 0.0419 | 0.0622 | 0.0826 | 41% |
| Cs–O | 3.242 | 1 | 0.0075 | 0.0128 | 0.0223 | 0.0325 | 0.0480 | 0.0636 | 45% |
| Cs–O | 3.250 | 1 | 0.0092 | 0.0163 | 0.0292 | 0.0427 | 0.0634 | 0.0841 | 36% |
| Cs–O | 3.256 | 1 | 0.0077 | 0.0130 | 0.0224 | 0.0325 | 0.0480 | 0.0636 | 36% |
| Cs–O | 3.419 | 1 | 0.0109 | 0.0236 | 0.0440 | 0.0649 | 0.0967 | 0.1285 | 16% |
| Cs–O | 3.455 | 1 | 0.0150 | 0.0372 | 0.0710 | 0.1054 | 0.1574 | 0.2095 | 12% |
| Au–O | 1.987 | 1 | 0.0019 | 0.0019 | 0.0021 | 0.0023 | 0.0028 | 0.0034 | 94% |
| Au–O | 2.006 | 1 | 0.0021 | 0.0021 | 0.0022 | 0.0025 | 0.0031 | 0.0039 | 93% |
| Au–O | 2.007 | 1 | 0.0020 | 0.0020 | 0.0022 | 0.0025 | 0.0032 | 0.0039 | 94% |
| Au–O | 2.009 | 1 | 0.0021 | 0.0021 | 0.0022 | 0.0025 | 0.0031 | 0.0037 | 94% |
| Au–O | 2.010 | 1 | 0.0021 | 0.0021 | 0.0022 | 0.0025 | 0.0031 | 0.0038 | 94% |
| Au–O | 2.047 | 1 | 0.0022 | 0.0022 | 0.0024 | 0.0028 | 0.0036 | 0.0045 | 92% |
| Cs–Au | 3.674 | 1 | 0.0041 | 0.0113 | 0.0218 | 0.0325 | 0.0486 | 0.0647 | 40% |
| Cs–Au | 3.814 | 1 | 0.0040 | 0.0111 | 0.0215 | 0.0320 | 0.0478 | 0.0637 | 39% |

Where a shell is narrow, a measurement sees its thermal σ² and the static variance of its lengths added together. By kind, and split at any gap of over 0.2 Å, these are:

| Pair | Contacts in the primitive cell | Mean length (Å) | Static variance (Å²) | Thermal σ² at 20 K (Å²) | At 300 K | Range of lengths (Å) | Range of σ² at 300 K |
| --- | --- | --- | --- | --- | --- | --- | --- |
| H–O | 12 | 0.970 | 0.0000 | 0.0049 | 0.0049 | 0.961 to 0.982 | 0.0046 to 0.0052 |
| K–H from 3.05 Å | 1 | 3.048 | 0.0000 | 0.0307 | 0.0537 | 3.048 to 3.048 | 0.0537 to 0.0537 |
| K–H from 3.29 Å | 3 | 3.380 | 0.0046 | 0.0236 | 0.0513 | 3.288 to 3.450 | 0.0469 to 0.0583 |
| K–H from 3.88 Å | 1 | 3.879 | 0.0000 | 0.0179 | 0.0470 | 3.879 to 3.879 | 0.0470 to 0.0470 |
| Zn–H | 25 | 2.564 | 0.0150 | 0.0152 | 0.0195 | 2.355 to 2.931 | 0.0141 to 0.0309 |
| Cs–H | 2 | 3.730 | 0.0081 | 0.0211 | 0.0553 | 3.640 to 3.820 | 0.0464 to 0.0641 |
| H–Au | 5 | 2.446 | 0.0001 | 0.0127 | 0.0135 | 2.425 to 2.459 | 0.0127 to 0.0142 |
| N–O | 18 | 1.252 | 0.0007 | 0.0017 | 0.0018 | 1.218 to 1.314 | 0.0016 to 0.0021 |
| K–N from 3.13 Å | 2 | 3.184 | 0.0025 | 0.0056 | 0.0165 | 3.134 to 3.234 | 0.0163 to 0.0166 |
| K–N from 3.46 Å | 2 | 3.477 | 0.0001 | 0.0074 | 0.0328 | 3.465 to 3.489 | 0.0260 to 0.0395 |
| Cs–N from 3.43 Å | 8 | 3.552 | 0.0061 | 0.0049 | 0.0226 | 3.434 to 3.674 | 0.0136 to 0.0372 |
| Cs–N from 3.96 Å | 2 | 3.970 | 0.0001 | 0.0057 | 0.0319 | 3.962 to 3.978 | 0.0296 to 0.0342 |
| Cs–N from 4.32 Å | 3 | 4.404 | 0.0037 | 0.0063 | 0.0399 | 4.319 to 4.456 | 0.0320 to 0.0450 |
| K–O | 9 | 2.880 | 0.0170 | 0.0086 | 0.0335 | 2.755 to 3.188 | 0.0220 to 0.0793 |
| Zn–O from 1.90 Å | 28 | 2.036 | 0.0077 | 0.0035 | 0.0065 | 1.903 to 2.214 | 0.0031 to 0.0153 |
| Zn–O from 2.48 Å | 1 | 2.485 | 0.0000 | 0.0093 | 0.0469 | 2.485 to 2.485 | 0.0469 to 0.0469 |
| Cs–O | 20 | 3.180 | 0.0124 | 0.0076 | 0.0349 | 3.007 to 3.455 | 0.0167 to 0.1054 |
| Au–O | 6 | 2.011 | 0.0003 | 0.0020 | 0.0025 | 1.987 to 2.047 | 0.0023 to 0.0028 |
| Cs–Au | 2 | 3.744 | 0.0049 | 0.0040 | 0.0322 | 3.674 to 3.814 | 0.0320 to 0.0325 |

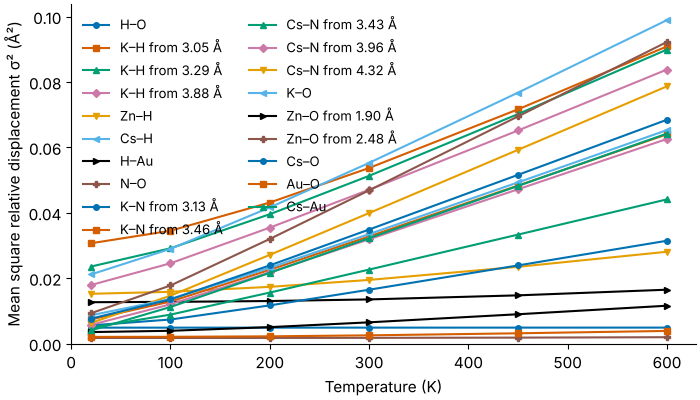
The mean σ² of each kind of near contact in ordering F2-1. A stiff bond has a small value that rises slowly.

#### Pair distribution

Every pair within 13.5 Å adds a Gaussian of variance σ² at its distance. With ρᵢⱼ(r) the pairs of two elements per Å and per atom, each counted from both of its atoms, ρ the atoms per Å³ and w an element's weight, G(r) = Σ wᵢ·wⱼ·ρᵢⱼ(r)/(⟨w⟩²·r) − 4πr·ρ. Here ρ = 1/12.721. For X-rays w is taken as the atomic number, and for neutrons it is the natural element's scattering length in pymatgen's table. That length is negative for H, whose pairs with the other elements give negative peaks. At 300 K, in 1/Å²:

| r (Å) | X-rays | neutrons |
| --- | --- | --- |
| 1.20 | −0.48 | 6.15 |
| 1.30 | −0.68 | 5.02 |
| 1.40 | −1.36 | −1.20 |
| 1.50 | −1.48 | −1.52 |
| 1.60 | −1.58 | −1.70 |
| 1.70 | −1.67 | −1.92 |
| 1.80 | −1.64 | −1.91 |
| 1.90 | −0.23 | 0.01 |
| 2.00 | 2.49 | 2.61 |
| 2.10 | 0.08 | 1.69 |
| 2.20 | −0.98 | 1.51 |
| 2.30 | −1.91 | −2.63 |
| 2.40 | −2.07 | −3.66 |
| 2.50 | −2.12 | −3.99 |
| 2.60 | −2.08 | −3.41 |
| 2.70 | −1.83 | −2.22 |
| 2.80 | −1.15 | −0.98 |
| 2.90 | 0.09 | −0.05 |
| 3.00 | 1.62 | 0.64 |
| 3.10 | 2.24 | 1.06 |
| 3.20 | 1.98 | 1.18 |
| 3.30 | 1.95 | 1.16 |
| 3.40 | 1.69 | 0.80 |
| 3.50 | 0.88 | 0.26 |
| 3.60 | 0.31 | −0.04 |
| 3.70 | 0.21 | −0.10 |
| 3.80 | 0.17 | −0.02 |
| 3.90 | 0.18 | 0.30 |
| 4.00 | 0.19 | 0.68 |
| 4.10 | −0.27 | 0.31 |
| 4.20 | −0.57 | −0.16 |
| 4.30 | −0.57 | −0.49 |
| 4.40 | −0.49 | −0.64 |
| 4.50 | −0.41 | −0.51 |
| 4.60 | −0.31 | −0.09 |
| 4.70 | −0.17 | 0.38 |
| 4.80 | −0.03 | 0.62 |
| 4.90 | 0.05 | 0.62 |
| 5.00 | 0.02 | 0.62 |
| 5.10 | −0.17 | 0.59 |
| 5.20 | −0.42 | 0.46 |
| 5.30 | −0.65 | 0.23 |
| 5.40 | −0.92 | −0.05 |
| 5.50 | −1.12 | −0.27 |
| 5.60 | −0.95 | −0.32 |
| 5.70 | −0.24 | −0.14 |
| 5.80 | 0.79 | 0.23 |
| 5.90 | 1.62 | 0.57 |
| 6.00 | 1.78 | 0.64 |
| 6.10 | 1.43 | 0.49 |
| 6.20 | 0.91 | 0.29 |
| 6.30 | 0.32 | 0.05 |
| 6.40 | −0.19 | −0.19 |
| 6.50 | −0.37 | −0.30 |
| 6.60 | −0.28 | −0.31 |
| 6.70 | −0.29 | −0.33 |
| 6.80 | −0.53 | −0.40 |
| 6.90 | −0.83 | −0.44 |
| 7.00 | −1.02 | −0.39 |
| 7.10 | −1.03 | −0.30 |
| 7.20 | −0.85 | −0.22 |
| 7.30 | −0.59 | −0.18 |
| 7.40 | −0.37 | −0.21 |
| 7.50 | −0.32 | −0.27 |
| 7.60 | −0.41 | −0.35 |
| 7.70 | −0.52 | −0.46 |
| 7.80 | −0.49 | −0.51 |
| 7.90 | −0.16 | −0.40 |
| 8.00 | 0.62 | −0.08 |

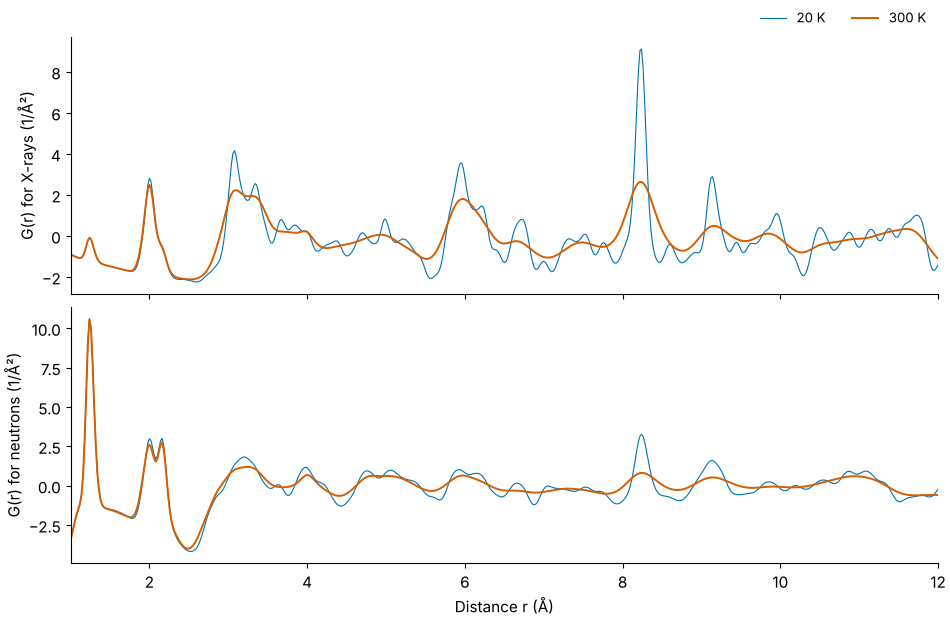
The reduced pair distribution function of ordering F2-1 at 20 and 300 K, weighted for X-rays and for neutrons. The peaks' widths come from harmonic vibration alone, with no instrument's blur.

#### Kinetic energies and isotopes

An atom's kinetic energy K is half of its share of every mode's energy, and its mean force constant is its mass times its mean square angular frequency. K exceeds the classical 3kT/2 by an amount that, when hot, goes as the force constant over the mass, so among one element's sites the stiffest draws the heavy isotopes most. Modes too soft to count elsewhere are given their classical energy here. For a nominal isotope one unit heavier than the element's mean mass m, whether or not it has one, ln β = (K/kT − 3/2)/(m + 1), to first order in the mass. For the first site below at 300 K that is (161.761/25.852 − 1.5)/(1.01 + 1) = 2369.13×10⁻³. Between two phases at equilibrium the difference of their 1000 ln β is the vibrational part of the fractionation, per thousand. In the heaviest elements the nucleus's size matters more.

| Element | Atoms | Nearest neighbour (Å) | K at 20 K (meV) | K at 300 K | K at 600 K | Force constant (N/m) | 1000 ln β at 300 K | At 600 K |
| --- | --- | --- | --- | --- | --- | --- | --- | --- |
| H | 1 | 0.968 | 158.267 | 161.761 | 177.615 | 285 | 2369.13 | 963.76 |
| H | 1 | 0.973 | 162.182 | 164.463 | 178.121 | 276 | 2421.17 | 968.63 |
| H | 1 | 0.968 | 159.385 | 162.599 | 178.094 | 286 | 2385.27 | 968.37 |
| H | 1 | 0.961 | 152.489 | 158.560 | 176.889 | 294 | 2307.46 | 956.77 |
| H | 1 | 0.982 | 163.782 | 165.514 | 177.484 | 262 | 2441.41 | 962.49 |
| H | 1 | 0.967 | 155.716 | 159.602 | 176.315 | 285 | 2327.53 | 951.23 |
| H | 1 | 0.980 | 161.133 | 163.387 | 176.372 | 262 | 2400.44 | 951.78 |
| H | 1 | 0.962 | 147.726 | 155.445 | 174.775 | 288 | 2247.44 | 936.40 |
| H | 1 | 0.973 | 162.391 | 164.508 | 177.918 | 274 | 2422.05 | 966.67 |
| H | 1 | 0.967 | 158.851 | 162.009 | 177.713 | 286 | 2373.89 | 964.70 |
| H | 1 | 0.973 | 159.815 | 162.173 | 176.293 | 271 | 2377.05 | 951.03 |
| H | 1 | 0.969 | 161.689 | 164.124 | 178.474 | 282 | 2414.65 | 972.03 |
| N | 1 | 1.218 | 87.483 | 94.931 | 114.546 | 955 | 144.74 | 47.67 |
| N | 1 | 1.226 | 88.609 | 96.113 | 115.412 | 977 | 147.79 | 48.79 |
| N | 1 | 1.224 | 88.011 | 95.578 | 115.065 | 969 | 146.41 | 48.34 |
| N | 1 | 1.241 | 87.056 | 94.907 | 114.372 | 945 | 144.68 | 47.45 |
| N | 1 | 1.243 | 87.360 | 95.227 | 114.600 | 950 | 145.50 | 47.74 |
| N | 1 | 1.237 | 88.177 | 95.662 | 115.007 | 964 | 146.62 | 48.27 |
| O | 1 | 0.973 | 40.631 | 56.022 | 88.824 | 403 | 39.24 | 12.82 |
| O | 1 | 0.968 | 42.276 | 57.087 | 89.500 | 431 | 41.66 | 13.59 |
| O | 1 | 0.961 | 38.943 | 55.804 | 88.855 | 423 | 38.74 | 12.86 |
| O | 1 | 0.968 | 40.005 | 55.913 | 88.838 | 413 | 38.99 | 12.84 |
| O | 1 | 0.967 | 39.627 | 55.623 | 88.644 | 408 | 38.33 | 12.62 |
| O | 1 | 0.982 | 43.280 | 57.075 | 89.278 | 403 | 41.64 | 13.34 |
| O | 1 | 1.259 | 41.705 | 59.905 | 90.447 | 360 | 48.08 | 14.67 |
| O | 1 | 1.224 | 43.020 | 61.623 | 91.932 | 412 | 51.98 | 16.36 |
| O | 1 | 1.237 | 43.234 | 61.120 | 91.436 | 393 | 50.84 | 15.79 |
| O | 1 | 1.243 | 41.693 | 60.587 | 91.059 | 381 | 49.63 | 15.36 |
| O | 1 | 1.314 | 47.487 | 61.732 | 91.048 | 368 | 52.23 | 15.35 |
| O | 1 | 1.242 | 42.166 | 60.591 | 91.074 | 382 | 49.64 | 15.38 |
| O | 1 | 1.253 | 42.333 | 60.329 | 90.771 | 371 | 49.04 | 15.04 |
| O | 1 | 1.238 | 44.223 | 61.508 | 91.664 | 400 | 51.72 | 16.05 |
| O | 1 | 1.232 | 44.395 | 61.560 | 91.737 | 403 | 51.84 | 16.13 |
| O | 1 | 1.226 | 45.580 | 62.421 | 92.343 | 422 | 53.80 | 16.82 |
| O | 1 | 1.233 | 43.942 | 61.599 | 91.784 | 404 | 51.93 | 16.19 |
| O | 1 | 1.241 | 42.360 | 60.703 | 91.151 | 384 | 49.89 | 15.47 |
| O | 1 | 1.298 | 45.483 | 60.919 | 90.736 | 362 | 50.38 | 15.00 |
| O | 1 | 1.283 | 45.766 | 61.405 | 91.115 | 374 | 51.49 | 15.43 |
| O | 1 | 1.262 | 41.661 | 59.734 | 90.318 | 356 | 47.68 | 14.52 |
| O | 1 | 1.256 | 41.079 | 59.959 | 90.524 | 363 | 48.20 | 14.75 |
| O | 1 | 1.218 | 43.943 | 62.021 | 92.221 | 421 | 52.89 | 16.69 |
| O | 1 | 1.279 | 45.375 | 60.847 | 90.785 | 365 | 50.22 | 15.05 |
| O | 1 | 0.973 | 40.883 | 55.655 | 88.582 | 397 | 38.40 | 12.54 |
| O | 1 | 0.967 | 41.389 | 56.046 | 88.836 | 412 | 39.29 | 12.83 |
| O | 1 | 0.962 | 37.496 | 55.454 | 88.715 | 420 | 37.95 | 12.70 |
| O | 1 | 0.980 | 43.835 | 58.447 | 90.206 | 432 | 44.76 | 14.39 |
| O | 1 | 0.969 | 41.277 | 55.957 | 88.777 | 407 | 39.09 | 12.77 |
| O | 1 | 0.973 | 42.570 | 56.613 | 89.107 | 411 | 40.58 | 13.14 |
| K | 1 | 2.755 | 11.265 | 40.030 | 78.190 | 40 | 1.21 | 0.31 |
| Zn | 1 | 1.933 | 16.789 | 42.436 | 79.476 | 203 | 2.13 | 0.56 |
| Zn | 1 | 1.971 | 15.541 | 41.686 | 79.066 | 159 | 1.69 | 0.44 |
| Zn | 1 | 1.995 | 15.966 | 41.638 | 79.035 | 155 | 1.67 | 0.43 |
| Zn | 1 | 1.909 | 16.010 | 42.303 | 79.407 | 195 | 2.05 | 0.54 |
| Zn | 1 | 1.957 | 16.201 | 41.875 | 79.163 | 169 | 1.80 | 0.47 |
| Zn | 1 | 1.903 | 16.687 | 42.440 | 79.483 | 204 | 2.13 | 0.56 |
| Cs | 1 | 3.007 | 6.132 | 39.166 | 77.752 | 41 | 0.11 | 0.03 |
| Cs | 1 | 3.089 | 6.073 | 39.135 | 77.736 | 38 | 0.10 | 0.03 |
| Au | 1 | 1.987 | 8.626 | 40.183 | 78.299 | 237 | 0.27 | 0.07 |
| Au | 1 | 2.006 | 8.381 | 40.047 | 78.228 | 215 | 0.25 | 0.07 |
| Au | 1 | 2.009 | 8.763 | 40.197 | 78.310 | 241 | 0.28 | 0.07 |

### Ordering F2-2

The phonons are the learned potential's, from a supercell of 3180 atoms and a mesh of 8×8×4 wave vectors. Distances are those of its static structure, with no thermal expansion.

#### Near contacts

Each row is a set of contacts that symmetry makes equal, in the first shell of its two elements. Two elements are listed if their shortest distance is within 1.25 times the larger of their nearest-neighbour distances. A shell ends at the widest gap in their distances that begins within 1.35 times the shortest. σ² is in Å². The last column is the share of the two atoms' separate motion at 300 K that their moving together removes.

| Pair | Length (Å) | In the primitive cell | σ² at 20 K | σ² at 100 K | σ² at 200 K | σ² at 300 K | σ² at 450 K | σ² at 600 K | Correlation |
| --- | --- | --- | --- | --- | --- | --- | --- | --- | --- |
| H–O | 0.963 | 1 | 0.0047 | 0.0047 | 0.0047 | 0.0047 | 0.0047 | 0.0047 | 90% |
| H–O | 0.963 | 1 | 0.0047 | 0.0047 | 0.0047 | 0.0047 | 0.0047 | 0.0047 | 90% |
| H–O | 0.966 | 1 | 0.0048 | 0.0048 | 0.0048 | 0.0048 | 0.0048 | 0.0048 | 92% |
| H–O | 0.966 | 1 | 0.0048 | 0.0048 | 0.0048 | 0.0048 | 0.0048 | 0.0048 | 88% |
| H–O | 0.967 | 1 | 0.0048 | 0.0048 | 0.0048 | 0.0048 | 0.0048 | 0.0048 | 91% |
| H–O | 0.967 | 1 | 0.0048 | 0.0048 | 0.0048 | 0.0048 | 0.0048 | 0.0048 | 88% |
| H–O | 0.968 | 1 | 0.0048 | 0.0048 | 0.0048 | 0.0048 | 0.0048 | 0.0048 | 91% |
| H–O | 0.971 | 1 | 0.0049 | 0.0049 | 0.0049 | 0.0049 | 0.0049 | 0.0049 | 90% |
| H–O | 0.972 | 1 | 0.0049 | 0.0049 | 0.0049 | 0.0049 | 0.0049 | 0.0049 | 86% |
| H–O | 0.974 | 1 | 0.0050 | 0.0050 | 0.0050 | 0.0050 | 0.0050 | 0.0050 | 86% |
| H–O | 0.978 | 1 | 0.0051 | 0.0051 | 0.0051 | 0.0051 | 0.0051 | 0.0051 | 91% |
| H–O | 0.981 | 1 | 0.0052 | 0.0052 | 0.0052 | 0.0052 | 0.0052 | 0.0052 | 90% |
| Zn–H | 2.331 | 1 | 0.0149 | 0.0150 | 0.0153 | 0.0160 | 0.0178 | 0.0204 | 68% |
| Zn–H | 2.409 | 1 | 0.0152 | 0.0153 | 0.0158 | 0.0167 | 0.0190 | 0.0219 | 66% |
| Zn–H | 2.441 | 1 | 0.0154 | 0.0155 | 0.0160 | 0.0171 | 0.0197 | 0.0230 | 72% |
| Zn–H | 2.445 | 1 | 0.0130 | 0.0132 | 0.0137 | 0.0146 | 0.0165 | 0.0189 | 73% |
| Zn–H | 2.467 | 1 | 0.0123 | 0.0125 | 0.0130 | 0.0139 | 0.0157 | 0.0180 | 70% |
| Zn–H | 2.475 | 1 | 0.0147 | 0.0149 | 0.0155 | 0.0167 | 0.0192 | 0.0224 | 69% |
| Zn–H | 2.489 | 1 | 0.0129 | 0.0130 | 0.0133 | 0.0141 | 0.0160 | 0.0183 | 76% |
| Zn–H | 2.494 | 1 | 0.0165 | 0.0168 | 0.0178 | 0.0196 | 0.0232 | 0.0277 | 71% |
| Zn–H | 2.496 | 1 | 0.0141 | 0.0143 | 0.0149 | 0.0161 | 0.0186 | 0.0218 | 71% |
| Zn–H | 2.512 | 1 | 0.0167 | 0.0170 | 0.0179 | 0.0195 | 0.0230 | 0.0272 | 63% |
| Zn–H | 2.512 | 1 | 0.0138 | 0.0140 | 0.0146 | 0.0158 | 0.0183 | 0.0214 | 69% |
| Zn–H | 2.541 | 1 | 0.0149 | 0.0154 | 0.0166 | 0.0185 | 0.0221 | 0.0262 | 60% |
| Zn–H | 2.542 | 1 | 0.0126 | 0.0129 | 0.0135 | 0.0145 | 0.0166 | 0.0191 | 74% |
| Zn–H | 2.571 | 1 | 0.0152 | 0.0159 | 0.0174 | 0.0194 | 0.0233 | 0.0278 | 60% |
| Zn–H | 2.581 | 1 | 0.0149 | 0.0157 | 0.0179 | 0.0206 | 0.0253 | 0.0304 | 55% |
| Zn–H | 2.590 | 1 | 0.0147 | 0.0151 | 0.0164 | 0.0181 | 0.0215 | 0.0255 | 57% |
| Zn–H | 2.599 | 1 | 0.0130 | 0.0134 | 0.0145 | 0.0160 | 0.0188 | 0.0222 | 61% |
| Zn–H | 2.664 | 1 | 0.0167 | 0.0179 | 0.0209 | 0.0245 | 0.0309 | 0.0379 | 55% |
| Zn–H | 2.664 | 1 | 0.0205 | 0.0219 | 0.0256 | 0.0305 | 0.0391 | 0.0486 | 45% |
| Zn–H | 2.665 | 1 | 0.0155 | 0.0158 | 0.0170 | 0.0191 | 0.0232 | 0.0280 | 63% |
| Zn–H | 2.673 | 1 | 0.0146 | 0.0151 | 0.0165 | 0.0186 | 0.0225 | 0.0269 | 64% |
| Zn–H | 2.687 | 1 | 0.0149 | 0.0156 | 0.0173 | 0.0197 | 0.0240 | 0.0289 | 51% |
| Zn–H | 2.712 | 1 | 0.0170 | 0.0182 | 0.0212 | 0.0250 | 0.0317 | 0.0391 | 58% |
| Zn–H | 2.811 | 1 | 0.0181 | 0.0207 | 0.0258 | 0.0318 | 0.0419 | 0.0526 | 38% |
| Zn–H | 3.001 | 1 | 0.0174 | 0.0204 | 0.0259 | 0.0321 | 0.0422 | 0.0530 | 33% |
| Zn–H | 3.107 | 1 | 0.0274 | 0.0312 | 0.0393 | 0.0490 | 0.0653 | 0.0828 | 31% |
| Cs–H | 3.275 | 1 | 0.0290 | 0.0342 | 0.0437 | 0.0549 | 0.0736 | 0.0936 | 49% |
| Cs–H | 3.442 | 1 | 0.0316 | 0.0368 | 0.0476 | 0.0606 | 0.0823 | 0.1054 | 32% |
| Cs–H | 3.544 | 1 | 0.0179 | 0.0260 | 0.0377 | 0.0497 | 0.0684 | 0.0878 | 20% |
| Cs–H | 3.546 | 1 | 0.0174 | 0.0243 | 0.0351 | 0.0466 | 0.0646 | 0.0832 | 25% |
| Cs–H | 3.809 | 1 | 0.0216 | 0.0299 | 0.0422 | 0.0551 | 0.0753 | 0.0964 | 13% |
| Cs–H | 3.900 | 1 | 0.0163 | 0.0252 | 0.0381 | 0.0515 | 0.0722 | 0.0934 | 29% |
| Cs–H | 4.149 | 1 | 0.0134 | 0.0205 | 0.0313 | 0.0427 | 0.0603 | 0.0783 | 21% |
| Cs–H | 4.153 | 1 | 0.0290 | 0.0391 | 0.0548 | 0.0720 | 0.0995 | 0.1281 | 9% |
| H–Au | 2.415 | 1 | 0.0121 | 0.0122 | 0.0125 | 0.0129 | 0.0140 | 0.0155 | 77% |
| H–Au | 2.431 | 1 | 0.0129 | 0.0130 | 0.0132 | 0.0136 | 0.0148 | 0.0165 | 73% |
| H–Au | 2.439 | 1 | 0.0132 | 0.0132 | 0.0134 | 0.0138 | 0.0150 | 0.0168 | 74% |
| H–Au | 2.441 | 1 | 0.0124 | 0.0125 | 0.0128 | 0.0133 | 0.0146 | 0.0162 | 73% |
| H–Au | 2.448 | 1 | 0.0131 | 0.0132 | 0.0134 | 0.0138 | 0.0150 | 0.0168 | 75% |
| N–O | 1.220 | 1 | 0.0015 | 0.0016 | 0.0016 | 0.0016 | 0.0016 | 0.0017 | 96% |
| N–O | 1.226 | 1 | 0.0016 | 0.0016 | 0.0016 | 0.0016 | 0.0016 | 0.0017 | 96% |
| N–O | 1.228 | 1 | 0.0016 | 0.0016 | 0.0016 | 0.0016 | 0.0017 | 0.0018 | 98% |
| N–O | 1.231 | 1 | 0.0016 | 0.0016 | 0.0016 | 0.0016 | 0.0017 | 0.0018 | 96% |
| N–O | 1.237 | 1 | 0.0016 | 0.0016 | 0.0017 | 0.0017 | 0.0017 | 0.0018 | 98% |
| N–O | 1.241 | 1 | 0.0017 | 0.0017 | 0.0017 | 0.0017 | 0.0017 | 0.0019 | 97% |
| N–O | 1.241 | 1 | 0.0017 | 0.0017 | 0.0017 | 0.0018 | 0.0019 | 0.0020 | 96% |
| N–O | 1.241 | 1 | 0.0016 | 0.0016 | 0.0017 | 0.0017 | 0.0017 | 0.0018 | 96% |
| N–O | 1.243 | 1 | 0.0017 | 0.0017 | 0.0017 | 0.0017 | 0.0017 | 0.0018 | 96% |
| N–O | 1.244 | 1 | 0.0017 | 0.0017 | 0.0017 | 0.0017 | 0.0018 | 0.0019 | 98% |
| N–O | 1.253 | 1 | 0.0017 | 0.0017 | 0.0017 | 0.0017 | 0.0018 | 0.0019 | 97% |
| N–O | 1.254 | 1 | 0.0017 | 0.0017 | 0.0017 | 0.0018 | 0.0018 | 0.0019 | 97% |
| N–O | 1.258 | 1 | 0.0017 | 0.0017 | 0.0018 | 0.0018 | 0.0019 | 0.0020 | 97% |
| N–O | 1.259 | 1 | 0.0018 | 0.0018 | 0.0018 | 0.0018 | 0.0019 | 0.0020 | 97% |
| N–O | 1.275 | 1 | 0.0018 | 0.0018 | 0.0018 | 0.0019 | 0.0020 | 0.0021 | 96% |
| N–O | 1.281 | 1 | 0.0018 | 0.0018 | 0.0019 | 0.0019 | 0.0020 | 0.0021 | 96% |
| N–O | 1.293 | 1 | 0.0019 | 0.0019 | 0.0020 | 0.0021 | 0.0022 | 0.0025 | 94% |
| N–O | 1.306 | 1 | 0.0020 | 0.0020 | 0.0020 | 0.0021 | 0.0022 | 0.0024 | 97% |
| K–N | 3.229 | 1 | 0.0056 | 0.0074 | 0.0118 | 0.0167 | 0.0243 | 0.0320 | 70% |
| K–N | 3.303 | 1 | 0.0063 | 0.0090 | 0.0150 | 0.0214 | 0.0314 | 0.0414 | 69% |
| K–N | 3.378 | 1 | 0.0065 | 0.0105 | 0.0178 | 0.0256 | 0.0376 | 0.0497 | 51% |
| K–N | 3.528 | 1 | 0.0077 | 0.0138 | 0.0244 | 0.0355 | 0.0525 | 0.0696 | 43% |
| K–N | 3.710 | 1 | 0.0076 | 0.0125 | 0.0218 | 0.0317 | 0.0467 | 0.0618 | 39% |
| Cs–N | 3.348 | 1 | 0.0044 | 0.0069 | 0.0116 | 0.0166 | 0.0243 | 0.0321 | 66% |
| Cs–N | 3.353 | 1 | 0.0041 | 0.0064 | 0.0107 | 0.0152 | 0.0221 | 0.0292 | 65% |
| Cs–N | 3.464 | 1 | 0.0041 | 0.0064 | 0.0107 | 0.0153 | 0.0223 | 0.0294 | 63% |
| Cs–N | 3.504 | 1 | 0.0045 | 0.0071 | 0.0120 | 0.0172 | 0.0252 | 0.0333 | 78% |
| Cs–N | 3.531 | 1 | 0.0046 | 0.0079 | 0.0136 | 0.0197 | 0.0289 | 0.0383 | 59% |
| Cs–N | 3.541 | 1 | 0.0044 | 0.0066 | 0.0111 | 0.0158 | 0.0232 | 0.0306 | 78% |
| Cs–N | 3.771 | 1 | 0.0059 | 0.0124 | 0.0226 | 0.0331 | 0.0490 | 0.0649 | 44% |
| K–O | 2.780 | 1 | 0.0075 | 0.0098 | 0.0156 | 0.0221 | 0.0323 | 0.0426 | 66% |
| K–O | 2.800 | 1 | 0.0081 | 0.0109 | 0.0177 | 0.0252 | 0.0369 | 0.0488 | 62% |
| K–O | 2.818 | 1 | 0.0081 | 0.0114 | 0.0187 | 0.0268 | 0.0393 | 0.0519 | 67% |
| K–O | 2.820 | 1 | 0.0088 | 0.0125 | 0.0208 | 0.0300 | 0.0441 | 0.0583 | 57% |
| K–O | 2.873 | 1 | 0.0089 | 0.0130 | 0.0219 | 0.0315 | 0.0464 | 0.0614 | 53% |
| K–O | 2.879 | 1 | 0.0102 | 0.0163 | 0.0285 | 0.0414 | 0.0612 | 0.0811 | 41% |
| K–O | 2.977 | 1 | 0.0095 | 0.0164 | 0.0288 | 0.0420 | 0.0621 | 0.0823 | 42% |
| K–O | 3.039 | 1 | 0.0108 | 0.0194 | 0.0343 | 0.0500 | 0.0741 | 0.0983 | 26% |
| K–O | 3.485 | 1 | 0.0147 | 0.0357 | 0.0676 | 0.1002 | 0.1495 | 0.1988 | −8% |
| K–O | 3.492 | 1 | 0.0127 | 0.0248 | 0.0454 | 0.0667 | 0.0992 | 0.1318 | 8% |
| K–O | 3.611 | 1 | 0.0145 | 0.0310 | 0.0577 | 0.0852 | 0.1268 | 0.1687 | 11% |
| Zn–O | 1.891 | 1 | 0.0024 | 0.0024 | 0.0026 | 0.0030 | 0.0038 | 0.0047 | 92% |
| Zn–O | 1.903 | 1 | 0.0024 | 0.0025 | 0.0027 | 0.0031 | 0.0040 | 0.0049 | 92% |
| Zn–O | 1.930 | 1 | 0.0027 | 0.0027 | 0.0029 | 0.0034 | 0.0044 | 0.0054 | 88% |
| Zn–O | 1.937 | 1 | 0.0027 | 0.0027 | 0.0030 | 0.0036 | 0.0046 | 0.0058 | 91% |
| Zn–O | 1.950 | 1 | 0.0028 | 0.0029 | 0.0033 | 0.0039 | 0.0051 | 0.0065 | 88% |
| Zn–O | 1.950 | 1 | 0.0028 | 0.0028 | 0.0031 | 0.0037 | 0.0048 | 0.0060 | 90% |
| Zn–O | 1.955 | 1 | 0.0028 | 0.0029 | 0.0033 | 0.0040 | 0.0052 | 0.0066 | 91% |
| Zn–O | 1.960 | 1 | 0.0028 | 0.0028 | 0.0032 | 0.0038 | 0.0050 | 0.0063 | 89% |
| Zn–O | 1.982 | 1 | 0.0031 | 0.0032 | 0.0038 | 0.0047 | 0.0063 | 0.0080 | 85% |
| Zn–O | 1.987 | 1 | 0.0030 | 0.0032 | 0.0037 | 0.0045 | 0.0059 | 0.0075 | 88% |
| Zn–O | 1.994 | 1 | 0.0031 | 0.0033 | 0.0039 | 0.0048 | 0.0064 | 0.0081 | 85% |
| Zn–O | 1.996 | 1 | 0.0031 | 0.0032 | 0.0037 | 0.0046 | 0.0061 | 0.0077 | 86% |
| Zn–O | 2.006 | 1 | 0.0031 | 0.0032 | 0.0039 | 0.0048 | 0.0065 | 0.0083 | 87% |
| Zn–O | 2.025 | 1 | 0.0031 | 0.0034 | 0.0043 | 0.0055 | 0.0075 | 0.0096 | 88% |
| Zn–O | 2.025 | 1 | 0.0034 | 0.0037 | 0.0047 | 0.0061 | 0.0083 | 0.0107 | 79% |
| Zn–O | 2.040 | 1 | 0.0035 | 0.0037 | 0.0045 | 0.0058 | 0.0079 | 0.0101 | 83% |
| Zn–O | 2.067 | 1 | 0.0038 | 0.0041 | 0.0051 | 0.0065 | 0.0089 | 0.0115 | 84% |
| Zn–O | 2.068 | 1 | 0.0038 | 0.0040 | 0.0050 | 0.0064 | 0.0088 | 0.0113 | 83% |
| Zn–O | 2.070 | 1 | 0.0038 | 0.0042 | 0.0054 | 0.0070 | 0.0097 | 0.0125 | 82% |
| Zn–O | 2.073 | 1 | 0.0036 | 0.0039 | 0.0052 | 0.0068 | 0.0095 | 0.0122 | 79% |
| Zn–O | 2.074 | 1 | 0.0039 | 0.0043 | 0.0055 | 0.0072 | 0.0100 | 0.0129 | 77% |
| Zn–O | 2.114 | 1 | 0.0043 | 0.0047 | 0.0062 | 0.0081 | 0.0114 | 0.0148 | 72% |
| Zn–O | 2.128 | 1 | 0.0039 | 0.0049 | 0.0070 | 0.0095 | 0.0134 | 0.0175 | 68% |
| Zn–O | 2.154 | 1 | 0.0052 | 0.0060 | 0.0085 | 0.0116 | 0.0166 | 0.0217 | 72% |
| Zn–O | 2.157 | 1 | 0.0049 | 0.0059 | 0.0085 | 0.0117 | 0.0167 | 0.0219 | 70% |
| Zn–O | 2.220 | 1 | 0.0054 | 0.0069 | 0.0103 | 0.0143 | 0.0206 | 0.0271 | 58% |
| Zn–O | 2.237 | 1 | 0.0062 | 0.0084 | 0.0131 | 0.0185 | 0.0270 | 0.0356 | 48% |
| Zn–O | 2.256 | 1 | 0.0053 | 0.0077 | 0.0123 | 0.0174 | 0.0254 | 0.0334 | 57% |
| Zn–O | 2.344 | 1 | 0.0075 | 0.0125 | 0.0216 | 0.0313 | 0.0461 | 0.0611 | 34% |
| Cs–O | 2.984 | 1 | 0.0054 | 0.0071 | 0.0111 | 0.0157 | 0.0228 | 0.0300 | 70% |
| Cs–O | 3.013 | 1 | 0.0058 | 0.0076 | 0.0121 | 0.0171 | 0.0249 | 0.0328 | 67% |
| Cs–O | 3.018 | 1 | 0.0064 | 0.0086 | 0.0138 | 0.0197 | 0.0288 | 0.0380 | 67% |
| Cs–O | 3.028 | 1 | 0.0071 | 0.0100 | 0.0168 | 0.0241 | 0.0355 | 0.0470 | 70% |
| Cs–O | 3.079 | 1 | 0.0067 | 0.0095 | 0.0159 | 0.0229 | 0.0336 | 0.0444 | 78% |
| Cs–O | 3.083 | 1 | 0.0062 | 0.0091 | 0.0153 | 0.0219 | 0.0321 | 0.0425 | 63% |
| Cs–O | 3.092 | 1 | 0.0055 | 0.0105 | 0.0187 | 0.0273 | 0.0403 | 0.0534 | 40% |
| Cs–O | 3.098 | 1 | 0.0056 | 0.0105 | 0.0185 | 0.0268 | 0.0396 | 0.0524 | 57% |
| Cs–O | 3.107 | 1 | 0.0070 | 0.0107 | 0.0183 | 0.0264 | 0.0389 | 0.0515 | 66% |
| Cs–O | 3.112 | 1 | 0.0068 | 0.0101 | 0.0172 | 0.0248 | 0.0365 | 0.0484 | 69% |
| Cs–O | 3.133 | 1 | 0.0055 | 0.0087 | 0.0146 | 0.0209 | 0.0307 | 0.0406 | 65% |
| Cs–O | 3.175 | 1 | 0.0075 | 0.0113 | 0.0191 | 0.0277 | 0.0408 | 0.0540 | 50% |
| Cs–O | 3.190 | 1 | 0.0083 | 0.0141 | 0.0249 | 0.0362 | 0.0536 | 0.0711 | 40% |
| Cs–O | 3.226 | 1 | 0.0070 | 0.0126 | 0.0220 | 0.0320 | 0.0472 | 0.0626 | 38% |
| Cs–O | 3.246 | 1 | 0.0075 | 0.0131 | 0.0230 | 0.0335 | 0.0495 | 0.0657 | 30% |
| Cs–O | 3.258 | 1 | 0.0089 | 0.0160 | 0.0288 | 0.0421 | 0.0624 | 0.0829 | 33% |
| Cs–O | 3.286 | 1 | 0.0072 | 0.0150 | 0.0269 | 0.0393 | 0.0583 | 0.0773 | 45% |
| Cs–O | 3.289 | 1 | 0.0083 | 0.0173 | 0.0319 | 0.0469 | 0.0697 | 0.0926 | 29% |
| Au–O | 1.994 | 1 | 0.0020 | 0.0020 | 0.0021 | 0.0024 | 0.0029 | 0.0036 | 95% |
| Au–O | 2.007 | 1 | 0.0021 | 0.0021 | 0.0022 | 0.0025 | 0.0031 | 0.0039 | 93% |
| Au–O | 2.009 | 1 | 0.0021 | 0.0021 | 0.0022 | 0.0025 | 0.0031 | 0.0038 | 94% |
| Au–O | 2.011 | 1 | 0.0021 | 0.0021 | 0.0022 | 0.0025 | 0.0031 | 0.0038 | 94% |
| Au–O | 2.015 | 1 | 0.0020 | 0.0021 | 0.0023 | 0.0027 | 0.0034 | 0.0042 | 95% |
| Au–O | 2.048 | 1 | 0.0022 | 0.0023 | 0.0025 | 0.0028 | 0.0036 | 0.0045 | 92% |
| Cs–Au | 3.625 | 1 | 0.0036 | 0.0092 | 0.0176 | 0.0262 | 0.0392 | 0.0522 | 46% |
| Cs–Au | 4.056 | 1 | 0.0042 | 0.0119 | 0.0231 | 0.0345 | 0.0516 | 0.0687 | 31% |

Where a shell is narrow, a measurement sees its thermal σ² and the static variance of its lengths added together. By kind, and split at any gap of over 0.2 Å, these are:

| Pair | Contacts in the primitive cell | Mean length (Å) | Static variance (Å²) | Thermal σ² at 20 K (Å²) | At 300 K | Range of lengths (Å) | Range of σ² at 300 K |
| --- | --- | --- | --- | --- | --- | --- | --- |
| H–O | 12 | 0.970 | 0.0000 | 0.0049 | 0.0049 | 0.963 to 0.981 | 0.0047 to 0.0052 |
| Zn–H | 26 | 2.595 | 0.0288 | 0.0157 | 0.0207 | 2.331 to 3.107 | 0.0139 to 0.0490 |
| Cs–H from 3.27 Å | 4 | 3.452 | 0.0122 | 0.0240 | 0.0530 | 3.275 to 3.546 | 0.0466 to 0.0606 |
| Cs–H from 3.81 Å | 2 | 3.854 | 0.0021 | 0.0189 | 0.0533 | 3.809 to 3.900 | 0.0515 to 0.0551 |
| Cs–H from 4.15 Å | 2 | 4.151 | 0.0000 | 0.0212 | 0.0573 | 4.149 to 4.153 | 0.0427 to 0.0720 |
| H–Au | 5 | 2.435 | 0.0001 | 0.0127 | 0.0135 | 2.415 to 2.448 | 0.0129 to 0.0138 |
| N–O | 18 | 1.252 | 0.0005 | 0.0017 | 0.0018 | 1.220 to 1.306 | 0.0016 to 0.0021 |
| K–N | 5 | 3.430 | 0.0294 | 0.0067 | 0.0262 | 3.229 to 3.710 | 0.0167 to 0.0355 |
| Cs–N from 3.35 Å | 6 | 3.457 | 0.0062 | 0.0043 | 0.0166 | 3.348 to 3.541 | 0.0152 to 0.0197 |
| Cs–N from 3.77 Å | 1 | 3.771 | 0.0000 | 0.0059 | 0.0331 | 3.771 to 3.771 | 0.0331 to 0.0331 |
| K–O from 2.78 Å | 8 | 2.873 | 0.0073 | 0.0090 | 0.0336 | 2.780 to 3.039 | 0.0221 to 0.0500 |
| K–O from 3.48 Å | 3 | 3.529 | 0.0033 | 0.0140 | 0.0840 | 3.485 to 3.611 | 0.0667 to 0.1002 |
| Zn–O | 29 | 2.051 | 0.0123 | 0.0037 | 0.0078 | 1.891 to 2.344 | 0.0030 to 0.0313 |
| Cs–O | 18 | 3.134 | 0.0089 | 0.0068 | 0.0281 | 2.984 to 3.289 | 0.0157 to 0.0469 |
| Au–O | 6 | 2.014 | 0.0003 | 0.0021 | 0.0026 | 1.994 to 2.048 | 0.0024 to 0.0028 |
| Cs–Au from 3.62 Å | 1 | 3.625 | 0.0000 | 0.0036 | 0.0262 | 3.625 to 3.625 | 0.0262 to 0.0262 |
| Cs–Au from 4.06 Å | 1 | 4.056 | 0.0000 | 0.0042 | 0.0345 | 4.056 to 4.056 | 0.0345 to 0.0345 |

#### Pair distribution

Every pair within 13.5 Å adds a Gaussian of variance σ² at its distance. With ρᵢⱼ(r) the pairs of two elements per Å and per atom, each counted from both of its atoms, ρ the atoms per Å³ and w an element's weight, G(r) = Σ wᵢ·wⱼ·ρᵢⱼ(r)/(⟨w⟩²·r) − 4πr·ρ. Here ρ = 1/12.602. For X-rays w is taken as the atomic number, and for neutrons it is the natural element's scattering length in pymatgen's table. That length is negative for H, whose pairs with the other elements give negative peaks. At 300 K, in 1/Å²:

| r (Å) | X-rays | neutrons |
| --- | --- | --- |
| 1.20 | −0.49 | 6.09 |
| 1.30 | −0.68 | 5.06 |
| 1.40 | −1.38 | −1.26 |
| 1.50 | −1.49 | −1.53 |
| 1.60 | −1.59 | −1.70 |
| 1.70 | −1.69 | −1.92 |
| 1.80 | −1.64 | −1.93 |
| 1.90 | −0.28 | −0.13 |
| 2.00 | 2.39 | 2.34 |
| 2.10 | 0.09 | 1.57 |
| 2.20 | −0.99 | 1.42 |
| 2.30 | −1.89 | −2.56 |
| 2.40 | −2.06 | −3.54 |
| 2.50 | −2.15 | −3.88 |
| 2.60 | −2.12 | −3.36 |
| 2.70 | −1.83 | −2.20 |
| 2.80 | −1.08 | −0.89 |
| 2.90 | −0.01 | 0.17 |
| 3.00 | 1.34 | 0.99 |
| 3.10 | 2.12 | 1.29 |
| 3.20 | 2.02 | 1.13 |
| 3.30 | 1.98 | 0.94 |
| 3.40 | 1.80 | 0.58 |
| 3.50 | 0.89 | −0.01 |
| 3.60 | 0.02 | −0.42 |
| 3.70 | −0.38 | −0.58 |
| 3.80 | −0.46 | −0.49 |
| 3.90 | −0.12 | 0.02 |
| 4.00 | 0.34 | 0.77 |
| 4.10 | 0.22 | 0.84 |
| 4.20 | 0.05 | 0.65 |
| 4.30 | −0.01 | 0.39 |
| 4.40 | −0.08 | 0.08 |
| 4.50 | −0.14 | −0.05 |
| 4.60 | −0.04 | 0.09 |
| 4.70 | 0.22 | 0.35 |
| 4.80 | 0.28 | 0.40 |
| 4.90 | −0.03 | 0.21 |
| 5.00 | −0.41 | 0.03 |
| 5.10 | −0.55 | 0.02 |
| 5.20 | −0.50 | 0.13 |
| 5.30 | −0.45 | 0.23 |
| 5.40 | −0.45 | 0.25 |
| 5.50 | −0.43 | 0.21 |
| 5.60 | −0.28 | 0.20 |
| 5.70 | 0.12 | 0.27 |
| 5.80 | 0.78 | 0.40 |
| 5.90 | 1.41 | 0.44 |
| 6.00 | 1.60 | 0.24 |
| 6.10 | 1.31 | −0.15 |
| 6.20 | 0.82 | −0.53 |
| 6.30 | 0.33 | −0.77 |
| 6.40 | −0.13 | −0.80 |
| 6.50 | −0.46 | −0.66 |
| 6.60 | −0.63 | −0.41 |
| 6.70 | −0.73 | −0.21 |
| 6.80 | −0.86 | −0.14 |
| 6.90 | −0.96 | −0.17 |
| 7.00 | −1.04 | −0.21 |
| 7.10 | −1.10 | −0.16 |
| 7.20 | −1.05 | −0.03 |
| 7.30 | −0.80 | 0.08 |
| 7.40 | −0.49 | 0.10 |
| 7.50 | −0.38 | 0.00 |
| 7.60 | −0.54 | −0.25 |
| 7.70 | −0.77 | −0.58 |
| 7.80 | −0.84 | −0.82 |
| 7.90 | −0.67 | −0.82 |
| 8.00 | −0.19 | −0.47 |

#### Kinetic energies and isotopes

An atom's kinetic energy K is half of its share of every mode's energy, and its mean force constant is its mass times its mean square angular frequency. K exceeds the classical 3kT/2 by an amount that, when hot, goes as the force constant over the mass, so among one element's sites the stiffest draws the heavy isotopes most. Modes too soft to count elsewhere are given their classical energy here. For a nominal isotope one unit heavier than the element's mean mass m, whether or not it has one, ln β = (K/kT − 3/2)/(m + 1), to first order in the mass. For the first site below at 300 K that is (161.662/25.852 − 1.5)/(1.01 + 1) = 2367.22×10⁻³. Between two phases at equilibrium the difference of their 1000 ln β is the vibrational part of the fractionation, per thousand. In the heaviest elements the nucleus's size matters more.

| Element | Atoms | Nearest neighbour (Å) | K at 20 K (meV) | K at 300 K | K at 600 K | Force constant (N/m) | 1000 ln β at 300 K | At 600 K |
| --- | --- | --- | --- | --- | --- | --- | --- | --- |
| H | 1 | 0.967 | 157.996 | 161.662 | 177.721 | 287 | 2367.22 | 964.78 |
| H | 1 | 0.971 | 161.708 | 164.234 | 178.355 | 280 | 2416.76 | 970.89 |
| H | 1 | 0.968 | 160.520 | 163.533 | 178.633 | 287 | 2403.25 | 973.57 |
| H | 1 | 0.963 | 155.055 | 159.981 | 177.301 | 290 | 2334.84 | 960.74 |
| H | 1 | 0.981 | 163.524 | 165.337 | 177.591 | 264 | 2438.01 | 963.53 |
| H | 1 | 0.966 | 157.156 | 160.796 | 177.096 | 286 | 2350.54 | 958.76 |
| H | 1 | 0.978 | 161.470 | 163.864 | 177.021 | 266 | 2409.64 | 958.04 |
| H | 1 | 0.963 | 151.189 | 156.972 | 175.433 | 288 | 2276.87 | 942.74 |
| H | 1 | 0.972 | 161.920 | 164.127 | 177.895 | 276 | 2414.70 | 966.45 |
| H | 1 | 0.967 | 158.178 | 161.490 | 177.405 | 286 | 2363.90 | 961.74 |
| H | 1 | 0.974 | 160.109 | 162.404 | 176.363 | 270 | 2381.51 | 951.70 |
| H | 1 | 0.966 | 160.830 | 163.577 | 178.655 | 288 | 2404.11 | 973.78 |
| N | 1 | 1.226 | 87.732 | 95.073 | 114.627 | 956 | 145.10 | 47.78 |
| N | 1 | 1.231 | 88.315 | 95.929 | 115.270 | 973 | 147.31 | 48.60 |
| N | 1 | 1.220 | 88.207 | 95.674 | 115.129 | 971 | 146.65 | 48.42 |
| N | 1 | 1.243 | 87.579 | 95.283 | 114.673 | 953 | 145.65 | 47.84 |
| N | 1 | 1.244 | 87.601 | 95.320 | 114.662 | 952 | 145.74 | 47.82 |
| N | 1 | 1.237 | 88.127 | 95.591 | 114.925 | 961 | 146.44 | 48.16 |
| O | 1 | 0.971 | 39.671 | 55.600 | 88.613 | 400 | 38.28 | 12.58 |
| O | 1 | 0.967 | 41.739 | 56.846 | 89.371 | 429 | 41.12 | 13.44 |
| O | 1 | 0.963 | 39.788 | 56.322 | 89.149 | 428 | 39.92 | 13.19 |
| O | 1 | 0.968 | 40.225 | 55.993 | 88.875 | 413 | 39.17 | 12.88 |
| O | 1 | 0.966 | 39.861 | 55.776 | 88.728 | 410 | 38.68 | 12.71 |
| O | 1 | 0.981 | 42.929 | 56.888 | 89.186 | 402 | 41.21 | 13.23 |
| O | 1 | 1.259 | 42.481 | 60.095 | 90.553 | 363 | 48.51 | 14.79 |
| O | 1 | 1.220 | 43.409 | 61.824 | 92.098 | 417 | 52.44 | 16.55 |
| O | 1 | 1.237 | 43.245 | 61.058 | 91.387 | 392 | 50.70 | 15.74 |
| O | 1 | 1.244 | 42.716 | 60.742 | 91.118 | 382 | 49.98 | 15.43 |
| O | 1 | 1.306 | 48.440 | 62.020 | 91.227 | 373 | 52.89 | 15.55 |
| O | 1 | 1.241 | 42.601 | 60.836 | 91.240 | 387 | 50.19 | 15.57 |
| O | 1 | 1.254 | 42.566 | 60.265 | 90.715 | 369 | 48.89 | 14.97 |
| O | 1 | 1.241 | 44.325 | 61.375 | 91.538 | 395 | 51.42 | 15.91 |
| O | 1 | 1.226 | 44.038 | 61.765 | 91.963 | 412 | 52.31 | 16.39 |
| O | 1 | 1.231 | 44.283 | 61.882 | 91.980 | 411 | 52.57 | 16.41 |
| O | 1 | 1.241 | 45.059 | 61.707 | 91.730 | 400 | 52.18 | 16.13 |
| O | 1 | 1.243 | 43.078 | 60.956 | 91.288 | 388 | 50.47 | 15.62 |
| O | 1 | 1.293 | 44.960 | 60.942 | 90.816 | 365 | 50.43 | 15.09 |
| O | 1 | 1.281 | 45.029 | 61.110 | 90.964 | 370 | 50.82 | 15.25 |
| O | 1 | 1.258 | 41.987 | 59.968 | 90.502 | 362 | 48.22 | 14.73 |
| O | 1 | 1.253 | 41.383 | 60.255 | 90.753 | 371 | 48.87 | 15.01 |
| O | 1 | 1.228 | 44.170 | 61.821 | 91.959 | 410 | 52.43 | 16.39 |
| O | 1 | 1.275 | 45.106 | 60.802 | 90.778 | 366 | 50.12 | 15.04 |
| O | 1 | 0.972 | 41.227 | 55.851 | 88.700 | 402 | 38.85 | 12.68 |
| O | 1 | 0.967 | 40.925 | 55.780 | 88.689 | 409 | 38.69 | 12.67 |
| O | 1 | 0.963 | 37.941 | 55.647 | 88.798 | 419 | 38.39 | 12.79 |
| O | 1 | 0.978 | 43.303 | 58.015 | 89.941 | 427 | 43.78 | 14.09 |
| O | 1 | 0.966 | 40.656 | 55.736 | 88.686 | 409 | 38.59 | 12.66 |
| O | 1 | 0.974 | 42.178 | 56.398 | 88.993 | 407 | 40.10 | 13.01 |
| K | 1 | 2.780 | 10.187 | 39.804 | 78.075 | 32 | 0.99 | 0.25 |
| Zn | 1 | 1.930 | 16.669 | 42.383 | 79.448 | 200 | 2.10 | 0.55 |
| Zn | 1 | 1.950 | 15.717 | 41.751 | 79.102 | 163 | 1.73 | 0.45 |
| Zn | 1 | 1.982 | 15.587 | 41.548 | 78.989 | 151 | 1.61 | 0.42 |
| Zn | 1 | 1.903 | 16.198 | 42.340 | 79.428 | 198 | 2.08 | 0.55 |
| Zn | 1 | 1.960 | 15.969 | 41.786 | 79.116 | 164 | 1.75 | 0.45 |
| Zn | 1 | 1.891 | 16.550 | 42.384 | 79.454 | 201 | 2.10 | 0.55 |
| Cs | 1 | 2.984 | 6.483 | 39.213 | 77.775 | 46 | 0.13 | 0.03 |
| Cs | 1 | 3.028 | 5.771 | 39.119 | 77.728 | 36 | 0.10 | 0.02 |
| Au | 1 | 1.994 | 8.623 | 40.162 | 78.288 | 234 | 0.27 | 0.07 |
| Au | 1 | 2.007 | 8.254 | 40.037 | 78.223 | 213 | 0.25 | 0.07 |
| Au | 1 | 2.009 | 8.685 | 40.183 | 78.303 | 239 | 0.27 | 0.07 |

### Limits

As a test, six supercells were drawn from the harmonic phonons' own distribution of displacements, with zero-point motion. This is the rms force that the harmonic constants miss in them, as a share of the whole, at the first of 100, 300 and 600 K where it passes 40%. The test's supercell is smaller than the phonons', and has harmonic constants of its own. A large share need not shift an element's mean frequency much.

| T (K) | All atoms of ordering F2-1 | H | N | O | K | Zn | Cs | Au |
| --- | --- | --- | --- | --- | --- | --- | --- | --- |
| 100 | 43% | 52% | 20% | 44% | 30% | 26% | 28% | 17% |

| T (K) | All atoms of ordering F2-2 | H | N | O | K | Zn | Cs | Au |
| --- | --- | --- | --- | --- | --- | --- | --- | --- |
| 100 | 39% | 46% | 23% | 40% | 32% | 28% | 26% | 18% |
| 300 | 49% | 53% | 28% | 54% | 59% | 35% | 40% | 22% |

The motion is harmonic, so the peaks are symmetric. These values have no error bar of their own. In ordering F2-1 43% of the rms force at 100 K isn't harmonic, so its values at that temperature and above are rough. In ordering F2-2 49% of the rms force at 300 K isn't harmonic, so its values at that temperature and above are rough. For H in ordering F2-2 46% of the rms force isn't harmonic at 100 K, so that element's motion is rough from there. No separate long-range electric term is added to the phonons, so the splitting of longitudinal from transverse optical modes is missing at Γ and rough near it. The Cs–O shell has no clear end, as the next distance after 3.455 Å is 3.716 Å. A shell ends at the widest gap in its distances that begins within 1.35 times the shortest. For loose contacts a small change of structure can move that end far, so their counts and means can't be compared between polymorphs. The K–H contacts stop at 3.879 Å, and the next is at 4.774 Å. The Zn–H contacts stop at 2.931 Å, and the next is at 3.132 Å. The Cs–H contacts stop at 3.820 Å, and the next is at 4.068 Å. The H–Au contacts stop at 2.459 Å, and the next is at 2.662 Å. Hydrogen's ln β is rough, since it is first order in a mass that doubles.

## Optical properties of Cs2KZn6H12Au3N6O30 in polymorph F2

Values are weighted means over 2 orderings of this polymorph, ordering F2-1 (P1) (80%) and ordering F2-2 (P1) (20%), which together stand for 100% of its weight at 300 K. Each one's share includes the orderings that it stands for, which have no DFT of their own.

### Ordering F2-1 (P1)

#### Set-up

The cell has 60 atoms, and these vectors in Å, which fix the axes x, y and z and all fractional coordinates: a₁ = (8.1661, 0.0278, -0.0188); a₂ = (-3.1318, 7.5427, 0.0002); a₃ = (-0.0886, -3.2052, 12.1245). The ground state is that of r²SCAN+rVV10 in VASP, at 600 eV on a 3×3×2 mesh, with 378 valence electrons.

```
       N       E                     dE             d eps       ncg     rms          rms(c)
DAV:   1    -0.585073257020E+03   -0.58507E+03   -0.94956E+00  7672   0.224E+01    0.453E+00
DAV:   2    -0.584955201779E+03    0.11806E+00   -0.12528E+00  8472   0.170E+01    0.501E+00
DAV:   3    -0.584962629317E+03   -0.74275E-02   -0.19056E-01  9064   0.315E+00    0.425E+00
DAV:   4    -0.584968327656E+03   -0.56983E-02   -0.66254E-02  8888   0.505E+00    0.132E+00
DAV:   5    -0.584951379551E+03    0.16948E-01   -0.38497E-02  8568   0.388E+00    0.635E-01
DAV:   6    -0.584950701748E+03    0.67780E-03   -0.26739E-02  9008   0.116E+00    0.418E-01
DAV:   7    -0.584950748921E+03   -0.47173E-04   -0.28954E-03  8680   0.691E-01    0.321E-01
DAV:   8    -0.584950208472E+03    0.54045E-03   -0.91438E-04  8872   0.486E-01    0.163E-01
DAV:   9    -0.584949931572E+03    0.27690E-03   -0.77196E-04  8232   0.346E-01    0.774E-02
DAV:  10    -0.584949916470E+03    0.15101E-04   -0.27816E-04  8160   0.138E-01    0.473E-02
DAV:  11    -0.584949899137E+03    0.17334E-04   -0.31284E-05  4104   0.691E-02
   1 F= -.58494990E+03 E0= -.58494990E+03  d E =-.134611E-23
```

Its density was then held while many empty bands were found on other meshes. ε₂ is the sum of the squared dipoles of all the vertical transitions at each energy, integrated by tetrahedra, and ε₁ follows from it by the Kramers–Kronig relation. This treats electrons and holes as independent, so it has no excitons, no local fields and no transitions that need a phonon. These are the optical run's main settings.

```
ENCUT = 600
NBANDS = 403
ISMEAR = -5
SIGMA = 0.03
METAGGA = R2SCAN
LUSE_VDW = True
BPARAM = 11.95
CPARAM = 0.0093
ICHARG = 11
LOPTICS = True
OMEGAMAX = 120
NEDOS = 12001
CSHIFT = 1e-06
```

#### Convergence

On the 2×2×2 mesh VASP's real part begins with the static tensor:

```
  frequency dependent      REAL DIELECTRIC FUNCTION (independent particle, no local field effects) density-density
     E(ev)        X           Y           Z          XY          YZ          ZX
    0.000000    2.986374    3.040554    3.026756    0.044835   -0.161415    0.089191
```

On the 3×4×2 mesh VASP's real part begins with the static tensor:

```
  frequency dependent      REAL DIELECTRIC FUNCTION (independent particle, no local field effects) density-density
     E(ev)        X           Y           Z          XY          YZ          ZX
    0.000000    2.989508    3.047948    3.036035    0.044686   -0.161926    0.090236
```

| Mesh | Distinct points | Bands | Complete to (eV) | Least direct gap (eV) | ε₁(0) along x | Along y | Along z | Mean |
| --- | --- | --- | --- | --- | --- | --- | --- | --- |
| 2×2×2 | 8 | 416 | 25.27 | 2.994 | 2.986 | 3.041 | 3.027 | 3.018 |
| 3×4×2 | 14 | 416 | 25.16 | 2.994 | 2.990 | 3.048 | 3.036 | 3.024 |

A run is complete up to its top band's lowest level, measured from the valence top. VASP rounds the number of bands up to suit its processors, so two meshes can have unlike numbers. The finer mesh is the one used from here on. As a check, the static limit was also summed directly from the dipoles at the mesh's points, as ε = 1 + (8π e²/V) Σ w r²/ΔE, where r² is the squared dipole as a mean over x, y and z, with e² = 14.400 eV Å, V = 747.66 Å³ and w each point's weight with its spins. That gives 3.017, against 3.024 from VASP. Up to 23 eV, where both runs are complete, this sum is 2.931 on the coarser mesh and 2.930 on the finer. The table shows how this sum and the oscillator strengths build up with the transitions' energy.

| Up to (eV) | ε₁(0) so far | Electrons' worth of strength |
| --- | --- | --- |
| 3 | 1.000 | 0.00 |
| 4 | 1.035 | 0.25 |
| 5 | 1.175 | 1.82 |
| 6 | 1.548 | 8.13 |
| 7 | 1.730 | 12.25 |
| 8 | 1.863 | 16.28 |
| 9 | 1.963 | 20.20 |
| 10 | 2.055 | 24.70 |
| 12 | 2.236 | 36.55 |
| 14 | 2.411 | 52.63 |
| 16 | 2.601 | 75.70 |
| 18 | 2.753 | 99.43 |
| 20 | 2.840 | 116.31 |
| 22 | 2.902 | 131.11 |
| 24 | 2.951 | 145.08 |
| 26 | 2.981 | 155.10 |
| 28 | 2.996 | 160.86 |
| 30 | 3.003 | 164.29 |
| all | 3.017 | 175.18 |

A complete set of bands would give about the cell's 378 electrons, so 203 are missing, all in transitions above 25.16 eV. One electron's strength at the energy ΔE adds (4π e² ħ²/mV)/ΔE² = 1.84 eV²/ΔE² to the static permittivity. So the permittivity here is too low, by at most 203 × 1.84/25.16² = 0.59, and by less as far as those transitions lie higher.

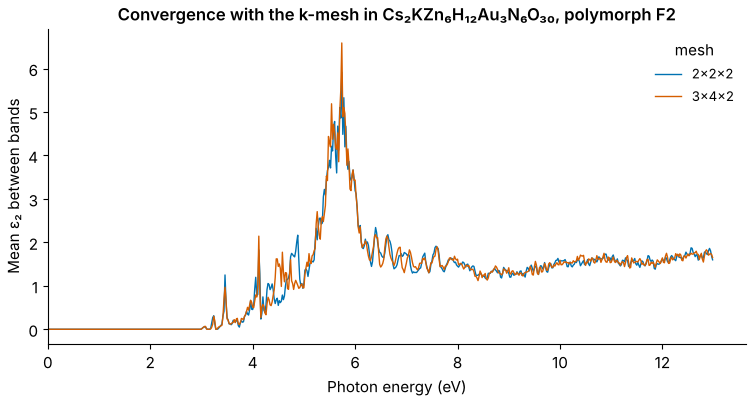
Ordering F2-1 (P1). The mean ε₂ of transitions between bands on each k-mesh, as calculated, with no shift and no further smoothing.

#### The gap

The band edges were sought on the finer mesh and in a further run at the held density, at Γ and at the band edges' own points. These are VASP's levels in eV round the gap, where the edges and the least direct gap lie.

```
 k-point     1 :       0.0000    0.5000    0.5000
  band No.  band energies     occupation
    188       0.7691      2.00000
    189       1.1810      2.00000
    190       4.1753      0.00000
    191       4.4166      0.00000
```

So r²SCAN+rVV10 has the valence top at (0, 0.5, 0.5) and the conduction bottom at (0, 0.5, 0.5), and its gap is 4.1753 − 1.1810 = 2.994 eV. The least direct gap is 2.994 eV, at (0, 0.5, 0.5).

A semilocal functional tends to make gaps too narrow, so the levels were calculated again in the hybrid HSE06. A gap needs fewer k-points than a spectrum does. It was run at 500 eV on a 2×2×1 mesh, with the band edges' own points added at no weight where the mesh lacks them. r²SCAN was run first with the same settings and no rVV10, to give the starting orbitals and a gap to compare with.

```
 k-point     3 :       0.0000    0.5000    0.0000
  band No.  band energies     occupation
    188       0.7860      2.00000
    189       1.2027      2.00000
    190       4.1959      0.00000
    191       4.4387      0.00000
```

Its gap is 4.1959 − 1.2027 = 2.993 eV, and its least direct gap among these few points 2.993 eV. The hybrid then took these settings and cycles.

```
ENCUT = 500
NBANDS = 208
GGA = PE
LHFCALC = True
HFSCREEN = 0.20787
PRECFOCK = Fast
```

```
       N       E                     dE             d eps       ncg     rms          rms(c)
DAV:   1    -0.393010273954E+03   -0.39301E+03   -0.43688E+00  4408   0.488E+01    0.166E+01
DAV:   2    -0.393163088606E+03   -0.15281E+00   -0.12991E+00  4384   0.606E+00    0.155E+01
DAV:   3    -0.393163253217E+03   -0.16461E-03   -0.10071E-01  4792   0.318E+00    0.132E+01
DAV:   4    -0.393161865967E+03    0.13873E-02   -0.21166E-02  4224   0.158E+00    0.995E+00
DAV:   5    -0.393161276638E+03    0.58933E-03   -0.35101E-03  2112   0.609E-01    0.756E+00
DAV:   6    -0.393160920591E+03    0.35605E-03   -0.18256E-03  1784   0.316E-01    0.577E+00
DAV:   7    -0.393160747096E+03    0.17350E-03   -0.10570E-03  1600   0.251E-01
   1 F= -.39316075E+03 E0= -.39316075E+03  d E =-.892518E-34
```

These are its levels at every point that was run.

```
 k-point     1 :       0.0000    0.0000    0.0000
  band No.  band energies     occupation
    188       0.1579      2.00000
    189       0.6778      2.00000
    190       4.7470      0.00000
    191       4.8611      0.00000
 k-point     2 :       0.5000    0.0000    0.0000
  band No.  band energies     occupation
    188       0.1481      2.00000
    189       0.6489      2.00000
    190       4.7618      0.00000
    191       4.9438      0.00000
 k-point     3 :       0.0000    0.5000    0.0000
  band No.  band energies     occupation
    188       0.1625      2.00000
    189       0.6917      2.00000
    190       4.7228      0.00000
    191       4.9611      0.00000
 k-point     4 :       0.5000    0.5000    0.0000
  band No.  band energies     occupation
    188       0.1478      2.00000
    189       0.6257      2.00000
    190       4.7808      0.00000
    191       4.8756      0.00000
 k-point     5 :       0.0000    0.3333    0.0000
  band No.  band energies     occupation
    188       0.1617      2.00000
    189       0.6886      2.00000
    190       4.7274      0.00000
    191       4.9695      0.00000
 k-point     6 :       0.0000    0.3333    0.5000
  band No.  band energies     occupation
    188       0.1645      2.00000
    189       0.6890      2.00000
    190       4.7234      0.00000
    191       4.9566      0.00000
```

The valence top lies at (0, 0.5, 0) and the conduction bottom at (0, 0.5, 0), so the gap is 4.7228 − 0.6917 = 4.031 eV. Among these points the least direct gap is 4.031 eV, at (0, 0.5, 0). At the same settings the hybrid thus changes the gap by +1.038 eV. Those settings, with no rVV10, a lower cutoff and fewer points, take the gap from r²SCAN+rVV10's 2.994 to 2.993 eV, which no error bar here covers. Against the gap of the spectrum's own bands, HSE06's lies 4.0311 − 2.9943 = 1.0368 eV higher. Moving all their empty levels up by that puts their least direct gap at 2.994 + 1.037 = 4.03 eV.

For an error bar both were run again on a 1×1×1 mesh. First r²SCAN, then HSE06:

```
 k-point     2 :       0.0000    0.3333    0.0000
  band No.  band energies     occupation
    188       0.8015      2.00000
    189       1.1978      2.00000
    190       4.1973      0.00000
    191       4.4491      0.00000
 k-point     3 :       0.0000    0.3333    0.5000
  band No.  band energies     occupation
    188       0.8014      2.00000
    189       1.1975      2.00000
    190       4.1943      0.00000
    191       4.4400      0.00000
```

```
 k-point     3 :       0.0000    0.3333    0.5000
  band No.  band energies     occupation
    188       0.1556      2.00000
    189       0.6745      2.00000
    190       4.7262      0.00000
    191       4.9548      0.00000
```

Here the gaps are 4.1943 − 1.1978 = 2.997 eV and 4.7262 − 0.6745 = 4.052 eV, so the hybrid's change is +1.055 eV. HSE06's gaps on the two meshes differ by |4.0311 − 4.0517| = 0.0206 eV.

Heavy atoms' orbitals make up part of the band edges, so r²SCAN was also run with spinors and spin–orbit coupling, self-consistently on a 2×2×1 mesh with the band edges' own points added. Without the coupling it gave edges that are already printed above. These are the edges with it, where each level holds one electron.

```
 k-point     5 :       0.0000    0.3333    0.0000
  band No.  band energies     occupation
    375       0.9035      1.00000
    376       0.9125      1.00000
    377       1.3147      1.00000
    378       1.3428      1.00000
    379       4.2027      0.00000
    380       4.2036      0.00000
    381       4.4479      0.00000
    382       4.4496      0.00000
 k-point     3 :       0.0000    0.5000    0.0000
  band No.  band energies     occupation
    375       0.9103      1.00000
    376       0.9103      1.00000
    377       1.3313      1.00000
    378       1.3313      1.00000
    379       4.1986      0.00000
    380       4.1986      0.00000
    381       4.4404      0.00000
    382       4.4404      0.00000
```

The gap goes from 4.1959 − 1.2027 = 2.993 eV to 4.1986 − 1.3428 = 2.856 eV, a change of -0.137 eV. Added to HSE06's gap, that gives 3.89 eV. The spectrum below leaves the coupling out.

#### Which transitions are allowed

A transition's oscillator strength along an axis is f = ΔE |r|² / (ħ²/2m), with r the dipole between its two states, read from VASP's file WAVEDER. It is added up over degenerate levels, for one spin. ħ²/2m is 3.810 eV Å². Here and below, physical constants are CODATA's. V1 is the highest filled band and C1 the lowest empty one. Here a transition counts as allowed if f reaches 0.05 along some axis, as forbidden if it stays under 0.001, and as weak in between. These are the lowest at the points of the further run, among those from at most the 11 highest filled bands to at most the 7 lowest empty ones, with r²SCAN+rVV10's own energies.

At (0, 0.5, 0.5):

| ΔE (eV) | From | To | r² along x, y, z (Å²) | f along x | f along y | f along z | Kind |
| --- | --- | --- | --- | --- | --- | --- | --- |
| 2.994 | V1 (Au d 55%, O p 26% and Au s 13%) | C1 (O p 49% and N p 43%) | 0.0000, 0.0096, 0.0018 | 0.0000 | 0.0076 | 0.0014 | weak |
| 3.236 | V1 (Au d 55%, O p 26% and Au s 13%) | C2 (O p 50% and N p 43%) | 0.0196, 0.0001, 0.0045 | 0.0166 | 0.0001 | 0.0038 | weak |
| 3.389 | V1 (Au d 55%, O p 26% and Au s 13%) | C3 (O p 46% and N p 40%) | 0.0037, 0.0011, 0.0324 | 0.0033 | 0.0009 | 0.0288 | weak |
| 3.406 | V2 (O p 47% and Au d 37%) | C1 (O p 49% and N p 43%) | 0.0236, 0.0044, 0.0028 | 0.0211 | 0.0039 | 0.0025 | weak |
| 3.444 | V3 (O p 44%, Au d 38% and Au s 10%) | C1 (O p 49% and N p 43%) | 0.1270, 0.0046, 0.0010 | 0.1148 | 0.0042 | 0.0009 | allowed |
| 3.448 | V1 (Au d 55%, O p 26% and Au s 13%) | C4 (O p 51% and N p 43%) | 0.0015, 0.0050, 0.0001 | 0.0013 | 0.0045 | 0.0001 | weak |
| 3.476 | V4 (O p 51%, Au d 34% and Zn d 12%) | C1 (O p 49% and N p 43%) | 0.0003, 0.0082, 0.0010 | 0.0003 | 0.0075 | 0.0009 | weak |
| 3.498 | V5 (O p 93%) | C1 (O p 49% and N p 43%) | 0.0004, 0.0001, 0.0002 | 0.0004 | 0.0001 | 0.0002 | forbidden |
| 3.559 | V1 (Au d 55%, O p 26% and Au s 13%) | C5 (O p 51% and N p 43%) | 0.0000, 0.0000, 0.0000 | 0.0000 | 0.0000 | 0.0000 | forbidden |
| 3.592 | V6 (O p 98%) | C1 (O p 49% and N p 43%) | 0.0007, 0.0000, 0.0001 | 0.0006 | 0.0000 | 0.0001 | forbidden |
| 3.604 | V1 (Au d 55%, O p 26% and Au s 13%) | C6 (O p 45% and N p 37%) | 0.0004, 0.0006, 0.0001 | 0.0004 | 0.0005 | 0.0001 | forbidden |
| 3.647 | V2 (O p 47% and Au d 37%) | C2 (O p 50% and N p 43%) | 0.0017, 0.0006, 0.0022 | 0.0016 | 0.0006 | 0.0021 | weak |

At (0, 0.333, 0):

| ΔE (eV) | From | To | r² along x, y, z (Å²) | f along x | f along y | f along z | Kind |
| --- | --- | --- | --- | --- | --- | --- | --- |
| 3.007 | V1 (Au d 55%, O p 26% and Au s 13%) | C1 (O p 49% and N p 43%) | 0.0008, 0.0051, 0.0019 | 0.0006 | 0.0040 | 0.0015 | weak |
| 3.256 | V1 (Au d 55%, O p 26% and Au s 13%) | C2 (O p 50% and N p 43%) | 0.0157, 0.0015, 0.0100 | 0.0134 | 0.0013 | 0.0086 | weak |
| 3.353 | V1 (Au d 55%, O p 26% and Au s 13%) | C3 (O p 43% and N p 33%) | 0.0067, 0.0117, 0.0158 | 0.0059 | 0.0103 | 0.0139 | weak |
| 3.416 | V2 (O p 49%, Au d 36% and Zn d 11%) | C1 (O p 49% and N p 43%) | 0.0147, 0.0035, 0.0032 | 0.0132 | 0.0031 | 0.0029 | weak |
| 3.442 | V1 (Au d 55%, O p 26% and Au s 13%) | C4 (O p 49% and N p 43%) | 0.0013, 0.0030, 0.0000 | 0.0011 | 0.0027 | 0.0000 | weak |
| 3.449 | V3 (O p 45% and Au d 38%) | C1 (O p 49% and N p 43%) | 0.1180, 0.0048, 0.0021 | 0.1068 | 0.0043 | 0.0019 | allowed |
| 3.487 | V4 (O p 53%, Au d 32% and Zn d 11%) | C1 (O p 49% and N p 43%) | 0.0111, 0.0064, 0.0012 | 0.0102 | 0.0059 | 0.0011 | weak |
| 3.503 | V5 (O p 89%) | C1 (O p 49% and N p 43%) | 0.0027, 0.0002, 0.0001 | 0.0025 | 0.0002 | 0.0001 | weak |
| 3.543 | V1 (Au d 55%, O p 26% and Au s 13%) | C5 (O p 49% and N p 42%) | 0.0001, 0.0030, 0.0002 | 0.0001 | 0.0028 | 0.0002 | weak |
| 3.597 | V6 (O p 97%) | C1 (O p 49% and N p 43%) | 0.0024, 0.0000, 0.0004 | 0.0022 | 0.0000 | 0.0004 | weak |
| 3.606 | V1 (Au d 55%, O p 26% and Au s 13%) | C6 (O p 46% and N p 38%) | 0.0051, 0.0015, 0.0004 | 0.0048 | 0.0014 | 0.0004 | weak |
| 3.665 | V2 (O p 49%, Au d 36% and Zn d 11%) | C2 (O p 50% and N p 43%) | 0.0018, 0.0006, 0.0004 | 0.0017 | 0.0005 | 0.0003 | weak |

At (0, 0.333, 0.5):

| ΔE (eV) | From | To | r² along x, y, z (Å²) | f along x | f along y | f along z | Kind |
| --- | --- | --- | --- | --- | --- | --- | --- |
| 3.004 | V1 (Au d 55%, O p 26% and Au s 13%) | C1 (O p 49% and N p 43%) | 0.0004, 0.0063, 0.0027 | 0.0003 | 0.0050 | 0.0021 | weak |
| 3.245 | V1 (Au d 55%, O p 26% and Au s 13%) | C2 (O p 49% and N p 42%) | 0.0210, 0.0019, 0.0037 | 0.0179 | 0.0016 | 0.0031 | weak |
| 3.352 | V1 (Au d 55%, O p 26% and Au s 13%) | C3 (O p 43% and N p 35%) | 0.0055, 0.0137, 0.0245 | 0.0048 | 0.0121 | 0.0216 | weak |
| 3.413 | V2 (O p 48%, Au d 36% and Zn d 11%) | C1 (O p 49% and N p 43%) | 0.0170, 0.0043, 0.0053 | 0.0152 | 0.0038 | 0.0048 | weak |
| 3.440 | V3 (O p 45% and Au d 38%) | C1 (O p 49% and N p 43%) | 0.1201, 0.0033, 0.0017 | 0.1084 | 0.0030 | 0.0016 | allowed |
| 3.451 | V1 (Au d 55%, O p 26% and Au s 13%) | C4 (O p 50% and N p 43%) | 0.0008, 0.0026, 0.0021 | 0.0007 | 0.0024 | 0.0019 | weak |
| 3.484 | V4 (O p 51%, Au d 33% and Zn d 11%) | C1 (O p 49% and N p 43%) | 0.0096, 0.0064, 0.0006 | 0.0088 | 0.0058 | 0.0005 | weak |
| 3.504 | V5 (O p 92%) | C1 (O p 49% and N p 43%) | 0.0018, 0.0002, 0.0001 | 0.0016 | 0.0002 | 0.0001 | weak |
| 3.546 | V1 (Au d 55%, O p 26% and Au s 13%) | C5 (O p 50% and N p 42%) | 0.0007, 0.0007, 0.0011 | 0.0007 | 0.0006 | 0.0010 | weak |
| 3.595 | V6 (O p 98%) | C1 (O p 49% and N p 43%) | 0.0011, 0.0000, 0.0001 | 0.0011 | 0.0000 | 0.0001 | weak |
| 3.623 | V1 (Au d 55%, O p 26% and Au s 13%) | C6 (O p 47% and N p 39%) | 0.0017, 0.0034, 0.0007 | 0.0016 | 0.0032 | 0.0007 | weak |
| 3.654 | V2 (O p 48%, Au d 36% and Zn d 11%) | C2 (O p 49% and N p 42%) | 0.0024, 0.0015, 0.0009 | 0.0023 | 0.0014 | 0.0008 | weak |

At Γ:

| ΔE (eV) | From | To | r² along x, y, z (Å²) | f along x | f along y | f along z | Kind |
| --- | --- | --- | --- | --- | --- | --- | --- |
| 3.040 | V1 (Au d 56%, O p 26% and Au s 13%) | C1 (O p 49% and N p 42%) | 0.0000, 0.0011, 0.0033 | 0.0000 | 0.0009 | 0.0026 | weak |
| 3.177 | V1 (Au d 56%, O p 26% and Au s 13%) | C2 (O p 28%, N p 18%, Au d 17%, O s 14% and Zn s 12%) | 0.0283, 0.0430, 0.0028 | 0.0236 | 0.0359 | 0.0023 | weak |
| 3.316 | V1 (Au d 56%, O p 26% and Au s 13%) | C3 (O p 51% and N p 43%) | 0.0000, 0.0112, 0.0049 | 0.0000 | 0.0098 | 0.0042 | weak |
| 3.430 | V2 (O p 49%, Au d 35% and Zn d 12%) | C1 (O p 49% and N p 42%) | 0.0031, 0.0007, 0.0089 | 0.0027 | 0.0007 | 0.0080 | weak |
| 3.460 | V3 (O p 52%, Au d 33% and Au s 10%) | C1 (O p 49% and N p 42%) | 0.1296, 0.0014, 0.0000 | 0.1177 | 0.0013 | 0.0000 | allowed |
| 3.475 | V1 (Au d 56%, O p 26% and Au s 13%) | C4 (O p 51% and N p 41%) | 0.0014, 0.0034, 0.0040 | 0.0012 | 0.0031 | 0.0037 | weak |
| 3.517 | V4 (O p 53%, Au d 31% and Zn d 11%) | C1 (O p 49% and N p 42%) | 0.0152, 0.0000, 0.0002 | 0.0140 | 0.0000 | 0.0001 | weak |
| 3.519 | V1 (Au d 56%, O p 26% and Au s 13%) | C5 (O p 48% and N p 45%) | 0.0018, 0.0091, 0.0004 | 0.0017 | 0.0084 | 0.0004 | weak |
| 3.529 | V5 (O p 84% and Au d 11%) | C1 (O p 49% and N p 42%) | 0.0127, 0.0003, 0.0004 | 0.0118 | 0.0003 | 0.0004 | weak |
| 3.567 | V2 (O p 49%, Au d 35% and Zn d 12%) | C2 (O p 28%, N p 18%, Au d 17%, O s 14% and Zn s 12%) | 0.0020, 0.0038, 0.0022 | 0.0019 | 0.0036 | 0.0021 | weak |
| 3.595 | V1 (Au d 56%, O p 26% and Au s 13%) | C6 (O p 45% and N p 33%) | 0.0131, 0.0058, 0.0001 | 0.0123 | 0.0055 | 0.0001 | weak |
| 3.597 | V3 (O p 52%, Au d 33% and Au s 10%) | C2 (O p 28%, N p 18%, Au d 17%, O s 14% and Zn s 12%) | 0.0000, 0.0071, 0.0239 | 0.0000 | 0.0067 | 0.0225 | weak |

The lowest transition, at (0, 0.5, 0.5), goes from Au d 55%, O p 26% and Au s 13% to O p 49% and N p 43%. It is weak, with f = 0.008 along y. The lowest allowed one at the points listed lies 0.446 eV higher, at (0, 0.333, 0.5).

#### The spectrum

These are rows of VASP's imaginary part, every 0.1 eV and then every 0.5, on the 3×4×2 mesh, from just under the gap, before any shift.

```
  frequency dependent IMAGINARY DIELECTRIC FUNCTION (independent particle, no local field effects) density-density
     E(ev)      X         Y         Z        XY        YZ        ZX
    2.700000    0.000000    0.000000    0.000000    0.000000    0.000000    0.000000
    2.800000    0.000000    0.000000    0.000000    0.000000    0.000000    0.000000
    2.900000    0.000000    0.000000    0.000000    0.000000    0.000000    0.000000
    3.000000    0.002854    0.008108    0.002758    0.000086   -0.003757   -0.000479
    3.100000    0.000000    0.000000    0.000000    0.000000    0.000000    0.000000
    3.200000    0.053049    0.073735    0.014410   -0.053919   -0.021553    0.014341
    3.300000    0.000000    0.000000    0.000000    0.000000    0.000000    0.000000
    3.400000    0.045715    0.115567    0.095351   -0.021880    0.002785    0.016966
    3.500000    0.204144    0.213388    0.087329   -0.081557   -0.053511    0.002972
    3.600000    0.113060    0.228907    0.113317   -0.006002   -0.080456   -0.027069
    3.700000    0.232978    0.484875    0.162349   -0.031213    0.020041   -0.037791
    3.800000    0.206655    0.344136    0.133190   -0.086932   -0.004332    0.056566
    3.900000    0.483387    0.734675    0.496680   -0.213671   -0.185963    0.081496
    4.000000    0.619132    0.763382    0.225480   -0.315353   -0.232085    0.204458
    4.100000    0.480188    1.019705    0.335181    0.273333   -0.307159   -0.037587
    4.200000    0.392422    1.010872    0.250797    0.385091   -0.166256   -0.078156
    4.300000    0.658630    0.953515    0.609453    0.236844    0.146427    0.268350
    4.400000    0.997440    0.827799    0.686277   -0.290587   -0.225825    0.339926
    4.500000    1.844222    1.453752    1.064210   -0.895426   -0.732934    1.035897
    4.600000    1.762773    1.161664    0.873632   -0.473412   -0.181193    0.468063
    4.700000    1.050329    1.118665    0.557329   -0.185801   -0.120889    0.145355
    4.800000    1.001938    1.330823    0.440917   -0.256318    0.008551    0.135025
    4.900000    1.056186    1.067897    0.761406    0.017060   -0.186958   -0.016557
    5.000000    1.074190    0.876552    0.675034    0.111760   -0.035095    0.196786
    5.100000    2.193874    2.362918    1.358999   -0.735038   -0.563039    0.496037
    5.200000    2.272532    1.848582    1.126255   -0.756207   -0.500923    0.227883
    5.300000    2.489520    2.093691    1.805081   -0.653924   -0.724851   -0.011453
    5.400000    2.457273    2.057945    2.923124    0.043115   -1.042258    0.018799
    5.500000    4.319337    4.268517    4.556358    0.033913   -2.137555    0.494473
    5.600000    3.988226    4.709624    3.982611    1.709803   -0.621841    0.407266
    5.700000    5.752849    5.100130    4.530775   -0.289983   -0.901155    0.530021
    5.800000    4.065900    4.743054    7.264514    0.119755   -0.660677    1.045649
    5.900000    2.023544    3.364965    4.141846    0.732770   -0.298082    0.552775
    6.000000    2.756269    2.848462    5.275063    0.047001   -1.020505    0.876413
    6.100000    1.767388    2.082475    3.313675    0.212906   -0.157147    0.256930
    6.200000    1.888172    1.995286    2.288841    0.036751    0.009234    0.028716
    6.300000    1.528695    1.461448    1.722373    0.106014   -0.073340   -0.141593
    6.400000    1.948294    2.279202    2.496377    0.242160    0.436585   -0.135053
    6.500000    1.225934    1.415236    1.669076    0.366656   -0.135354   -0.030847
    6.600000    2.255363    1.764644    2.158109    0.384049   -0.086406   -0.108850
    6.700000    1.826291    1.537791    1.577824    0.527547   -0.070106   -0.110216
    6.800000    1.914707    1.599675    1.521453    0.533757   -0.044708   -0.005880
    6.900000    1.929274    1.452393    1.393440    0.522393   -0.220086   -0.078228
    7.000000    1.646139    1.556484    1.313111    0.431846   -0.114254    0.075345
    7.100000    1.465770    1.856968    1.670740    0.363848   -0.332557   -0.106190
    7.200000    1.449331    1.474116    1.275090    0.248175   -0.077803   -0.010399
    7.300000    1.515157    1.328261    1.678655    0.205899   -0.082903   -0.261210
    7.400000    1.526155    1.401571    1.292151    0.011230   -0.004387   -0.196028
    7.500000    1.506492    1.399043    1.617229    0.199288   -0.017724   -0.184027
    7.600000    1.966842    1.956621    1.830899    0.137147    0.179464   -0.263815
    7.700000    1.524538    1.237759    1.496400    0.232913   -0.033799   -0.076967
    7.800000    1.553044    1.510470    1.369645    0.244475   -0.025267   -0.067409
    7.900000    1.731575    1.634239    1.466866    0.232878   -0.066485    0.124962
    8.000000    1.950465    1.655566    1.322529    0.044579   -0.024984   -0.047832
    8.100000    1.435231    1.542624    1.324250    0.181607   -0.029976   -0.120762
    8.200000    1.300295    1.547875    1.410802    0.091613   -0.136665   -0.077442
    8.300000    1.276459    1.453056    1.446218    0.176995   -0.064759   -0.072701
    8.400000    1.052733    1.137334    1.143005    0.160699   -0.117094   -0.019086
    8.500000    1.208912    1.306823    1.309069    0.222143   -0.106692   -0.030244
    8.600000    1.061306    1.228338    1.205530    0.195505   -0.130248   -0.011107
    8.700000    1.173911    1.456911    1.542720    0.121125   -0.080816   -0.018317
    8.800000    1.115504    1.324209    1.418447    0.117354   -0.102012   -0.058589
    8.900000    1.321738    1.422801    1.496831    0.114888   -0.071967   -0.024682
    9.000000    1.324381    1.435881    1.574036    0.185432   -0.091135   -0.000255
    9.100000    1.231067    1.351776    1.347831    0.136618   -0.082918    0.002663
    9.200000    1.142079    1.228611    1.298099    0.111399   -0.055782    0.079418
    9.300000    1.239379    1.371608    1.275789    0.146560   -0.086660    0.053584
    9.400000    1.175385    1.533554    1.320866    0.162872   -0.050523   -0.014233
    9.500000    1.459582    1.481879    1.367686    0.179706    0.034948    0.171778
    9.600000    1.391506    1.409888    1.510876    0.139779   -0.086443    0.074744
    9.700000    1.442784    1.599816    1.681969    0.154089   -0.000525    0.063554
    9.800000    1.445043    1.482621    1.570369    0.135272   -0.098464    0.010717
    9.900000    1.567947    1.367009    1.459321    0.098137   -0.109765    0.011944
   10.000000    1.513818    1.640800    1.721547    0.138071   -0.063115    0.087789
   10.100000    1.476063    1.513282    1.694929    0.152247    0.042183    0.100509
   10.200000    1.479294    1.514805    1.701330    0.105077    0.053856    0.002237
   10.300000    1.535122    1.490286    1.737361    0.173964    0.062899    0.079473
   10.400000    1.571946    1.569286    1.855026    0.144783   -0.141476    0.053171
   10.500000    1.403044    1.491909    1.489349    0.085983   -0.148206    0.077054
   10.600000    1.551080    1.434806    1.632991    0.145783   -0.255955   -0.075454
   10.700000    1.409260    1.660359    1.612362    0.129320   -0.215077    0.025358
   10.800000    1.519982    1.444754    1.510273    0.142652   -0.127499    0.074287
   10.900000    1.545049    1.491994    1.616442    0.117629   -0.026505    0.036801
   11.000000    1.526960    1.590179    1.568811    0.146075   -0.088549    0.007703
   11.100000    1.477944    1.505585    1.734906    0.065475   -0.092096    0.015510
   11.200000    1.378876    1.482587    1.789318    0.002347   -0.067942   -0.068479
   11.300000    1.443181    1.563406    1.891975    0.048370   -0.040795   -0.027840
   11.400000    1.491236    1.574539    1.924526   -0.006234   -0.066118   -0.070501
   11.500000    1.392882    1.521820    1.764268   -0.065550   -0.041242   -0.074553
   11.600000    1.270030    1.490783    1.651753   -0.007929    0.028409    0.007423
   11.700000    1.423195    1.594331    1.815598    0.039406   -0.016385   -0.013925
   11.800000    1.399647    1.445693    1.664003   -0.044764   -0.046656   -0.035874
   11.900000    1.514713    1.646673    1.689505   -0.082407   -0.067745    0.072587
   12.000000    1.613261    1.675520    1.698980   -0.024548    0.034365    0.038751
   12.100000    1.535859    1.679303    1.713450    0.099757    0.026373    0.010002
   12.200000    1.419848    1.614575    1.646975   -0.009426    0.013777   -0.012619
   12.300000    1.584873    1.803417    1.810167   -0.002782   -0.065214   -0.006467
   12.400000    1.444354    1.546584    1.703774    0.119227    0.031077    0.023889
   12.500000    1.607821    1.781998    1.885550    0.041531   -0.023610    0.018374
   12.600000    1.515604    1.829689    1.805371   -0.082200    0.138912   -0.052135
   12.700000    1.525587    1.808040    1.877845   -0.044952    0.026979   -0.018693
   12.800000    1.468383    1.394212    1.723023    0.025995    0.066772   -0.084735
   12.900000    1.572980    1.607710    1.930533   -0.071171    0.105863    0.030503
   13.000000    1.524594    1.616851    1.656721    0.036969    0.017648   -0.061687
   13.500000    1.709300    1.746449    1.832370   -0.017606    0.074623   -0.019785
   14.000000    2.750073    2.216590    2.081536   -0.175740    0.074531   -0.101422
   14.500000    2.215788    2.486309    2.154327   -0.530978   -0.034316   -0.127051
   15.000000    1.968401    2.366242    2.175764   -0.006001   -0.171546    0.073521
   15.500000    2.025309    2.122384    2.266440   -0.070199   -0.112008    0.228489
   16.000000    2.075079    2.206436    2.336359    0.091864    0.054511    0.240880
   16.500000    1.954142    2.344570    2.166494    0.018422   -0.092221    0.040676
   17.000000    1.796578    1.990028    1.949013    0.086616   -0.027648    0.076025
   17.500000    1.802461    1.876147    1.885470   -0.001256    0.001360    0.127510
   18.000000    1.821163    1.859053    1.923994    0.003034   -0.010882    0.120617
   18.500000    1.379318    1.384141    1.397012   -0.052803   -0.011987    0.046261
   19.000000    1.244826    1.317961    1.286005   -0.039360    0.022516    0.012002
   19.500000    1.110280    1.059251    1.140240    0.001134    0.076008    0.060406
   20.000000    1.095261    1.138957    1.116668    0.004384    0.018674   -0.014841
   20.500000    0.988033    1.016349    1.041587   -0.008370    0.016875    0.014380
   21.000000    1.053924    1.033193    1.182521    0.046102    0.034429   -0.043493
   21.500000    1.115276    1.018857    0.961927    0.079618    0.001755    0.073028
   22.000000    1.040989    1.196588    1.043310    0.018216   -0.085176    0.002273
   22.500000    0.949889    1.134807    1.021785   -0.033451   -0.089319   -0.046058
   23.000000    0.980243    0.971564    0.783638   -0.018887    0.002700    0.005470
   23.500000    0.768272    0.843183    0.762450   -0.002000   -0.050508   -0.006276
```

Every transition under 30 eV was moved up by the 1.037 eV that brings the gap to HSE06's, with its dipole kept, and ε₁ was found again. That takes the mean static permittivity from 3.02 to 2.81, with principal values from 2.64 to 2.97.

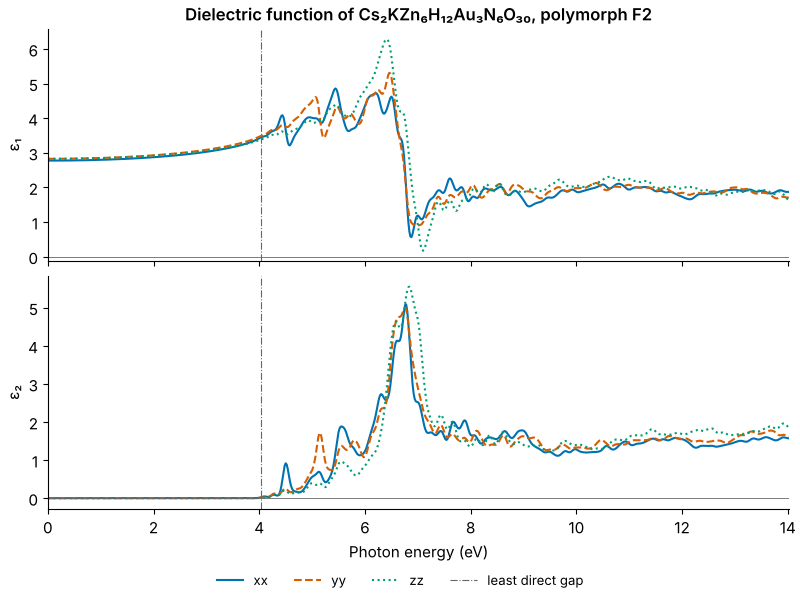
Ordering F2-1 (P1). The real (top) and imaginary (bottom) diagonal parts of the dielectric tensor from independent transitions in r²SCAN+rVV10, moved up by 1.04 eV to HSE06's gap, smoothed by 0.05 eV.

The table gives the tensor that results, in the axes above, each value as a mean over 0.02 eV. The complex index is n + ik = √ε, the absorption coefficient is α = 4πk/λ, and the reflectance face on is |(√ε − 1)/(√ε + 1)|². In the table n, k and α are those of the mean of the tensor's diagonal, and R is the mean over its three principal polarisations.

| Energy (eV) | ε₁ xx | ε₁ yy | ε₁ zz | ε₁ xy | ε₁ xz | ε₁ yz | ε₂ xx | ε₂ yy | ε₂ zz | ε₂ xy | ε₂ xz | ε₂ yz | n | k | α (1/µm) | R (%) |
| --- | --- | --- | --- | --- | --- | --- | --- | --- | --- | --- | --- | --- | --- | --- | --- | --- |
| 0.0 | 2.77 | 2.83 | 2.82 | 0.04 | 0.08 | -0.14 | 0.00 | 0.00 | 0.00 | 0.00 | 0.00 | 0.00 | 1.676 | 0.000 | 0.00 | 6.4 |
| 0.5 | 2.78 | 2.83 | 2.83 | 0.04 | 0.08 | -0.14 | 0.00 | 0.00 | 0.00 | 0.00 | 0.00 | 0.00 | 1.677 | 0.000 | 0.00 | 6.4 |
| 1.0 | 2.80 | 2.85 | 2.85 | 0.04 | 0.08 | -0.14 | 0.00 | 0.00 | 0.00 | 0.00 | 0.00 | 0.00 | 1.682 | 0.000 | 0.00 | 6.5 |
| 1.5 | 2.83 | 2.88 | 2.87 | 0.04 | 0.08 | -0.14 | 0.00 | 0.00 | 0.00 | 0.00 | 0.00 | 0.00 | 1.691 | 0.000 | 0.00 | 6.6 |
| 2.0 | 2.87 | 2.93 | 2.92 | 0.04 | 0.08 | -0.15 | 0.00 | 0.00 | 0.00 | 0.00 | 0.00 | 0.00 | 1.704 | 0.000 | 0.00 | 6.8 |
| 2.5 | 2.94 | 2.99 | 2.97 | 0.04 | 0.09 | -0.16 | 0.00 | 0.00 | 0.00 | 0.00 | 0.00 | 0.00 | 1.723 | 0.000 | 0.00 | 7.0 |
| 3.0 | 3.03 | 3.09 | 3.06 | 0.04 | 0.10 | -0.17 | 0.00 | 0.00 | 0.00 | 0.00 | 0.00 | 0.00 | 1.748 | 0.000 | 0.00 | 7.4 |
| 3.1 | 3.05 | 3.11 | 3.08 | 0.04 | 0.10 | -0.18 | 0.00 | 0.00 | 0.00 | 0.00 | 0.00 | 0.00 | 1.755 | 0.000 | 0.00 | 7.5 |
| 3.2 | 3.08 | 3.13 | 3.10 | 0.04 | 0.10 | -0.18 | 0.00 | 0.00 | 0.00 | 0.00 | 0.00 | 0.00 | 1.761 | 0.000 | 0.00 | 7.6 |
| 3.3 | 3.10 | 3.16 | 3.12 | 0.04 | 0.10 | -0.19 | 0.00 | 0.00 | 0.00 | 0.00 | 0.00 | 0.00 | 1.769 | 0.000 | 0.00 | 7.7 |
| 3.4 | 3.13 | 3.19 | 3.15 | 0.04 | 0.10 | -0.19 | 0.00 | 0.00 | 0.00 | 0.00 | 0.00 | 0.00 | 1.777 | 0.000 | 0.00 | 7.8 |
| 3.5 | 3.16 | 3.22 | 3.17 | 0.04 | 0.11 | -0.20 | 0.00 | 0.00 | 0.00 | 0.00 | 0.00 | 0.00 | 1.785 | 0.000 | 0.00 | 7.9 |
| 3.6 | 3.20 | 3.26 | 3.20 | 0.04 | 0.11 | -0.20 | 0.00 | 0.00 | 0.00 | 0.00 | 0.00 | 0.00 | 1.795 | 0.000 | 0.00 | 8.1 |
| 3.7 | 3.24 | 3.30 | 3.24 | 0.04 | 0.11 | -0.21 | 0.00 | 0.00 | 0.00 | 0.00 | 0.00 | 0.00 | 1.805 | 0.000 | 0.00 | 8.2 |
| 3.8 | 3.29 | 3.34 | 3.27 | 0.03 | 0.11 | -0.22 | 0.00 | 0.00 | 0.00 | 0.00 | 0.00 | 0.00 | 1.817 | 0.000 | 0.00 | 8.4 |
| 3.9 | 3.34 | 3.40 | 3.31 | 0.03 | 0.12 | -0.23 | 0.00 | 0.00 | 0.00 | 0.00 | 0.00 | 0.00 | 1.831 | 0.000 | 0.00 | 8.6 |
| 4.0 | 3.42 | 3.46 | 3.37 | 0.02 | 0.12 | -0.24 | 0.00 | 0.00 | 0.00 | 0.00 | 0.00 | 0.00 | 1.848 | 0.000 | 0.00 | 8.9 |
| 4.1 | 3.48 | 3.51 | 3.41 | 0.01 | 0.12 | -0.24 | 0.11 | 0.04 | 0.05 | -0.02 | 0.00 | -0.02 | 1.862 | 0.018 | 0.73 | 9.1 |
| 4.2 | 3.58 | 3.64 | 3.49 | -0.01 | 0.13 | -0.26 | 0.00 | 0.00 | 0.00 | 0.00 | 0.00 | 0.00 | 1.890 | 0.000 | 0.01 | 9.5 |
| 4.3 | 3.52 | 3.52 | 3.37 | 0.11 | 0.12 | -0.24 | 0.13 | 0.22 | 0.14 | -0.07 | 0.00 | -0.08 | 1.863 | 0.045 | 1.95 | 9.1 |
| 4.4 | 3.94 | 3.78 | 3.62 | 0.03 | 0.08 | -0.26 | 0.03 | 0.10 | 0.07 | -0.01 | 0.01 | -0.01 | 1.945 | 0.017 | 0.78 | 10.3 |
| 4.5 | 3.62 | 3.68 | 3.46 | 0.13 | 0.18 | -0.37 | 2.35 | 0.23 | 0.18 | 0.00 | -0.31 | -0.06 | 1.909 | 0.241 | 11.00 | 11.1 |
| 4.6 | 3.25 | 3.87 | 3.63 | 0.04 | 0.25 | -0.29 | 0.18 | 0.09 | 0.09 | 0.01 | -0.05 | -0.03 | 1.893 | 0.031 | 1.46 | 9.5 |
| 4.7 | 3.56 | 4.03 | 3.69 | 0.02 | 0.25 | -0.32 | 0.14 | 0.20 | 0.16 | -0.05 | 0.01 | 0.04 | 1.939 | 0.043 | 2.04 | 10.2 |
| 4.8 | 3.84 | 4.21 | 3.82 | -0.03 | 0.28 | -0.40 | 0.12 | 0.26 | 0.12 | -0.05 | 0.02 | -0.05 | 1.989 | 0.043 | 2.07 | 10.9 |
| 4.9 | 4.02 | 4.36 | 4.00 | 0.02 | 0.25 | -0.47 | 0.33 | 0.48 | 0.23 | -0.17 | 0.05 | -0.03 | 2.033 | 0.086 | 4.28 | 11.6 |
| 5.0 | 4.00 | 4.42 | 3.87 | 0.24 | 0.18 | -0.50 | 0.65 | 0.69 | 0.64 | -0.32 | 0.15 | -0.11 | 2.031 | 0.162 | 8.23 | 11.8 |
| 5.1 | 4.07 | 4.71 | 3.98 | 0.71 | 0.08 | -0.58 | 0.68 | 1.36 | 0.30 | 0.33 | -0.05 | -0.32 | 2.071 | 0.189 | 9.76 | 12.4 |
| 5.2 | 3.74 | 3.03 | 3.86 | -0.45 | 0.50 | 0.05 | 0.21 | 0.53 | 0.17 | 0.16 | -0.03 | -0.12 | 1.885 | 0.081 | 4.27 | 9.5 |
| 5.3 | 4.41 | 3.86 | 4.29 | -0.39 | 0.63 | -0.19 | 0.37 | 0.53 | 0.23 | 0.21 | 0.11 | 0.06 | 2.048 | 0.091 | 4.91 | 11.8 |
| 5.4 | 4.75 | 4.05 | 4.32 | -0.66 | 0.59 | -0.56 | 0.61 | 0.59 | 0.47 | -0.15 | 0.21 | -0.12 | 2.096 | 0.133 | 7.28 | 12.5 |
| 5.5 | 4.72 | 4.47 | 4.44 | -0.40 | 0.57 | -0.60 | 2.27 | 1.53 | 1.05 | -1.18 | 1.07 | -0.75 | 2.164 | 0.374 | 20.87 | 14.9 |
| 5.6 | 4.27 | 4.00 | 4.11 | 0.23 | -0.11 | 0.09 | 1.46 | 1.08 | 0.79 | -0.28 | 0.38 | -0.27 | 2.050 | 0.271 | 15.39 | 12.7 |
| 5.7 | 3.47 | 3.97 | 3.90 | 0.31 | -0.10 | -0.15 | 1.46 | 1.35 | 0.91 | -0.23 | 0.25 | -0.12 | 1.969 | 0.314 | 18.15 | 11.8 |
| 5.8 | 3.44 | 3.70 | 4.13 | -0.04 | 0.05 | -0.13 | 1.34 | 1.43 | 0.55 | 0.03 | 0.07 | -0.10 | 1.959 | 0.282 | 16.59 | 11.5 |
| 5.9 | 3.93 | 3.67 | 4.63 | 0.34 | 0.05 | -0.46 | 1.15 | 1.38 | 0.65 | -0.25 | 0.04 | -0.06 | 2.036 | 0.261 | 15.58 | 12.4 |
| 6.0 | 4.27 | 4.28 | 4.71 | 0.02 | 0.27 | -0.43 | 1.18 | 1.01 | 0.90 | 0.27 | 0.05 | -0.20 | 2.117 | 0.243 | 14.80 | 13.4 |
| 6.1 | 4.66 | 4.67 | 5.03 | -0.24 | 0.19 | -0.60 | 1.77 | 1.61 | 1.21 | -0.39 | 0.34 | -0.33 | 2.214 | 0.345 | 21.34 | 15.2 |
| 6.2 | 4.78 | 4.66 | 5.41 | 0.02 | 0.18 | -0.76 | 2.12 | 1.73 | 1.22 | -0.58 | 0.29 | -0.35 | 2.256 | 0.375 | 23.58 | 16.0 |
| 6.3 | 4.34 | 4.41 | 5.82 | 0.93 | -0.11 | -0.66 | 3.30 | 2.78 | 1.89 | -1.43 | 0.28 | -0.78 | 2.280 | 0.582 | 37.19 | 18.9 |
| 6.4 | 4.20 | 4.61 | 6.38 | 1.16 | 0.22 | -0.71 | 2.66 | 2.33 | 2.73 | -0.05 | 0.11 | -0.89 | 2.317 | 0.556 | 36.03 | 18.0 |
| 6.5 | 5.02 | 5.53 | 6.03 | 1.12 | 0.56 | -0.53 | 2.66 | 3.99 | 4.10 | 0.12 | 0.27 | -1.81 | 2.461 | 0.728 | 47.98 | 21.0 |
| 6.6 | 3.49 | 4.05 | 4.12 | 1.17 | -0.02 | 1.25 | 4.04 | 4.66 | 4.58 | 1.31 | 0.60 | -1.13 | 2.211 | 1.001 | 66.98 | 21.9 |
| 6.7 | 3.35 | 3.01 | 4.19 | -0.89 | 0.08 | 0.30 | 3.93 | 4.77 | 4.54 | 0.78 | 0.72 | -0.68 | 2.140 | 1.031 | 70.03 | 22.2 |
| 6.8 | 0.64 | 0.96 | 3.36 | 0.74 | -0.72 | 0.87 | 4.49 | 4.79 | 5.49 | -0.29 | 0.98 | -0.96 | 1.850 | 1.331 | 91.72 | 26.0 |
| 6.9 | 0.44 | 1.12 | 1.88 | 0.84 | -0.26 | 0.72 | 2.70 | 3.55 | 6.03 | 0.65 | 0.60 | -0.28 | 1.643 | 1.246 | 87.16 | 23.6 |
| 7.0 | 1.39 | 0.94 | 1.00 | -0.04 | -0.50 | 0.17 | 2.66 | 2.84 | 5.39 | 0.23 | 1.03 | -0.65 | 1.566 | 1.159 | 82.23 | 20.0 |
| 7.1 | 0.99 | 0.91 | -0.08 | 0.33 | -0.88 | 0.79 | 1.89 | 2.16 | 2.95 | 0.25 | 0.26 | -0.20 | 1.228 | 0.949 | 68.27 | 18.2 |
| 7.2 | 1.68 | 1.30 | 0.82 | 0.11 | -0.56 | 0.48 | 1.61 | 2.08 | 2.14 | 0.21 | 0.03 | 0.09 | 1.338 | 0.725 | 52.92 | 12.1 |
| 7.3 | 1.60 | 1.34 | 1.16 | 0.28 | -0.50 | 0.39 | 1.64 | 1.64 | 1.74 | 0.16 | -0.18 | -0.10 | 1.328 | 0.629 | 46.55 | 9.7 |
| 7.4 | 2.06 | 1.96 | 1.83 | 0.34 | -0.33 | 0.44 | 1.73 | 1.91 | 2.19 | 0.22 | -0.14 | 0.31 | 1.533 | 0.634 | 47.56 | 10.2 |
| 7.5 | 1.52 | 1.26 | 1.09 | 0.46 | -0.24 | -0.14 | 1.57 | 1.66 | 1.94 | 0.26 | -0.03 | 0.05 | 1.313 | 0.657 | 49.97 | 9.7 |
| 7.6 | 2.55 | 1.88 | 1.89 | 0.26 | -0.35 | 0.10 | 1.65 | 1.59 | 1.73 | 0.34 | -0.11 | -0.24 | 1.547 | 0.535 | 41.24 | 8.7 |
| 7.7 | 1.79 | 1.59 | 1.11 | 0.22 | -0.22 | 0.20 | 2.04 | 1.61 | 1.94 | 0.43 | -0.19 | -0.22 | 1.394 | 0.669 | 52.18 | 10.0 |
| 7.8 | 2.02 | 1.87 | 1.58 | 0.16 | -0.13 | 0.09 | 1.67 | 1.40 | 1.36 | 0.38 | 0.00 | 0.01 | 1.443 | 0.512 | 40.47 | 7.4 |
| 7.9 | 1.81 | 1.81 | 1.59 | 0.08 | -0.21 | 0.06 | 2.35 | 1.69 | 1.62 | 0.56 | 0.09 | -0.11 | 1.467 | 0.642 | 51.42 | 9.7 |
| 8.0 | 1.74 | 2.08 | 1.83 | -0.07 | -0.16 | 0.09 | 1.44 | 1.30 | 1.21 | 0.46 | 0.01 | -0.08 | 1.447 | 0.456 | 37.01 | 6.8 |
| 8.1 | 1.66 | 1.98 | 2.00 | -0.04 | -0.34 | 0.05 | 1.79 | 1.94 | 1.73 | 0.24 | -0.03 | -0.27 | 1.499 | 0.607 | 49.80 | 9.5 |
| 8.2 | 1.93 | 1.66 | 1.82 | -0.16 | -0.22 | 0.22 | 1.33 | 1.57 | 1.39 | 0.41 | -0.04 | -0.09 | 1.433 | 0.500 | 41.52 | 7.4 |
| 8.3 | 1.94 | 1.83 | 2.27 | -0.21 | -0.33 | 0.16 | 1.67 | 1.33 | 1.56 | 0.30 | -0.26 | -0.13 | 1.505 | 0.504 | 42.43 | 7.9 |
| 8.4 | 1.91 | 1.96 | 1.69 | -0.08 | -0.08 | 0.17 | 1.65 | 1.50 | 1.73 | 0.00 | -0.36 | -0.08 | 1.470 | 0.553 | 47.11 | 8.3 |
| 8.5 | 2.00 | 2.12 | 2.27 | 0.09 | -0.09 | 0.18 | 1.60 | 1.38 | 1.32 | 0.21 | -0.11 | -0.11 | 1.531 | 0.467 | 40.23 | 7.6 |
| 8.6 | 2.12 | 2.18 | 1.96 | -0.04 | -0.01 | 0.26 | 1.73 | 1.67 | 1.72 | 0.22 | -0.32 | 0.01 | 1.547 | 0.552 | 48.15 | 9.0 |
| 8.7 | 1.70 | 1.70 | 1.77 | 0.01 | 0.18 | 0.00 | 1.63 | 1.25 | 1.45 | 0.29 | -0.14 | -0.01 | 1.408 | 0.512 | 45.13 | 7.2 |
| 8.8 | 1.89 | 2.17 | 1.84 | -0.08 | 0.07 | 0.07 | 1.54 | 1.45 | 1.36 | 0.37 | -0.11 | -0.12 | 1.486 | 0.488 | 43.55 | 7.5 |
| 8.9 | 1.79 | 2.09 | 1.87 | -0.07 | 0.13 | 0.05 | 1.89 | 1.54 | 1.49 | 0.11 | 0.03 | -0.10 | 1.489 | 0.550 | 49.66 | 8.4 |
| 9.0 | 1.66 | 1.92 | 1.77 | -0.12 | -0.12 | 0.12 | 1.77 | 1.69 | 1.39 | 0.07 | -0.03 | -0.08 | 1.449 | 0.558 | 50.91 | 8.2 |
| 9.1 | 1.41 | 1.90 | 1.95 | 0.01 | -0.08 | 0.00 | 1.53 | 1.60 | 1.42 | 0.23 | -0.07 | 0.08 | 1.427 | 0.530 | 48.91 | 7.6 |
| 9.2 | 1.53 | 1.87 | 2.02 | -0.10 | 0.02 | -0.02 | 1.40 | 1.67 | 1.35 | 0.18 | -0.10 | -0.09 | 1.438 | 0.512 | 47.73 | 7.4 |
| 9.3 | 1.57 | 1.69 | 1.92 | -0.02 | 0.10 | 0.03 | 1.31 | 1.47 | 1.33 | 0.19 | -0.15 | -0.15 | 1.402 | 0.488 | 46.04 | 6.8 |
| 9.4 | 1.63 | 1.75 | 1.88 | -0.02 | 0.08 | 0.03 | 1.19 | 1.24 | 1.22 | 0.14 | -0.01 | -0.10 | 1.393 | 0.435 | 41.47 | 5.9 |
| 9.5 | 1.64 | 1.83 | 2.05 | -0.05 | 0.03 | 0.06 | 1.28 | 1.31 | 1.23 | 0.31 | -0.06 | -0.12 | 1.427 | 0.446 | 42.93 | 6.4 |
| 9.6 | 1.70 | 1.91 | 2.07 | -0.07 | 0.08 | 0.05 | 1.09 | 1.21 | 1.18 | 0.14 | -0.04 | -0.14 | 1.434 | 0.405 | 39.36 | 5.8 |
| 9.7 | 1.89 | 1.98 | 2.25 | -0.14 | 0.04 | 0.10 | 1.13 | 1.43 | 1.43 | 0.18 | 0.00 | -0.12 | 1.495 | 0.444 | 43.65 | 7.0 |
| 9.8 | 1.85 | 1.86 | 2.01 | -0.05 | 0.05 | 0.09 | 1.38 | 1.37 | 1.53 | 0.09 | 0.00 | -0.12 | 1.464 | 0.486 | 48.28 | 7.2 |
| 9.9 | 1.98 | 1.96 | 2.04 | -0.07 | 0.04 | 0.09 | 1.18 | 1.20 | 1.39 | 0.19 | 0.03 | -0.13 | 1.474 | 0.426 | 42.77 | 6.5 |
| 10.0 | 1.82 | 1.96 | 2.14 | -0.04 | 0.04 | 0.10 | 1.27 | 1.30 | 1.33 | 0.13 | 0.01 | -0.05 | 1.472 | 0.441 | 44.70 | 6.7 |
| 10.1 | 1.92 | 2.03 | 2.01 | -0.11 | 0.06 | 0.07 | 1.23 | 1.38 | 1.40 | 0.20 | 0.01 | -0.16 | 1.481 | 0.451 | 46.21 | 6.9 |
| 10.2 | 1.94 | 1.99 | 2.04 | -0.08 | 0.10 | 0.12 | 1.22 | 1.31 | 1.38 | 0.10 | 0.09 | -0.07 | 1.478 | 0.441 | 45.60 | 6.7 |
| 10.3 | 1.94 | 2.07 | 2.06 | -0.08 | 0.03 | 0.04 | 1.21 | 1.27 | 1.23 | 0.12 | 0.06 | -0.09 | 1.482 | 0.417 | 43.56 | 6.5 |
| 10.4 | 2.02 | 2.14 | 2.16 | -0.03 | 0.01 | 0.10 | 1.22 | 1.42 | 1.33 | 0.13 | 0.02 | -0.07 | 1.515 | 0.436 | 46.01 | 7.0 |
| 10.5 | 2.09 | 1.89 | 2.19 | -0.05 | 0.11 | 0.16 | 1.17 | 1.46 | 1.14 | 0.18 | 0.05 | -0.07 | 1.495 | 0.420 | 44.73 | 6.7 |
| 10.6 | 1.87 | 1.86 | 2.24 | -0.10 | 0.04 | 0.03 | 1.29 | 1.27 | 1.28 | 0.17 | 0.01 | 0.03 | 1.476 | 0.434 | 46.64 | 6.7 |
| 10.7 | 2.06 | 2.10 | 2.29 | -0.11 | -0.01 | 0.07 | 1.19 | 1.33 | 1.49 | 0.18 | 0.08 | -0.02 | 1.530 | 0.437 | 47.38 | 7.2 |
| 10.8 | 2.20 | 2.06 | 2.24 | -0.14 | -0.02 | 0.00 | 1.33 | 1.37 | 1.46 | 0.07 | 0.00 | -0.01 | 1.539 | 0.450 | 49.20 | 7.4 |
| 10.9 | 2.10 | 2.03 | 2.18 | -0.08 | 0.04 | 0.02 | 1.49 | 1.37 | 1.45 | 0.06 | -0.01 | -0.08 | 1.525 | 0.470 | 51.97 | 7.6 |
| 11.0 | 1.89 | 2.09 | 2.25 | -0.07 | 0.06 | 0.08 | 1.35 | 1.45 | 1.67 | 0.12 | 0.06 | -0.02 | 1.522 | 0.489 | 54.54 | 7.8 |
| 11.1 | 2.08 | 1.98 | 2.21 | -0.04 | 0.02 | 0.09 | 1.40 | 1.50 | 1.65 | 0.08 | 0.11 | 0.06 | 1.529 | 0.497 | 55.87 | 7.9 |
| 11.2 | 2.00 | 1.95 | 2.16 | -0.06 | 0.02 | 0.03 | 1.40 | 1.53 | 1.66 | 0.12 | 0.06 | -0.07 | 1.513 | 0.506 | 57.42 | 7.9 |
| 11.3 | 2.02 | 1.96 | 2.21 | -0.06 | 0.01 | -0.02 | 1.48 | 1.57 | 1.67 | 0.20 | 0.16 | 0.07 | 1.526 | 0.516 | 59.05 | 8.2 |
| 11.4 | 1.96 | 1.99 | 2.15 | -0.13 | -0.09 | -0.15 | 1.47 | 1.54 | 1.78 | 0.19 | 0.07 | -0.06 | 1.519 | 0.525 | 60.70 | 8.3 |
| 11.5 | 1.82 | 1.89 | 1.84 | -0.15 | -0.02 | -0.07 | 1.58 | 1.62 | 1.83 | 0.19 | 0.04 | -0.16 | 1.475 | 0.569 | 66.35 | 8.6 |
| 11.6 | 1.94 | 1.94 | 2.05 | -0.12 | -0.12 | -0.02 | 1.54 | 1.52 | 1.78 | 0.15 | -0.01 | -0.24 | 1.506 | 0.537 | 63.12 | 8.3 |
| 11.7 | 1.79 | 1.94 | 1.97 | -0.15 | -0.01 | 0.09 | 1.50 | 1.53 | 1.59 | 0.14 | 0.09 | -0.21 | 1.474 | 0.522 | 61.93 | 7.9 |
| 11.8 | 1.91 | 1.83 | 1.97 | -0.14 | -0.06 | 0.14 | 1.58 | 1.61 | 1.67 | 0.15 | 0.04 | -0.08 | 1.484 | 0.545 | 65.19 | 8.3 |
| 11.9 | 1.75 | 1.76 | 1.98 | -0.20 | -0.12 | 0.16 | 1.62 | 1.68 | 1.87 | 0.08 | 0.08 | -0.10 | 1.474 | 0.584 | 70.49 | 8.9 |
| 12.0 | 1.69 | 1.82 | 1.90 | -0.22 | -0.07 | 0.11 | 1.60 | 1.53 | 1.76 | 0.16 | -0.03 | -0.08 | 1.455 | 0.560 | 68.10 | 8.3 |
| 12.1 | 1.65 | 1.73 | 1.99 | -0.22 | -0.03 | 0.11 | 1.46 | 1.58 | 1.65 | 0.02 | -0.02 | -0.01 | 1.444 | 0.542 | 66.53 | 7.9 |
| 12.2 | 1.66 | 1.80 | 1.98 | -0.21 | -0.09 | 0.09 | 1.32 | 1.47 | 1.77 | -0.04 | 0.04 | -0.07 | 1.446 | 0.525 | 64.92 | 7.6 |
| 12.3 | 1.84 | 1.83 | 2.00 | -0.19 | -0.02 | 0.15 | 1.22 | 1.42 | 1.73 | 0.05 | -0.02 | -0.10 | 1.462 | 0.498 | 62.10 | 7.4 |
| 12.4 | 1.77 | 1.78 | 1.91 | -0.22 | -0.06 | 0.12 | 1.29 | 1.37 | 1.58 | -0.03 | -0.04 | -0.03 | 1.436 | 0.492 | 61.80 | 7.0 |
| 12.5 | 1.82 | 1.90 | 1.89 | -0.17 | -0.06 | 0.14 | 1.32 | 1.50 | 1.82 | -0.09 | -0.10 | 0.00 | 1.465 | 0.528 | 66.84 | 7.8 |
| 12.6 | 1.78 | 1.92 | 1.75 | -0.13 | 0.08 | 0.10 | 1.37 | 1.55 | 1.94 | -0.03 | 0.00 | 0.04 | 1.458 | 0.555 | 70.93 | 8.2 |
| 12.7 | 1.89 | 1.87 | 1.90 | -0.08 | -0.01 | 0.08 | 1.33 | 1.45 | 1.63 | -0.05 | 0.05 | -0.04 | 1.463 | 0.504 | 64.83 | 7.4 |
| 12.8 | 1.94 | 1.87 | 1.82 | -0.16 | -0.03 | 0.11 | 1.36 | 1.39 | 1.72 | 0.01 | 0.05 | -0.04 | 1.462 | 0.510 | 66.17 | 7.6 |
| 12.9 | 1.94 | 2.01 | 1.83 | -0.13 | 0.07 | 0.09 | 1.35 | 1.40 | 1.57 | -0.04 | 0.02 | -0.01 | 1.472 | 0.490 | 64.03 | 7.3 |
| 13.0 | 1.99 | 2.02 | 1.84 | -0.10 | -0.04 | 0.13 | 1.43 | 1.51 | 1.63 | -0.06 | 0.03 | 0.01 | 1.487 | 0.513 | 67.60 | 7.8 |
| 13.1 | 1.97 | 2.04 | 1.95 | -0.08 | -0.02 | 0.08 | 1.53 | 1.74 | 1.82 | -0.01 | -0.10 | -0.03 | 1.517 | 0.559 | 74.20 | 8.7 |
| 13.2 | 1.90 | 2.03 | 1.96 | -0.09 | -0.03 | 0.08 | 1.46 | 1.67 | 1.73 | -0.03 | -0.02 | -0.01 | 1.501 | 0.539 | 72.08 | 8.3 |
| 13.3 | 1.97 | 1.89 | 1.95 | -0.11 | -0.02 | 0.04 | 1.59 | 1.81 | 1.79 | -0.01 | -0.01 | -0.05 | 1.506 | 0.576 | 77.59 | 8.9 |
| 13.4 | 1.77 | 1.79 | 1.81 | -0.06 | 0.04 | 0.12 | 1.58 | 1.75 | 1.73 | 0.02 | -0.04 | 0.02 | 1.458 | 0.579 | 78.60 | 8.6 |
| 13.5 | 1.90 | 1.85 | 1.94 | -0.15 | 0.00 | 0.10 | 1.53 | 1.66 | 1.74 | 0.00 | 0.03 | -0.02 | 1.485 | 0.555 | 75.89 | 8.4 |
| 13.6 | 1.81 | 1.88 | 1.91 | -0.16 | -0.04 | 0.17 | 1.66 | 1.72 | 1.86 | -0.03 | -0.01 | 0.07 | 1.487 | 0.588 | 81.00 | 8.9 |
| 13.7 | 1.79 | 1.76 | 1.79 | -0.08 | -0.02 | 0.03 | 1.59 | 1.81 | 1.96 | -0.02 | -0.01 | 0.07 | 1.467 | 0.609 | 84.55 | 9.1 |
| 13.8 | 1.88 | 1.57 | 1.86 | -0.08 | -0.02 | 0.09 | 1.57 | 1.78 | 1.84 | -0.02 | -0.04 | 0.02 | 1.456 | 0.593 | 82.96 | 8.8 |
| 13.9 | 1.90 | 1.72 | 1.83 | -0.11 | 0.06 | 0.05 | 1.68 | 1.75 | 2.04 | -0.05 | -0.08 | 0.08 | 1.482 | 0.615 | 86.68 | 9.4 |
| 14.0 | 1.88 | 1.69 | 1.58 | -0.03 | 0.03 | -0.05 | 1.58 | 1.63 | 1.93 | 0.05 | -0.07 | 0.07 | 1.440 | 0.594 | 84.34 | 8.7 |
| 14.5 | 2.08 | 2.00 | 1.96 | -0.07 | -0.02 | 0.01 | 1.69 | 1.67 | 1.84 | 0.00 | 0.05 | 0.05 | 1.528 | 0.567 | 83.33 | 9.0 |
| 15.0 | 2.09 | 2.29 | 1.48 | -0.45 | -0.11 | 0.14 | 2.11 | 1.89 | 2.36 | -0.14 | 0.02 | -0.05 | 1.556 | 0.682 | 103.65 | 11.4 |
| 15.5 | 0.78 | 1.30 | 1.48 | -0.22 | 0.19 | -0.04 | 2.07 | 2.29 | 2.05 | -0.38 | -0.04 | -0.05 | 1.346 | 0.793 | 124.57 | 12.5 |
| 16.0 | 1.12 | 1.38 | 1.32 | 0.11 | 0.23 | -0.07 | 2.02 | 2.39 | 2.15 | -0.06 | 0.08 | -0.21 | 1.379 | 0.793 | 128.54 | 12.4 |
| 16.5 | 1.04 | 1.11 | 1.20 | 0.06 | 0.16 | 0.01 | 2.04 | 2.05 | 2.15 | -0.07 | 0.32 | -0.12 | 1.319 | 0.790 | 132.05 | 12.1 |
| 17.0 | 0.87 | 1.01 | 0.80 | 0.12 | -0.03 | 0.03 | 2.20 | 2.22 | 2.27 | 0.11 | 0.17 | 0.08 | 1.284 | 0.868 | 149.59 | 14.0 |
| 17.5 | 0.69 | 0.73 | 0.39 | -0.05 | 0.02 | 0.14 | 2.21 | 2.41 | 2.58 | 0.18 | 0.10 | -0.08 | 1.241 | 0.968 | 171.63 | 16.7 |
| 18.0 | 0.32 | 0.19 | 0.18 | -0.06 | -0.02 | 0.11 | 1.98 | 2.16 | 2.12 | 0.06 | 0.13 | -0.07 | 1.078 | 0.967 | 176.33 | 17.9 |
| 18.5 | 0.36 | 0.28 | 0.23 | -0.01 | -0.03 | 0.11 | 1.76 | 1.83 | 1.87 | 0.01 | 0.12 | -0.07 | 1.033 | 0.881 | 165.28 | 15.8 |
| 19.0 | 0.22 | 0.22 | 0.14 | -0.06 | -0.15 | 0.09 | 1.72 | 1.79 | 1.67 | 0.02 | 0.08 | 0.01 | 0.983 | 0.878 | 169.16 | 16.5 |
| 19.5 | 0.11 | 0.10 | 0.09 | -0.02 | -0.13 | 0.06 | 1.40 | 1.42 | 1.54 | 0.02 | 0.06 | -0.06 | 0.882 | 0.825 | 162.97 | 16.4 |
| 20.0 | 0.15 | 0.15 | 0.06 | -0.06 | -0.08 | 0.06 | 1.30 | 1.34 | 1.34 | -0.01 | 0.04 | 0.04 | 0.851 | 0.778 | 157.79 | 15.7 |
| 20.5 | 0.16 | 0.16 | 0.11 | 0.01 | -0.05 | 0.03 | 1.11 | 1.14 | 1.18 | -0.02 | 0.05 | 0.04 | 0.805 | 0.709 | 147.36 | 14.4 |
| 21.0 | 0.21 | 0.23 | 0.19 | -0.01 | -0.06 | 0.00 | 1.05 | 1.09 | 1.07 | 0.00 | 0.00 | 0.00 | 0.807 | 0.663 | 141.20 | 12.9 |
| 21.5 | 0.25 | 0.24 | 0.28 | 0.01 | -0.04 | 0.00 | 0.97 | 0.99 | 1.01 | -0.04 | 0.01 | -0.02 | 0.800 | 0.619 | 134.79 | 11.7 |
| 22.0 | 0.39 | 0.27 | 0.27 | 0.03 | -0.05 | 0.03 | 0.98 | 0.99 | 1.05 | -0.04 | -0.01 | -0.01 | 0.826 | 0.610 | 136.09 | 10.9 |
| 22.5 | 0.43 | 0.34 | 0.18 | 0.04 | -0.05 | 0.00 | 1.06 | 0.97 | 1.06 | 0.02 | 0.02 | -0.01 | 0.836 | 0.617 | 140.64 | 11.0 |
| 23.0 | 0.27 | 0.36 | 0.22 | 0.03 | -0.02 | -0.01 | 1.02 | 1.00 | 0.97 | -0.01 | -0.03 | -0.09 | 0.813 | 0.614 | 143.13 | 11.3 |
| 23.5 | 0.26 | 0.25 | 0.09 | -0.02 | -0.06 | 0.01 | 0.94 | 1.01 | 0.98 | -0.01 | -0.02 | -0.02 | 0.773 | 0.632 | 150.44 | 12.8 |
| 24.0 | 0.16 | 0.10 | -0.03 | 0.01 | -0.03 | 0.03 | 0.85 | 0.93 | 0.85 | -0.03 | 0.00 | 0.00 | 0.693 | 0.634 | 154.27 | 15.3 |
| 24.5 | 0.10 | 0.05 | 0.06 | 0.03 | -0.03 | 0.02 | 0.79 | 0.78 | 0.73 | 0.04 | -0.01 | -0.03 | 0.649 | 0.592 | 147.00 | 15.5 |
| 25.0 | 0.12 | 0.05 | 0.03 | 0.01 | -0.03 | 0.05 | 0.73 | 0.77 | 0.77 | 0.02 | -0.02 | 0.00 | 0.644 | 0.588 | 149.05 | 15.6 |

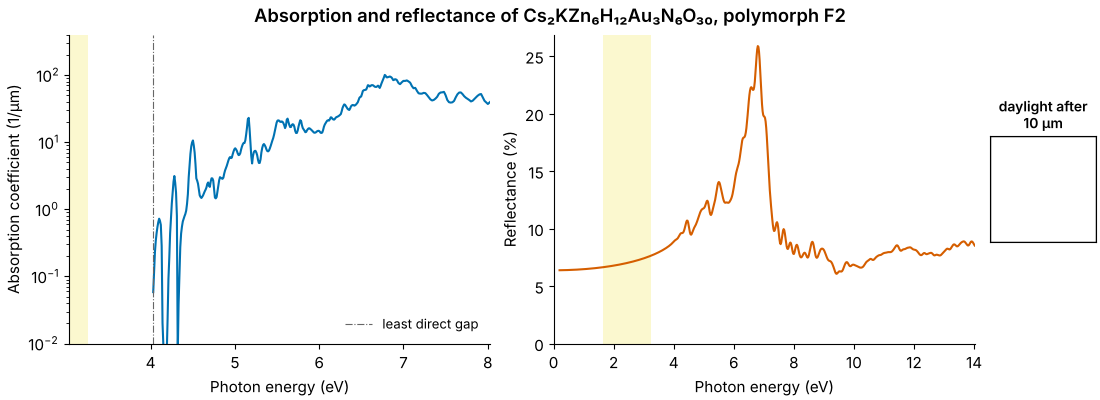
Ordering F2-1 (P1). The absorption coefficient of the mean permittivity (left), and the reflectance face on as a mean over polarisations, smoothed by 0.05 eV (middle), moved up by 1.04 eV to HSE06's gap. Yellow marks the visible range. The square is the colour of daylight after 10 µm of the crystal, with no loss to reflection.

Daylight that has passed 10 µm of the crystal has the CIELAB coordinates L* 100, a* 0, b* 0, which is colourless. With no shift it has L* 100, a* -1, b* 1, which is colourless. Daylight and the eye are the CIE's standards, D65 and the observer of 1931. Excitons, which are left out, absorb below the gap, and so could colour it.

These are the most prominent peaks of the mean ε₂ between bands below 14 eV, after smoothing by 0.1 eV. The shares are those of the transitions within 0.25 eV of each, by the shells on which they start and end.

| Energy (eV) | ε₂ | Largest shares |
| --- | --- | --- |
| 6.74 | 4.69 | O p → O p 31% and O p → N p 24% |

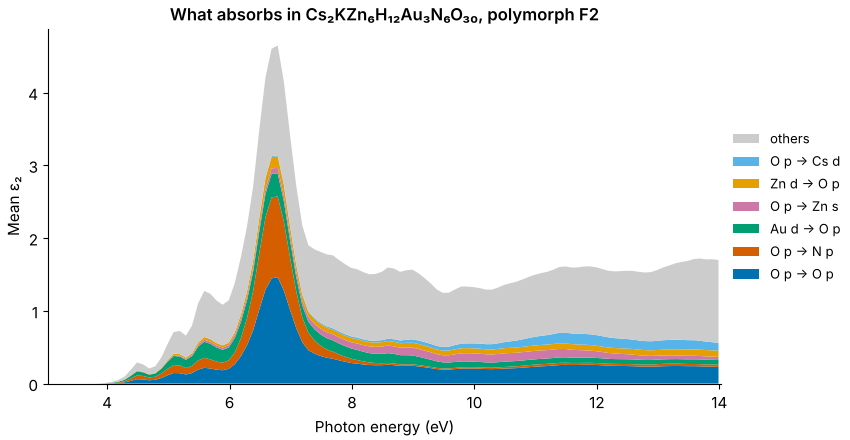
Ordering F2-1 (P1). The mean ε₂, moved up by 1.04 eV to HSE06's gap, smoothed by 0.1 eV and split by the shells on which its transitions start and end. The shares are those at the coarser mesh's points, by the states' weights in the atoms' spheres.

#### Energy loss and films

A fast electron loses energy in proportion to −Im(1/ε), which peaks at a plasmon, where ε₁ passes through zero. A peak at which ε₁ stays far from zero comes from transitions between bands, and the main plasmon can lie above the range shown. Local fields, which are left out, move such peaks, and transitions above 30 eV count here only by their static part. The curve is highest near the end of its range, and isn't reliable there, since local fields can damp such a rise strongly and the calculated bands are running out.

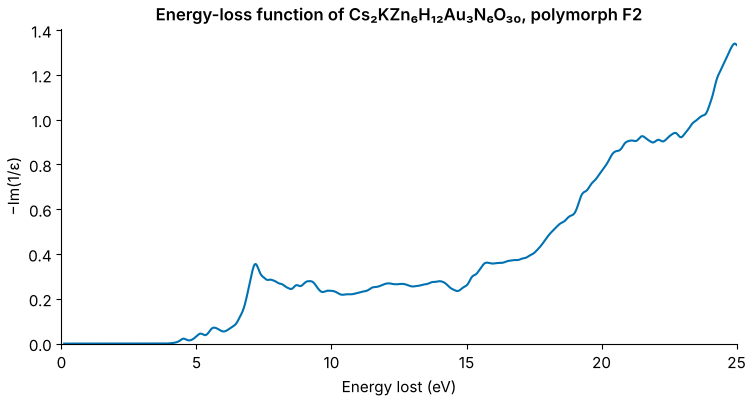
Ordering F2-1 (P1). The loss function of the mean permittivity, as fast electrons would see it at small angles, moved up by 1.04 eV to HSE06's gap, smoothed by 0.1 eV.

| Peak (eV) | −Im(1/ε) | ε₁ there | ε₂ there |
| --- | --- | --- | --- |
| 7.18 | 0.36 | 1.12 | 1.89 |

A free-standing film of thickness d passes the share |(1 − r²) e^(iδ) / (1 − r² e^(2iδ))|² of the light, with r = (√ε − 1)/(√ε + 1) and δ = 2π √ε d/λ. The table gives it in %, for the mean permittivity.

| Wavelength (nm) | 50 nm | 200 nm | 1000 nm |
| --- | --- | --- | --- |
| 193 | 11.9 | 0.1 | 0.0 |
| 248 | 56.9 | 15.0 | 0.0 |
| 355 | 72.7 | 100.0 | 98.9 |
| 405 | 75.0 | 83.6 | 78.5 |
| 486 | 79.1 | 76.5 | 97.0 |
| 589 | 83.6 | 93.2 | 90.1 |
| 656 | 85.9 | 99.6 | 91.4 |
| 1064 | 93.6 | 80.1 | 93.0 |
| 1550 | 96.8 | 78.0 | 93.1 |
| 2500 | 98.7 | 86.0 | 81.6 |

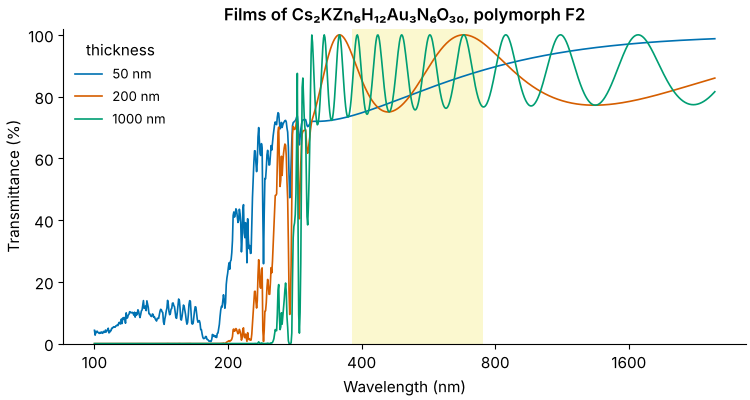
Ordering F2-1 (P1). The transmittance of free-standing films of fine grains, with their interference fringes, moved up by 1.04 eV to HSE06's gap. Yellow marks the visible range.

#### Refractive index

Under the gap the principal indices are the roots of the tensor's eigenvalues, and the birefringence is the greatest less the least. The lattice's part, which lowers the index in the infrared, is left out.

| Wavelength (nm) | Least | Middle | Greatest | Mean | Birefringence |
| --- | --- | --- | --- | --- | --- |
| 355 | 1.717 | 1.791 | 1.844 | 1.784 | 0.128 |
| 405 | 1.689 | 1.757 | 1.808 | 1.752 | 0.119 |
| 486 | 1.666 | 1.730 | 1.777 | 1.724 | 0.111 |
| 589 | 1.651 | 1.712 | 1.758 | 1.707 | 0.106 |
| 656 | 1.646 | 1.705 | 1.750 | 1.700 | 0.105 |
| 1064 | 1.632 | 1.689 | 1.732 | 1.684 | 0.101 |
| 1550 | 1.628 | 1.684 | 1.727 | 1.679 | 0.099 |
| 2500 | 1.625 | 1.681 | 1.724 | 1.677 | 0.099 |
| 5000 | 1.624 | 1.680 | 1.723 | 1.676 | 0.098 |

The Abbe number is (n₅₈₉ − 1)/(n₄₈₆ − n₆₅₆) = 0.7071/0.02393 = 30. Infrared phonons and excitons, which are missing, would both lower it.

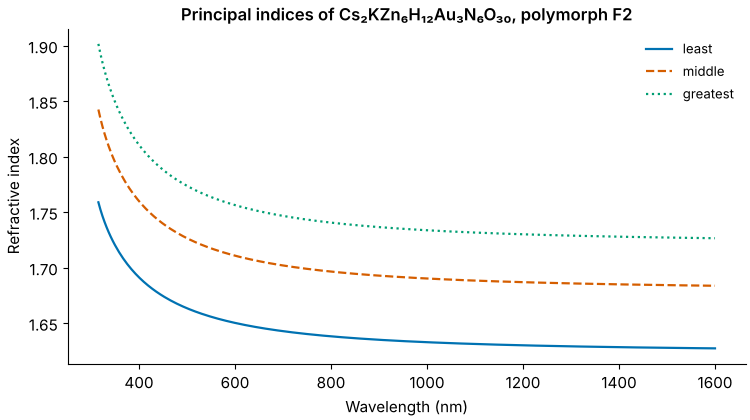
Ordering F2-1 (P1). The three principal refractive indices where the crystal doesn't absorb by direct transitions, moved up by 1.04 eV to HSE06's gap. The lattice's part is left out.

Up to 3.02 eV the mean permittivity fits Sellmeier's form n² = 1.8578 + 0.9504 λ²/(λ² − 0.03541), with λ in µm, and misses by 1.0e-04 as a root mean square. From it come the group index, n − λ dn/dλ, and the dispersion of the group velocity, λ³/(2πc²) d²n/dλ². The lattice's part, which turns the dispersion negative in the infrared, is left out.

| Wavelength (nm) | Index | Group index | Dispersion (fs²/mm) |
| --- | --- | --- | --- |
| 486 | 1.725 | 1.839 | 358 |
| 589 | 1.708 | 1.778 | 251 |
| 656 | 1.701 | 1.756 | 211 |
| 1064 | 1.685 | 1.704 | 110 |
| 1550 | 1.680 | 1.689 | 72 |
| 2500 | 1.677 | 1.681 | 43 |

#### Excitons

The gap is indirect, so this is the exciton between the two band edges, and not the one that light makes directly. The band structure's run gave the edges' curvatures along x, y and z, as inverse masses in units of the free electron's: 0.194, 0.037, 0.005 for holes and 0.220, 0.047, 0.026 for electrons. Their means are 0.079 and 0.098, so the reduced mass is μ = 1/(0.079 + 0.098) = 5.671. With the electronic permittivity ε = 2.81, the hydrogen model binds an exciton by 13.606 eV × μ/ε² = 9785 meV, at a radius of 0.529 Å × ε/μ = 0.3 Å. That radius is under 8 Å, the least at which the model is trusted here, so the number only says that the exciton is tightly bound.

#### Error bars

Each value was found again from the coarser mesh's spectrum, and with the gap raised by its own error bar. Its error bar is the root of the sum of the two changes' squares. That covers the sampling of the Brillouin zone alone, and not along a₃, where both meshes have the same count. The last column has each value with r²SCAN+rVV10's own gap, and so shows how much it hangs on the functional. Neither covers excitons, local fields or the lattice's motion.

|  | Finer mesh | Coarser mesh | Gap raised by its error bar | ± | With no shift |
| --- | --- | --- | --- | --- | --- |
| Mean electronic permittivity after the shift | 2.808 | 2.803 | 2.804 | 0.007 | 3.024 |
| Least principal permittivity | 2.637 | 2.632 | 2.634 | 0.006 | 2.824 |
| Greatest principal permittivity | 2.966 | 2.958 | 2.961 | 0.009 | 3.209 |
| Mean index at 589 nm | 1.7071 | 1.7054 | 1.7057 | 0.0023 | 1.7914 |
| Birefringence at 589 nm without local fields | 0.1065 | 0.1058 | 0.1062 | 0.0008 | 0.1257 |
| Abbe number | 29.6 | 29.6 | 29.8 | 0.2 | 17.8 |
| Energy at which absorption first reaches 1 per µm (eV) | 4.247 | 4.228 | 4.268 | 0.028 | 3.220 |
| Absorption 0.5 eV above the least direct gap (1/µm) | 5.01 | 5.04 | 4.97 | 0.05 | 3.46 |
| Absorption 1 eV above the least direct gap (1/µm) | 6.96 | 5.78 | 6.97 | 1.18 | 5.38 |
| Reflectance at 589 nm (%) | 6.83 | 6.80 | 6.81 | 0.03 | 8.04 |

The error bar of HSE06's gaps is the 0.0206 eV between its two meshes, and covers the mesh alone.

### Ordering F2-2 (P1)

#### Set-up

The cell has 60 atoms, and these vectors in Å, which fix the axes x, y and z and all fractional coordinates: a₁ = (8.2132, -0.0280, 0.0044); a₂ = (3.1849, 7.6501, -0.0066); a₃ = (2.9518, -1.2225, 11.8101). The ground state is that of r²SCAN+rVV10 in VASP, at 600 eV on a 3×2×2 mesh, with 378 valence electrons.

```
       N       E                     dE             d eps       ncg     rms          rms(c)
DAV:   1    -0.585055884568E+03   -0.58506E+03   -0.98378E+00  6336   0.247E+01    0.462E+00
DAV:   2    -0.584897088106E+03    0.15880E+00   -0.13271E+00  6656   0.207E+01    0.497E+00
DAV:   3    -0.584909376356E+03   -0.12288E-01   -0.19922E-01  7320   0.337E+00    0.438E+00
DAV:   4    -0.584911762013E+03   -0.23857E-02   -0.52667E-02  7216   0.371E+00    0.798E-01
DAV:   5    -0.584901218225E+03    0.10544E-01   -0.28138E-02  7224   0.263E+00    0.446E-01
DAV:   6    -0.584901336791E+03   -0.11857E-03   -0.17358E-02  7464   0.989E-01    0.322E-01
DAV:   7    -0.584901387013E+03   -0.50222E-04   -0.19297E-03  7144   0.568E-01    0.228E-01
DAV:   8    -0.584900972173E+03    0.41484E-03   -0.66529E-04  6408   0.680E-01    0.130E-01
DAV:   9    -0.584900830701E+03    0.14147E-03   -0.32934E-04  5616   0.284E-01    0.431E-02
DAV:  10    -0.584900836858E+03   -0.61566E-05   -0.23422E-04  5592   0.966E-02    0.228E-02
DAV:  11    -0.584900838947E+03   -0.20886E-05   -0.27430E-05  3128   0.720E-02
   1 F= -.58490084E+03 E0= -.58490084E+03  d E =-.843344E-28
```

Its density was then held while many empty bands were found on other meshes. ε₂ is the sum of the squared dipoles of all the vertical transitions at each energy, integrated by tetrahedra, and ε₁ follows from it by the Kramers–Kronig relation. This treats electrons and holes as independent, so it has no excitons, no local fields and no transitions that need a phonon. These are the optical run's main settings.

```
ENCUT = 600
NBANDS = 402
ISMEAR = -5
SIGMA = 0.03
METAGGA = R2SCAN
LUSE_VDW = True
BPARAM = 11.95
CPARAM = 0.0093
ICHARG = 11
LOPTICS = True
OMEGAMAX = 120
NEDOS = 12001
CSHIFT = 1e-06
```

#### Convergence

On the 3×2×2 mesh VASP's real part begins with the static tensor:

```
  frequency dependent      REAL DIELECTRIC FUNCTION (independent particle, no local field effects) density-density
     E(ev)        X           Y           Z          XY          YZ          ZX
    0.000000    3.043151    3.069462    3.032119   -0.041926    0.037243    0.191734
```

On the 4×3×2 mesh VASP's real part begins with the static tensor:

```
  frequency dependent      REAL DIELECTRIC FUNCTION (independent particle, no local field effects) density-density
     E(ev)        X           Y           Z          XY          YZ          ZX
    0.000000    3.037308    3.067030    3.029619   -0.043829    0.036869    0.189488
```

| Mesh | Distinct points | Bands | Complete to (eV) | Least direct gap (eV) | ε₁(0) along x | Along y | Along z | Mean |
| --- | --- | --- | --- | --- | --- | --- | --- | --- |
| 3×2×2 | 8 | 416 | 25.26 | 3.073 | 3.043 | 3.070 | 3.032 | 3.048 |
| 4×3×2 | 14 | 416 | 25.24 | 3.073 | 3.037 | 3.067 | 3.030 | 3.045 |

A run is complete up to its top band's lowest level, measured from the valence top. VASP rounds the number of bands up to suit its processors, so two meshes can have unlike numbers. The finer mesh is the one used from here on. As a check, the static limit was also summed directly from the dipoles at the mesh's points, as ε = 1 + (8π e²/V) Σ w r²/ΔE, where r² is the squared dipole as a mean over x, y and z, with e² = 14.400 eV Å, V = 742.92 Å³ and w each point's weight with its spins. That gives 3.041, against 3.045 from VASP. Up to 23 eV, where both runs are complete, this sum is 2.954 on the coarser mesh and 2.953 on the finer. The table shows how this sum and the oscillator strengths build up with the transitions' energy.

| Up to (eV) | ε₁(0) so far | Electrons' worth of strength |
| --- | --- | --- |
| 4 | 1.044 | 0.33 |
| 5 | 1.179 | 1.83 |
| 6 | 1.561 | 8.20 |
| 7 | 1.748 | 12.41 |
| 8 | 1.879 | 16.38 |
| 9 | 1.982 | 20.36 |
| 10 | 2.076 | 24.96 |
| 11 | 2.170 | 30.53 |
| 12 | 2.257 | 36.74 |
| 14 | 2.430 | 52.61 |
| 16 | 2.622 | 75.69 |
| 18 | 2.772 | 99.01 |
| 20 | 2.862 | 116.23 |
| 22 | 2.925 | 131.23 |
| 24 | 2.975 | 145.43 |
| 26 | 3.005 | 155.31 |
| 28 | 3.020 | 161.18 |
| 30 | 3.027 | 164.61 |
| all | 3.041 | 175.58 |

A complete set of bands would give about the cell's 378 electrons, so 202 are missing, all in transitions above 25.24 eV. One electron's strength at the energy ΔE adds (4π e² ħ²/mV)/ΔE² = 1.86 eV²/ΔE² to the static permittivity. So the permittivity here is too low, by at most 202 × 1.86/25.24² = 0.59, and by less as far as those transitions lie higher.

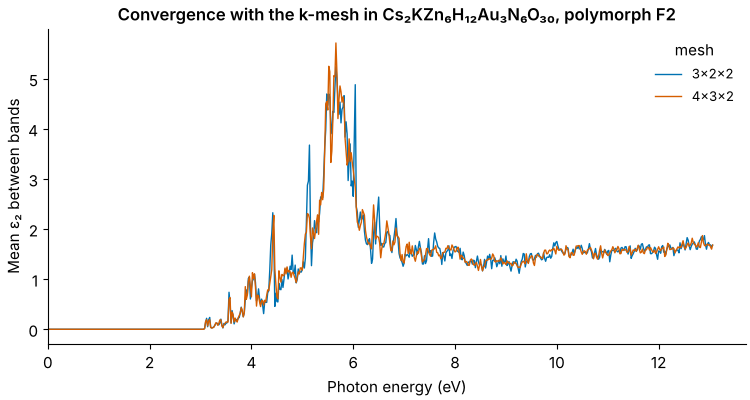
Ordering F2-2 (P1). The mean ε₂ of transitions between bands on each k-mesh, as calculated, with no shift and no further smoothing.

#### The gap

The band edges were sought on the finer mesh and in a further run at the held density, at Γ and at the band edges' own points. These are VASP's levels in eV round the gap, where the edges and the least direct gap lie.

```
 k-point    10 :       0.5000    0.0000    0.5000
  band No.  band energies     occupation
    188       0.9525      2.00000
    189       1.2754      2.00000
    190       4.3835      0.00000
    191       4.4037      0.00000
 k-point     3 :       0.0000    0.3333    0.0000
  band No.  band energies     occupation
    188       0.9360      2.00000
    189       1.2181      2.00000
    190       4.3199      0.00000
    191       4.4024      0.00000
 k-point     1 :       0.0000    0.0000    0.0000
  band No.  band energies     occupation
    188       0.9395      2.00000
    189       1.2531      2.00000
    190       4.3259      0.00000
    191       4.4431      0.00000
```

So r²SCAN+rVV10 has the valence top at (0.5, 0, 0.5) and the conduction bottom at (0, 0.333, 0), and its gap is 4.3199 − 1.2754 = 3.044 eV. The least direct gap is 3.073 eV, at Γ.

A semilocal functional tends to make gaps too narrow, so the levels were calculated again in the hybrid HSE06. A gap needs fewer k-points than a spectrum does. It was run at 500 eV on a 2×2×1 mesh, with the band edges' own points added at no weight where the mesh lacks them. r²SCAN was run first with the same settings and no rVV10, to give the starting orbitals and a gap to compare with.

```
 k-point     2 :       0.5000    0.0000    0.0000
  band No.  band energies     occupation
    188       0.9685      2.00000
    189       1.2959      2.00000
    190       4.3917      0.00000
    191       4.4248      0.00000
 k-point     3 :       0.0000    0.5000    0.0000
  band No.  band energies     occupation
    188       0.9573      2.00000
    189       1.2251      2.00000
    190       4.3382      0.00000
    191       4.4078      0.00000
 k-point     1 :       0.0000    0.0000    0.0000
  band No.  band energies     occupation
    188       0.9563      2.00000
    189       1.2748      2.00000
    190       4.3537      0.00000
    191       4.4574      0.00000
```

Its gap is 4.3382 − 1.2959 = 3.042 eV, and its least direct gap among these few points 3.079 eV. The hybrid then took these settings and cycles.

```
ENCUT = 500
NBANDS = 208
GGA = PE
LHFCALC = True
HFSCREEN = 0.20787
PRECFOCK = Fast
```

```
       N       E                     dE             d eps       ncg     rms          rms(c)
DAV:   1    -0.392914835166E+03   -0.39291E+03   -0.43637E+00  4456   0.491E+01    0.166E+01
DAV:   2    -0.393069702704E+03   -0.15487E+00   -0.13221E+00  4320   0.611E+00    0.154E+01
DAV:   3    -0.393070000499E+03   -0.29779E-03   -0.10345E-01  4752   0.320E+00    0.130E+01
DAV:   4    -0.393068667165E+03    0.13333E-02   -0.21538E-02  4288   0.158E+00    0.101E+01
DAV:   5    -0.393068067320E+03    0.59984E-03   -0.34885E-03  2104   0.600E-01    0.760E+00
DAV:   6    -0.393067674143E+03    0.39318E-03   -0.15740E-03  1704   0.316E-01    0.580E+00
DAV:   7    -0.393067485147E+03    0.18900E-03   -0.10747E-03  1592   0.252E-01
   1 F= -.39306749E+03 E0= -.39306749E+03  d E =-.267431E-15
```

These are its levels at every point that was run.

```
 k-point     1 :       0.0000    0.0000    0.0000
  band No.  band energies     occupation
    188       0.1983      2.00000
    189       0.7653      2.00000
    190       4.8539      0.00000
    191       4.9904      0.00000
 k-point     2 :       0.5000    0.0000    0.0000
  band No.  band energies     occupation
    188       0.2267      2.00000
    189       0.7855      2.00000
    190       4.9171      0.00000
    191       4.9470      0.00000
 k-point     3 :       0.0000    0.5000    0.0000
  band No.  band energies     occupation
    188       0.1932      2.00000
    189       0.7115      2.00000
    190       4.8608      0.00000
    191       4.9286      0.00000
 k-point     4 :       0.5000    0.5000    0.0000
  band No.  band energies     occupation
    188       0.2364      2.00000
    189       0.7000      2.00000
    190       4.8814      0.00000
    191       4.9216      0.00000
 k-point     5 :       0.3333    0.0000    0.5000
  band No.  band energies     occupation
    188       0.2221      2.00000
    189       0.7823      2.00000
    190       4.9246      0.00000
    191       4.9537      0.00000
 k-point     6 :       0.0000    0.3333    0.0000
  band No.  band energies     occupation
    188       0.1959      2.00000
    189       0.7259      2.00000
    190       4.8590      0.00000
    191       4.9415      0.00000
```

The valence top lies at (0.5, 0, 0) and the conduction bottom at Γ, so the gap is 4.8539 − 0.7855 = 4.068 eV. Among these points the least direct gap is 4.089 eV, at Γ. At the same settings the hybrid thus changes the gap by +1.026 eV. Those settings, with no rVV10, a lower cutoff and fewer points, take the gap from r²SCAN+rVV10's 3.044 to 3.042 eV, which no error bar here covers. Against the gap of the spectrum's own bands, HSE06's lies 4.0684 − 3.0445 = 1.0239 eV higher. Moving all their empty levels up by that puts their least direct gap at 3.073 + 1.024 = 4.10 eV.

For an error bar both were run again on a 1×1×1 mesh. First r²SCAN, then HSE06:

```
 k-point     2 :       0.3333    0.0000    0.5000
  band No.  band energies     occupation
    188       0.9794      2.00000
    189       1.2906      2.00000
    190       4.3979      0.00000
    191       4.4339      0.00000
 k-point     3 :       0.0000    0.3333    0.0000
  band No.  band energies     occupation
    188       0.9678      2.00000
    189       1.2355      2.00000
    190       4.3431      0.00000
    191       4.4214      0.00000
```

```
 k-point     2 :       0.3333    0.0000    0.5000
  band No.  band energies     occupation
    188       0.2162      2.00000
    189       0.7701      2.00000
    190       4.9261      0.00000
    191       4.9561      0.00000
 k-point     3 :       0.0000    0.3333    0.0000
  band No.  band energies     occupation
    188       0.1910      2.00000
    189       0.7050      2.00000
    190       4.8625      0.00000
    191       4.9443      0.00000
```

Here the gaps are 4.3431 − 1.2906 = 3.052 eV and 4.8625 − 0.7701 = 4.092 eV, so the hybrid's change is +1.040 eV. HSE06's gaps on the two meshes differ by |4.0684 − 4.0924| = 0.0240 eV.

Heavy atoms' orbitals make up part of the band edges, so r²SCAN was also run with spinors and spin–orbit coupling, self-consistently on a 2×2×1 mesh with the band edges' own points added. Without the coupling it gave edges that are already printed above. These are the edges with it, where each level holds one electron.

```
 k-point     5 :       0.3333    0.0000    0.5000
  band No.  band energies     occupation
    375       1.0100      1.00000
    376       1.0156      1.00000
    377       1.4137      1.00000
    378       1.4354      1.00000
    379       4.3957      0.00000
    380       4.4011      0.00000
    381       4.4302      0.00000
    382       4.4349      0.00000
 k-point     6 :       0.0000    0.3333    0.0000
  band No.  band energies     occupation
    375       1.0140      1.00000
    376       1.0216      1.00000
    377       1.3685      1.00000
    378       1.4057      1.00000
    379       4.3401      0.00000
    380       4.3445      0.00000
    381       4.4197      0.00000
    382       4.4213      0.00000
```

The gap goes from 4.3382 − 1.2959 = 3.042 eV to 4.3401 − 1.4354 = 2.905 eV, a change of -0.138 eV. Added to HSE06's gap, that gives 3.93 eV. The spectrum below leaves the coupling out.

#### Which transitions are allowed

A transition's oscillator strength along an axis is f = ΔE |r|² / (ħ²/2m), with r the dipole between its two states, read from VASP's file WAVEDER. It is added up over degenerate levels, for one spin. ħ²/2m is 3.810 eV Å². Here and below, physical constants are CODATA's. V1 is the highest filled band and C1 the lowest empty one. Here a transition counts as allowed if f reaches 0.05 along some axis, as forbidden if it stays under 0.001, and as weak in between. These are the lowest at the points of the further run, among those from at most the 11 highest filled bands to at most the 7 lowest empty ones, with r²SCAN+rVV10's own energies.

At Γ:

| ΔE (eV) | From | To | r² along x, y, z (Å²) | f along x | f along y | f along z | Kind |
| --- | --- | --- | --- | --- | --- | --- | --- |
| 3.073 | V1 (Au d 54%, O p 27% and Au s 13%) | C1 (O p 40% and N p 34%) | 0.0243, 0.0056, 0.0007 | 0.0196 | 0.0045 | 0.0005 | weak |
| 3.190 | V1 (Au d 54%, O p 27% and Au s 13%) | C2 (O p 50% and N p 42%) | 0.0061, 0.0068, 0.0001 | 0.0051 | 0.0057 | 0.0001 | weak |
| 3.223 | V1 (Au d 54%, O p 27% and Au s 13%) | C3 (O p 50% and N p 42%) | 0.0083, 0.0009, 0.0082 | 0.0070 | 0.0008 | 0.0070 | weak |
| 3.310 | V1 (Au d 54%, O p 27% and Au s 13%) | C4 (O p 46% and N p 39%) | 0.0134, 0.0060, 0.0020 | 0.0116 | 0.0052 | 0.0017 | weak |
| 3.386 | V2 (O p 50%, Au d 32% and Zn d 14%) | C1 (O p 40% and N p 34%) | 0.0003, 0.0005, 0.0022 | 0.0003 | 0.0004 | 0.0020 | weak |
| 3.456 | V1 (Au d 54%, O p 27% and Au s 13%) | C5 (O p 45% and N p 34%) | 0.0013, 0.0005, 0.0022 | 0.0011 | 0.0005 | 0.0019 | weak |
| 3.491 | V1 (Au d 54%, O p 27% and Au s 13%) | C6 (O p 44% and N p 33%) | 0.0311, 0.0062, 0.0006 | 0.0285 | 0.0056 | 0.0005 | weak |
| 3.495 | V3 (O p 49%, Au d 35% and Zn d 13%) | C1 (O p 40% and N p 34%) | 0.0002, 0.0013, 0.0021 | 0.0001 | 0.0012 | 0.0019 | weak |
| 3.504 | V2 (O p 50%, Au d 32% and Zn d 14%) | C2 (O p 50% and N p 42%) | 0.0024, 0.0000, 0.0126 | 0.0022 | 0.0000 | 0.0116 | weak |
| 3.537 | V2 (O p 50%, Au d 32% and Zn d 14%) | C3 (O p 50% and N p 42%) | 0.0003, 0.0036, 0.0026 | 0.0003 | 0.0034 | 0.0024 | weak |
| 3.539 | V4 (O p 49%, Au d 34% and Au s 11%) | C1 (O p 40% and N p 34%) | 0.0004, 0.0506, 0.0180 | 0.0004 | 0.0470 | 0.0167 | weak |
| 3.596 | V5 (O p 90%) | C1 (O p 40% and N p 34%) | 0.0026, 0.0100, 0.0072 | 0.0025 | 0.0094 | 0.0068 | weak |

At (0.333, 0, 0.5):

| ΔE (eV) | From | To | r² along x, y, z (Å²) | f along x | f along y | f along z | Kind |
| --- | --- | --- | --- | --- | --- | --- | --- |
| 3.110 | V1 (Au d 54%, O p 27% and Au s 13%) | C1 (O p 50% and N p 43%) | 0.0087, 0.0023, 0.0091 | 0.0071 | 0.0019 | 0.0075 | weak |
| 3.146 | V1 (Au d 54%, O p 27% and Au s 13%) | C2 (O p 50% and N p 42%) | 0.0076, 0.0178, 0.0005 | 0.0063 | 0.0147 | 0.0004 | weak |
| 3.206 | V1 (Au d 54%, O p 27% and Au s 13%) | C3 (O p 50% and N p 43%) | 0.0005, 0.0011, 0.0010 | 0.0004 | 0.0009 | 0.0009 | forbidden |
| 3.254 | V1 (Au d 54%, O p 27% and Au s 13%) | C4 (O p 46% and N p 38%) | 0.0082, 0.0041, 0.0245 | 0.0070 | 0.0035 | 0.0209 | weak |
| 3.430 | V2 (O p 52%, Au d 28% and Zn d 16%) | C1 (O p 50% and N p 43%) | 0.0070, 0.0030, 0.0069 | 0.0063 | 0.0027 | 0.0062 | weak |
| 3.465 | V2 (O p 52%, Au d 28% and Zn d 16%) | C2 (O p 50% and N p 42%) | 0.0054, 0.0003, 0.0007 | 0.0049 | 0.0002 | 0.0006 | weak |
| 3.486 | V1 (Au d 54%, O p 27% and Au s 13%) | C5 (O p 51% and N p 42%) | 0.0006, 0.0002, 0.0010 | 0.0005 | 0.0002 | 0.0009 | forbidden |
| 3.525 | V2 (O p 52%, Au d 28% and Zn d 16%) | C3 (O p 50% and N p 43%) | 0.0004, 0.0005, 0.0009 | 0.0003 | 0.0004 | 0.0008 | forbidden |
| 3.543 | V3 (O p 47% and Au d 39%) | C1 (O p 50% and N p 43%) | 0.0006, 0.0139, 0.0004 | 0.0005 | 0.0129 | 0.0004 | weak |
| 3.573 | V2 (O p 52%, Au d 28% and Zn d 16%) | C4 (O p 46% and N p 38%) | 0.0034, 0.0019, 0.0003 | 0.0032 | 0.0018 | 0.0003 | weak |
| 3.578 | V3 (O p 47% and Au d 39%) | C2 (O p 50% and N p 42%) | 0.0032, 0.0019, 0.0063 | 0.0030 | 0.0017 | 0.0060 | weak |
| 3.586 | V4 (O p 46%, Au d 37% and Au s 10%) | C1 (O p 50% and N p 43%) | 0.0120, 0.0493, 0.0002 | 0.0113 | 0.0464 | 0.0002 | weak |

At (0, 0.333, 0):

| ΔE (eV) | From | To | r² along x, y, z (Å²) | f along x | f along y | f along z | Kind |
| --- | --- | --- | --- | --- | --- | --- | --- |
| 3.102 | V1 (Au d 54%, O p 27% and Au s 12%) | C1 (O p 47% and N p 42%) | 0.0116, 0.0072, 0.0002 | 0.0094 | 0.0059 | 0.0001 | weak |
| 3.184 | V1 (Au d 54%, O p 27% and Au s 12%) | C2 (O p 49% and N p 43%) | 0.0005, 0.0083, 0.0025 | 0.0004 | 0.0069 | 0.0021 | weak |
| 3.315 | V1 (Au d 54%, O p 27% and Au s 12%) | C3 (O p 51% and N p 42%) | 0.0015, 0.0021, 0.0046 | 0.0013 | 0.0018 | 0.0040 | weak |
| 3.384 | V2 (O p 52%, Au d 28% and Zn d 16%) | C1 (O p 47% and N p 42%) | 0.0010, 0.0003, 0.0107 | 0.0009 | 0.0003 | 0.0095 | weak |
| 3.391 | V1 (Au d 54%, O p 27% and Au s 12%) | C4 (O p 49% and N p 43%) | 0.0163, 0.0034, 0.0006 | 0.0145 | 0.0030 | 0.0005 | weak |
| 3.454 | V3 (O p 45%, Au d 40% and Zn d 10%) | C1 (O p 47% and N p 42%) | 0.0021, 0.0014, 0.0023 | 0.0019 | 0.0013 | 0.0021 | weak |
| 3.466 | V2 (O p 52%, Au d 28% and Zn d 16%) | C2 (O p 49% and N p 43%) | 0.0011, 0.0009, 0.0009 | 0.0010 | 0.0008 | 0.0008 | weak |
| 3.523 | V1 (Au d 54%, O p 27% and Au s 12%) | C5 (O p 52% and N p 41%) | 0.0049, 0.0009, 0.0000 | 0.0046 | 0.0008 | 0.0000 | weak |
| 3.536 | V3 (O p 45%, Au d 40% and Zn d 10%) | C2 (O p 49% and N p 43%) | 0.0028, 0.0000, 0.0018 | 0.0026 | 0.0000 | 0.0016 | weak |
| 3.568 | V4 (O p 47%, Au d 36% and Au s 10%) | C1 (O p 47% and N p 42%) | 0.0054, 0.0258, 0.0051 | 0.0051 | 0.0242 | 0.0047 | weak |
| 3.597 | V2 (O p 52%, Au d 28% and Zn d 16%) | C3 (O p 51% and N p 42%) | 0.0023, 0.0010, 0.0036 | 0.0022 | 0.0010 | 0.0034 | weak |
| 3.600 | V5 (O p 90%) | C1 (O p 47% and N p 42%) | 0.0017, 0.0052, 0.0019 | 0.0016 | 0.0049 | 0.0018 | weak |

The lowest transition, at Γ, goes from Au d 54%, O p 27% and Au s 13% to O p 40% and N p 34%. It is weak, with f = 0.020 along x. None of the transitions listed is allowed.

#### The spectrum

These are rows of VASP's imaginary part, every 0.1 eV and then every 0.5, on the 4×3×2 mesh, from just under the gap, before any shift.

```
  frequency dependent IMAGINARY DIELECTRIC FUNCTION (independent particle, no local field effects) density-density
     E(ev)      X         Y         Z        XY        YZ        ZX
    2.800000    0.000000    0.000000    0.000000    0.000000    0.000000    0.000000
    2.900000    0.000000    0.000000    0.000000    0.000000    0.000000    0.000000
    3.000000    0.000000    0.000000    0.000000    0.000000    0.000000    0.000000
    3.100000    0.201747    0.129910    0.041267    0.087427   -0.049512   -0.016521
    3.200000    0.016297    0.014364    0.017337    0.005676    0.007805    0.008166
    3.300000    0.145095    0.088982    0.151354    0.008098    0.053884    0.022779
    3.400000    0.229413    0.036085    0.195137   -0.038253   -0.017394    0.009951
    3.500000    0.108827    0.170064    0.151453    0.029402   -0.007259   -0.043753
    3.600000    0.099955    0.095630    0.063840    0.025534    0.006024    0.025891
    3.700000    0.203064    0.167776    0.129556    0.075083   -0.016231   -0.052149
    3.800000    0.486373    0.408135    0.506652    0.022634    0.126558    0.071300
    3.900000    0.866729    0.670174    0.231057   -0.172081    0.106795    0.168377
    4.000000    0.883794    0.530144    0.286271    0.165186    0.046831    0.335033
    4.100000    0.627938    0.536816    0.169574   -0.136489    0.088707    0.101328
    4.200000    0.566829    0.897143    0.305166   -0.342737    0.160526   -0.058484
    4.300000    0.776492    0.908935    0.402893    0.318998    0.191117    0.288797
    4.400000    1.314826    0.913308    0.841677    0.545066    0.523469    0.582390
    4.500000    0.655034    0.782751    0.562413   -0.027213    0.166760    0.182394
    4.600000    1.386676    1.272871    0.685793    0.309094    0.217436    0.445281
    4.700000    1.600224    1.608493    0.682789   -0.017819   -0.036950    0.199069
    4.800000    1.164886    1.392457    0.801902    0.251310   -0.199963    0.001793
    4.900000    1.418411    0.937976    0.919553    0.190352    0.061936    0.307016
    5.000000    1.413152    1.084252    0.902170    0.178116    0.197516    0.243909
    5.100000    3.341261    2.060807    1.499435    1.010737    0.499178    0.769901
    5.200000    2.443440    2.161548    1.894541    0.646202   -0.255671    0.206142
    5.300000    2.905952    2.313449    2.216704   -0.198737    0.036876    0.617626
    5.400000    2.953899    2.669189    2.431047   -0.619580   -0.262253    0.956796
    5.500000    4.642047    4.686264    3.160210   -0.814804    0.145254    0.891815
    5.600000    4.246222    3.755186    4.730856   -0.492115   -0.187860    1.535774
    5.700000    3.947207    3.669074    4.924232   -0.069351    0.496178    1.331717
    5.800000    4.590551    3.964390    5.951497   -0.014465    0.517443    1.180209
    5.900000    2.566852    2.582192    4.165151   -0.335997    0.318683    0.310082
    6.000000    2.963785    2.503431    4.105684    0.139282    0.000178    1.025476
    6.100000    1.760794    1.810230    2.401569   -0.295989   -0.051288    0.332118
    6.200000    2.118050    2.063876    2.794802    0.171789    0.265083    0.047794
    6.300000    1.386348    1.770483    1.900093   -0.104924   -0.343526    0.115891
    6.400000    2.386195    2.520918    2.848120    0.314565    0.167009   -0.397908
    6.500000    1.331593    2.019808    2.201823   -0.429722   -0.205504   -0.043551
    6.600000    1.374184    2.018075    1.705250   -0.225307   -0.122681    0.157722
    6.700000    1.519963    2.779667    1.698593   -0.035494    0.206342   -0.032800
    6.800000    1.298312    2.135517    1.554470   -0.324046   -0.082844    0.053924
    6.900000    1.483882    2.633681    1.609400   -0.241252    0.226202    0.264354
    7.000000    1.058803    1.498961    1.274290   -0.201452   -0.101615    0.198536
    7.100000    1.880700    1.996468    1.705775   -0.276987   -0.373168    0.217131
    7.200000    1.315801    1.593011    1.377436   -0.119433   -0.134129   -0.053040
    7.300000    1.386621    1.929209    1.533587   -0.152831   -0.276402    0.100896
    7.400000    1.217006    1.597316    1.318319   -0.178369   -0.242520    0.047991
    7.500000    1.218063    1.794983    1.427515   -0.094164   -0.296055    0.071444
    7.600000    1.528676    1.633387    1.642113   -0.184899   -0.173498   -0.044927
    7.700000    1.369372    1.702097    1.392322   -0.105618   -0.102580    0.011720
    7.800000    1.521668    1.704595    1.408258   -0.045064   -0.015311    0.017886
    7.900000    1.424900    1.868333    1.521716    0.040223   -0.104065    0.045495
    8.000000    1.553916    1.770367    1.438433   -0.118771    0.030036    0.065200
    8.100000    1.391511    1.455656    1.212672   -0.231429   -0.026602   -0.011321
    8.200000    1.304020    1.424719    1.258976   -0.292657   -0.060211    0.028140
    8.300000    1.358521    1.420688    1.368065   -0.209616   -0.050133   -0.043054
    8.400000    1.323557    1.431969    1.208951   -0.259867   -0.233651    0.101837
    8.500000    1.338547    1.383564    1.477419   -0.147125   -0.052843    0.088122
    8.600000    1.506470    1.317229    1.352349   -0.290541   -0.194899    0.165288
    8.700000    1.381213    1.418457    1.411693   -0.292916   -0.237154    0.114061
    8.800000    1.177512    1.335495    1.492961   -0.188481   -0.098599   -0.052429
    8.900000    1.308666    1.551638    1.354732   -0.087346    0.009438    0.032684
    9.000000    1.262338    1.417330    1.094466   -0.134703   -0.054448   -0.018821
    9.100000    1.378374    1.422939    1.235643   -0.090393    0.051623    0.022979
    9.200000    1.301656    1.329914    1.338781   -0.080741    0.041950    0.042352
    9.300000    1.184879    1.512822    1.269410   -0.203457    0.015237    0.047296
    9.400000    1.454353    1.660984    1.570979   -0.287465    0.160039   -0.002514
    9.500000    1.354967    1.591258    1.457932   -0.162223    0.140681   -0.012128
    9.600000    1.414879    1.524584    1.557045   -0.134125    0.100770    0.056075
    9.700000    1.248639    1.514658    1.542933   -0.162623   -0.039463   -0.025771
    9.800000    1.262996    1.633505    1.575124   -0.066098   -0.050608   -0.043110
    9.900000    1.447209    1.682111    1.618856   -0.138026   -0.015064   -0.103165
   10.000000    1.465905    1.790645    1.767374   -0.080109    0.014015   -0.067969
   10.100000    1.377548    1.703775    1.618524   -0.164345    0.020885   -0.083832
   10.200000    1.435255    1.652011    1.718474   -0.151783    0.072296    0.019145
   10.300000    1.367519    1.550812    1.610492   -0.012093    0.066299    0.085406
   10.400000    1.530716    1.747889    1.682956   -0.093099   -0.047155    0.114382
   10.500000    1.299320    1.586844    1.619521   -0.105671   -0.058732    0.153601
   10.600000    1.493114    1.635231    1.625431   -0.024938    0.059892    0.184700
   10.700000    1.401777    1.547137    1.733696   -0.041739    0.013830   -0.018804
   10.800000    1.311382    1.349736    1.490636   -0.078788    0.091280    0.089043
   10.900000    1.302689    1.475735    1.460721    0.019398    0.071345    0.133506
   11.000000    1.312570    1.477571    1.617474   -0.029628   -0.006257    0.041580
   11.100000    1.535681    1.607195    1.876931   -0.075990    0.072075    0.090994
   11.200000    1.528332    1.534898    1.889036   -0.041230   -0.001262    0.084110
   11.300000    1.421119    1.434696    1.754206    0.063768    0.007227    0.032913
   11.400000    1.436719    1.395903    1.767464   -0.077440   -0.049411    0.065525
   11.500000    1.591187    1.521468    1.656780    0.015788   -0.037176   -0.009831
   11.600000    1.642898    1.487524    1.942976   -0.015496   -0.035919    0.036865
   11.700000    1.555582    1.288775    1.733926   -0.015168   -0.077085    0.127747
   11.800000    1.578144    1.556513    1.857137   -0.151451    0.016935    0.048941
   11.900000    1.491849    1.500544    1.628482   -0.040566   -0.073874    0.060210
   12.000000    1.766554    1.457179    1.722074   -0.041688   -0.024362    0.115043
   12.100000    1.696390    1.568055    1.781119   -0.048688   -0.053325    0.073047
   12.200000    1.653019    1.491527    1.926114    0.052085    0.019547    0.053917
   12.300000    1.662647    1.399282    1.826612    0.000278    0.039157    0.092195
   12.400000    1.585109    1.528859    1.766201    0.044667    0.098795   -0.002547
   12.500000    1.694889    1.590136    1.673457    0.100357    0.029267    0.096530
   12.600000    1.674305    1.486939    1.848576   -0.065271    0.035882    0.113985
   12.700000    1.627196    1.499581    1.933235   -0.019323    0.017209    0.009825
   12.800000    1.553084    1.494442    1.828151   -0.010975   -0.014090   -0.053967
   12.900000    1.507463    1.522732    1.940547    0.036069    0.130364   -0.030399
   13.000000    1.445071    1.606428    1.966348    0.004877    0.138963    0.075689
   13.500000    1.531087    1.495107    1.786254   -0.053578    0.157296    0.022941
   14.000000    3.402937    2.326270    3.149141    0.118999    0.166444   -0.698522
   14.500000    2.012130    2.116052    2.346325    0.121228   -0.094634   -0.060196
   15.000000    1.965431    1.798542    2.009439   -0.012705    0.093272   -0.091604
   15.500000    2.382198    2.133020    2.401392   -0.078465   -0.057171    0.155613
   16.000000    2.183237    1.868397    2.090182   -0.043381    0.011624    0.169152
   16.500000    2.292416    1.977159    2.131449   -0.058978    0.043481    0.088032
   17.000000    1.993253    1.845703    2.041915   -0.042019    0.011028    0.166122
   17.500000    1.879491    1.826631    1.873934   -0.035125    0.097368    0.183743
   18.000000    1.748737    1.621905    1.883115    0.057512    0.133376    0.052897
   18.500000    1.633837    1.457589    1.478739   -0.031801    0.010021    0.040968
   19.000000    1.273134    1.221550    1.263300   -0.039680   -0.057695   -0.066112
   19.500000    1.187020    1.197535    1.213856   -0.009477    0.045939    0.001864
   20.000000    1.023745    1.052228    1.057002   -0.003819   -0.019466   -0.012811
   20.500000    1.132163    1.129972    1.135351   -0.020289   -0.025160    0.078621
   21.000000    1.046029    0.983551    0.922124    0.040428   -0.013096    0.039516
   21.500000    0.980146    0.909988    0.908140    0.025978   -0.029954    0.027893
   22.000000    1.056429    1.019658    0.943359    0.020061    0.009558   -0.007791
   22.500000    0.992911    0.909335    0.908244    0.041180    0.008271   -0.014453
   23.000000    1.163068    0.882416    0.913588   -0.018162    0.007003   -0.051383
   23.500000    0.839484    0.869065    0.878499    0.005024   -0.040534    0.004029
```

Every transition under 30 eV was moved up by the 1.024 eV that brings the gap to HSE06's, with its dipole kept, and ε₁ was found again. That takes the mean static permittivity from 3.04 to 2.83, with principal values from 2.65 to 2.98.

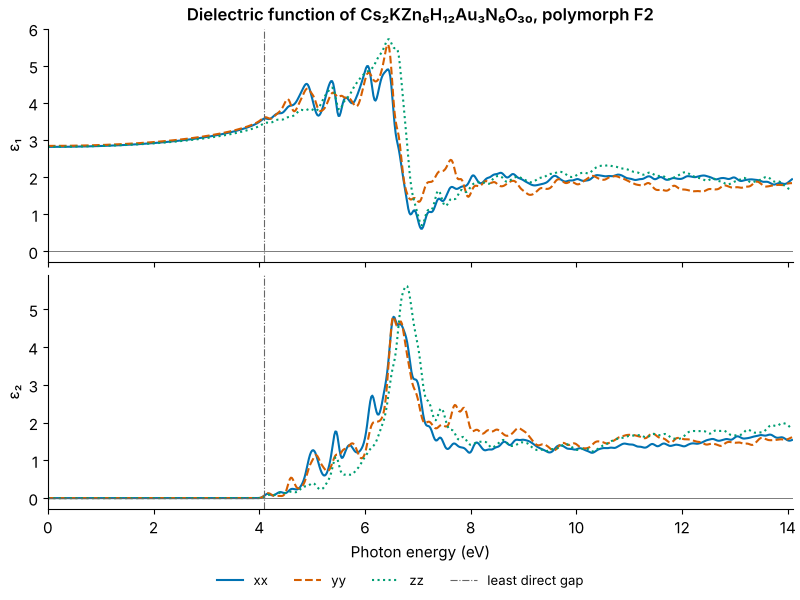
Ordering F2-2 (P1). The real (top) and imaginary (bottom) diagonal parts of the dielectric tensor from independent transitions in r²SCAN+rVV10, moved up by 1.02 eV to HSE06's gap, smoothed by 0.05 eV.

The table gives the tensor that results, in the axes above, each value as a mean over 0.02 eV. The complex index is n + ik = √ε, the absorption coefficient is α = 4πk/λ, and the reflectance face on is |(√ε − 1)/(√ε + 1)|². In the table n, k and α are those of the mean of the tensor's diagonal, and R is the mean over its three principal polarisations.

| Energy (eV) | ε₁ xx | ε₁ yy | ε₁ zz | ε₁ xy | ε₁ xz | ε₁ yz | ε₂ xx | ε₂ yy | ε₂ zz | ε₂ xy | ε₂ xz | ε₂ yz | n | k | α (1/µm) | R (%) |
| --- | --- | --- | --- | --- | --- | --- | --- | --- | --- | --- | --- | --- | --- | --- | --- | --- |
| 0.0 | 2.82 | 2.84 | 2.82 | -0.04 | 0.16 | 0.03 | 0.00 | 0.00 | 0.00 | 0.00 | 0.00 | 0.00 | 1.682 | 0.000 | 0.00 | 6.5 |
| 0.5 | 2.82 | 2.85 | 2.83 | -0.04 | 0.16 | 0.03 | 0.00 | 0.00 | 0.00 | 0.00 | 0.00 | 0.00 | 1.683 | 0.000 | 0.00 | 6.5 |
| 1.0 | 2.84 | 2.87 | 2.84 | -0.04 | 0.16 | 0.03 | 0.00 | 0.00 | 0.00 | 0.00 | 0.00 | 0.00 | 1.688 | 0.000 | 0.00 | 6.6 |
| 1.5 | 2.87 | 2.90 | 2.87 | -0.04 | 0.17 | 0.03 | 0.00 | 0.00 | 0.00 | 0.00 | 0.00 | 0.00 | 1.697 | 0.000 | 0.00 | 6.7 |
| 2.0 | 2.92 | 2.95 | 2.91 | -0.04 | 0.18 | 0.03 | 0.00 | 0.00 | 0.00 | 0.00 | 0.00 | 0.00 | 1.711 | 0.000 | 0.00 | 6.9 |
| 2.5 | 2.99 | 3.01 | 2.97 | -0.04 | 0.19 | 0.04 | 0.00 | 0.00 | 0.00 | 0.00 | 0.00 | 0.00 | 1.730 | 0.000 | 0.00 | 7.1 |
| 3.0 | 3.08 | 3.11 | 3.05 | -0.04 | 0.20 | 0.04 | 0.00 | 0.00 | 0.00 | 0.00 | 0.00 | 0.00 | 1.756 | 0.000 | 0.00 | 7.5 |
| 3.1 | 3.11 | 3.13 | 3.07 | -0.04 | 0.21 | 0.04 | 0.00 | 0.00 | 0.00 | 0.00 | 0.00 | 0.00 | 1.762 | 0.000 | 0.00 | 7.6 |
| 3.2 | 3.13 | 3.16 | 3.10 | -0.04 | 0.21 | 0.04 | 0.00 | 0.00 | 0.00 | 0.00 | 0.00 | 0.00 | 1.769 | 0.000 | 0.00 | 7.7 |
| 3.3 | 3.16 | 3.19 | 3.12 | -0.04 | 0.22 | 0.05 | 0.00 | 0.00 | 0.00 | 0.00 | 0.00 | 0.00 | 1.777 | 0.000 | 0.00 | 7.8 |
| 3.4 | 3.19 | 3.22 | 3.15 | -0.04 | 0.22 | 0.05 | 0.00 | 0.00 | 0.00 | 0.00 | 0.00 | 0.00 | 1.785 | 0.000 | 0.00 | 7.9 |
| 3.5 | 3.23 | 3.25 | 3.17 | -0.04 | 0.23 | 0.05 | 0.00 | 0.00 | 0.00 | 0.00 | 0.00 | 0.00 | 1.794 | 0.000 | 0.00 | 8.1 |
| 3.6 | 3.26 | 3.29 | 3.20 | -0.04 | 0.24 | 0.05 | 0.00 | 0.00 | 0.00 | 0.00 | 0.00 | 0.00 | 1.803 | 0.000 | 0.00 | 8.2 |
| 3.7 | 3.31 | 3.33 | 3.24 | -0.04 | 0.24 | 0.05 | 0.00 | 0.00 | 0.00 | 0.00 | 0.00 | 0.00 | 1.814 | 0.000 | 0.00 | 8.4 |
| 3.8 | 3.35 | 3.38 | 3.27 | -0.03 | 0.25 | 0.06 | 0.00 | 0.00 | 0.00 | 0.00 | 0.00 | 0.00 | 1.826 | 0.000 | 0.00 | 8.5 |
| 3.9 | 3.41 | 3.43 | 3.32 | -0.03 | 0.26 | 0.06 | 0.00 | 0.00 | 0.00 | 0.00 | 0.00 | 0.00 | 1.840 | 0.000 | 0.00 | 8.7 |
| 4.0 | 3.48 | 3.51 | 3.37 | -0.02 | 0.27 | 0.06 | 0.00 | 0.00 | 0.00 | 0.00 | 0.00 | 0.00 | 1.858 | 0.000 | 0.00 | 9.0 |
| 4.1 | 3.67 | 3.68 | 3.48 | 0.03 | 0.28 | 0.03 | 0.02 | 0.01 | 0.00 | 0.01 | 0.00 | 0.00 | 1.900 | 0.003 | 0.12 | 9.6 |
| 4.2 | 3.53 | 3.52 | 3.43 | -0.09 | 0.30 | 0.13 | 0.14 | 0.23 | 0.18 | 0.09 | 0.07 | 0.01 | 1.870 | 0.050 | 2.11 | 9.2 |
| 4.3 | 3.72 | 3.69 | 3.57 | -0.06 | 0.29 | 0.11 | 0.08 | 0.04 | 0.08 | 0.01 | 0.02 | 0.03 | 1.913 | 0.018 | 0.77 | 9.8 |
| 4.4 | 3.75 | 3.77 | 3.60 | -0.05 | 0.32 | 0.05 | 0.24 | 0.08 | 0.20 | 0.00 | -0.03 | 0.02 | 1.926 | 0.045 | 2.00 | 10.0 |
| 4.5 | 3.82 | 4.06 | 3.61 | 0.04 | 0.29 | 0.09 | 0.11 | 0.07 | 0.16 | 0.00 | 0.02 | -0.01 | 1.958 | 0.029 | 1.31 | 10.5 |
| 4.6 | 3.88 | 3.72 | 3.57 | -0.10 | 0.42 | 0.09 | 0.42 | 1.23 | 0.23 | 0.52 | -0.06 | -0.04 | 1.937 | 0.161 | 7.52 | 10.7 |
| 4.7 | 4.02 | 3.80 | 3.71 | -0.18 | 0.41 | 0.16 | 0.25 | 0.21 | 0.17 | 0.06 | -0.01 | -0.02 | 1.961 | 0.053 | 2.52 | 10.5 |
| 4.8 | 4.33 | 4.13 | 3.91 | -0.21 | 0.58 | 0.22 | 0.36 | 0.29 | 0.28 | 0.05 | 0.02 | 0.08 | 2.032 | 0.076 | 3.71 | 11.6 |
| 4.9 | 4.71 | 4.58 | 3.79 | -0.38 | 0.62 | 0.15 | 1.05 | 0.87 | 0.33 | -0.42 | 0.15 | 0.10 | 2.096 | 0.179 | 8.87 | 12.7 |
| 5.0 | 3.99 | 3.98 | 3.79 | -0.05 | 0.43 | 0.11 | 1.44 | 0.82 | 0.45 | 0.12 | 0.53 | 0.16 | 1.993 | 0.226 | 11.46 | 11.6 |
| 5.1 | 3.40 | 3.50 | 3.75 | 0.25 | 0.21 | 0.11 | 1.08 | 1.33 | 0.26 | -0.55 | 0.15 | 0.12 | 1.899 | 0.234 | 12.11 | 10.7 |
| 5.2 | 3.82 | 3.82 | 4.09 | 0.37 | 0.45 | 0.18 | 0.52 | 0.72 | 0.18 | -0.25 | -0.04 | 0.10 | 1.980 | 0.119 | 6.27 | 11.0 |
| 5.3 | 4.43 | 4.13 | 4.22 | 0.61 | 0.78 | 0.29 | 0.67 | 0.51 | 0.48 | 0.16 | 0.14 | 0.15 | 2.068 | 0.134 | 7.18 | 12.1 |
| 5.4 | 4.78 | 4.39 | 4.57 | 0.49 | 0.96 | 0.30 | 1.35 | 0.93 | 0.79 | 0.42 | 0.53 | 0.49 | 2.153 | 0.238 | 13.01 | 13.7 |
| 5.5 | 2.91 | 3.94 | 3.47 | -0.69 | -0.46 | -0.48 | 1.11 | 0.99 | 0.81 | 0.32 | 0.52 | 0.34 | 1.872 | 0.258 | 14.38 | 10.8 |
| 5.6 | 4.23 | 3.97 | 4.08 | -0.07 | 0.22 | -0.30 | 1.09 | 1.28 | 0.51 | 0.30 | 0.33 | 0.24 | 2.038 | 0.235 | 13.36 | 12.3 |
| 5.7 | 4.08 | 4.18 | 4.16 | -0.13 | 0.11 | -0.29 | 1.48 | 1.34 | 0.57 | -0.03 | 0.20 | 0.03 | 2.053 | 0.275 | 15.87 | 12.7 |
| 5.8 | 3.97 | 3.88 | 4.52 | 0.09 | 0.25 | -0.10 | 1.13 | 1.40 | 0.64 | 0.15 | 0.10 | -0.12 | 2.047 | 0.259 | 15.20 | 12.5 |
| 5.9 | 4.40 | 3.97 | 4.66 | -0.09 | 0.54 | 0.10 | 1.15 | 0.93 | 0.76 | 0.22 | 0.12 | 0.12 | 2.096 | 0.226 | 13.52 | 13.0 |
| 6.0 | 4.81 | 4.58 | 4.70 | -0.01 | 0.55 | 0.22 | 1.55 | 1.05 | 1.07 | 0.22 | 0.36 | 0.08 | 2.186 | 0.280 | 17.01 | 14.5 |
| 6.1 | 5.12 | 4.83 | 4.95 | 0.11 | 0.78 | -0.03 | 2.71 | 1.85 | 1.24 | 0.74 | 0.47 | 0.37 | 2.269 | 0.425 | 26.29 | 16.5 |
| 6.2 | 3.75 | 4.56 | 5.20 | -0.98 | 0.21 | -0.56 | 1.82 | 1.88 | 1.27 | 0.59 | 0.38 | 0.03 | 2.157 | 0.383 | 24.09 | 15.2 |
| 6.3 | 4.73 | 4.79 | 5.37 | -1.11 | 0.76 | 0.06 | 2.30 | 2.01 | 2.05 | -0.03 | 0.48 | -0.06 | 2.276 | 0.466 | 29.73 | 16.7 |
| 6.4 | 4.61 | 5.38 | 5.67 | -0.95 | 0.75 | -0.11 | 3.14 | 2.45 | 2.45 | -0.67 | 1.04 | -0.19 | 2.354 | 0.570 | 36.95 | 18.4 |
| 6.5 | 4.80 | 4.90 | 5.50 | -0.61 | 0.44 | -0.26 | 4.74 | 5.10 | 3.76 | -1.27 | 1.14 | 0.13 | 2.435 | 0.931 | 61.33 | 22.9 |
| 6.6 | 3.04 | 3.10 | 5.84 | 0.13 | 0.13 | 0.20 | 3.46 | 3.79 | 3.28 | -0.09 | 1.14 | 0.19 | 2.159 | 0.814 | 54.43 | 19.1 |
| 6.7 | 1.83 | 1.56 | 3.97 | 0.22 | -0.39 | 0.23 | 4.66 | 5.21 | 5.83 | -0.53 | 1.41 | 0.37 | 2.029 | 1.290 | 87.61 | 25.1 |
| 6.8 | 1.26 | 1.65 | 2.87 | 0.00 | -0.55 | -0.17 | 4.15 | 3.59 | 5.97 | -0.11 | 0.95 | 0.23 | 1.856 | 1.232 | 84.89 | 22.9 |
| 6.9 | 1.16 | 1.45 | 1.38 | 0.09 | -0.92 | 0.03 | 2.68 | 2.74 | 4.55 | -0.15 | 0.81 | 0.29 | 1.567 | 1.061 | 74.22 | 18.6 |
| 7.0 | 0.82 | 1.21 | 1.09 | 0.05 | -0.44 | -0.47 | 3.30 | 2.82 | 4.01 | 0.08 | 0.73 | 0.12 | 1.512 | 1.116 | 79.20 | 19.9 |
| 7.1 | 0.47 | 1.56 | 0.49 | -0.33 | -0.97 | -0.17 | 1.96 | 1.89 | 2.74 | -0.21 | 0.22 | -0.03 | 1.263 | 0.869 | 62.56 | 16.1 |
| 7.2 | 1.26 | 1.92 | 1.39 | 0.17 | -0.74 | -0.14 | 1.97 | 2.15 | 2.90 | -0.10 | 0.07 | 0.33 | 1.469 | 0.796 | 58.09 | 13.4 |
| 7.3 | 1.03 | 1.89 | 1.18 | -0.25 | -0.57 | -0.48 | 1.51 | 1.86 | 1.98 | -0.03 | 0.11 | -0.20 | 1.345 | 0.662 | 48.98 | 10.9 |
| 7.4 | 1.81 | 2.43 | 2.09 | -0.01 | -0.67 | 0.09 | 1.56 | 1.85 | 2.44 | -0.01 | -0.24 | -0.08 | 1.579 | 0.617 | 46.25 | 10.4 |
| 7.5 | 1.38 | 2.22 | 1.20 | -0.32 | -0.10 | -0.22 | 1.32 | 1.99 | 2.24 | -0.31 | -0.15 | 0.00 | 1.422 | 0.650 | 49.44 | 9.9 |
| 7.6 | 1.78 | 2.53 | 1.44 | 0.00 | -0.19 | -0.16 | 1.29 | 2.00 | 1.77 | -0.30 | 0.18 | -0.02 | 1.496 | 0.564 | 43.47 | 8.9 |
| 7.7 | 1.66 | 2.12 | 1.26 | 0.02 | -0.30 | -0.05 | 1.54 | 2.85 | 1.79 | 0.16 | 0.13 | 0.04 | 1.473 | 0.699 | 54.58 | 10.9 |
| 7.8 | 1.77 | 2.02 | 1.77 | -0.30 | -0.21 | -0.09 | 1.40 | 2.18 | 1.59 | -0.22 | 0.01 | -0.12 | 1.481 | 0.582 | 46.02 | 8.8 |
| 7.9 | 1.79 | 1.56 | 1.51 | -0.31 | -0.13 | -0.10 | 1.33 | 2.59 | 1.63 | -0.08 | 0.18 | 0.20 | 1.428 | 0.648 | 51.85 | 9.7 |
| 8.0 | 1.97 | 1.51 | 1.72 | 0.03 | -0.12 | -0.27 | 1.03 | 1.71 | 1.38 | -0.29 | 0.13 | -0.14 | 1.403 | 0.489 | 39.67 | 7.0 |
| 8.1 | 1.93 | 1.82 | 1.83 | -0.01 | -0.34 | -0.28 | 1.46 | 1.83 | 1.36 | -0.18 | 0.08 | -0.10 | 1.463 | 0.529 | 43.43 | 8.0 |
| 8.2 | 1.81 | 1.70 | 1.74 | -0.03 | -0.19 | -0.10 | 1.45 | 1.67 | 1.55 | -0.16 | -0.05 | -0.23 | 1.430 | 0.545 | 45.28 | 7.8 |
| 8.3 | 2.04 | 1.97 | 1.82 | 0.02 | -0.12 | -0.04 | 1.21 | 1.78 | 1.58 | -0.16 | 0.04 | -0.31 | 1.486 | 0.513 | 43.12 | 7.8 |
| 8.4 | 2.03 | 1.81 | 1.96 | 0.00 | -0.22 | -0.07 | 1.16 | 1.69 | 1.26 | -0.19 | 0.03 | -0.15 | 1.468 | 0.467 | 39.75 | 7.1 |
| 8.5 | 1.96 | 1.77 | 2.02 | -0.04 | -0.11 | -0.02 | 1.33 | 1.86 | 1.47 | -0.01 | -0.11 | -0.31 | 1.480 | 0.525 | 45.21 | 8.0 |
| 8.6 | 2.16 | 1.71 | 2.05 | -0.04 | -0.25 | 0.10 | 1.53 | 1.68 | 1.56 | -0.17 | 0.06 | -0.16 | 1.502 | 0.530 | 46.18 | 8.3 |
| 8.7 | 1.92 | 1.86 | 1.83 | 0.02 | -0.08 | 0.15 | 1.43 | 1.61 | 1.39 | -0.10 | -0.04 | -0.13 | 1.458 | 0.506 | 44.64 | 7.5 |
| 8.8 | 2.15 | 1.89 | 1.99 | 0.08 | -0.09 | 0.12 | 1.47 | 1.70 | 1.43 | -0.10 | 0.00 | -0.04 | 1.507 | 0.509 | 45.42 | 8.0 |
| 8.9 | 1.90 | 1.74 | 2.06 | -0.16 | -0.03 | 0.00 | 1.51 | 1.93 | 1.45 | 0.13 | 0.01 | -0.08 | 1.484 | 0.549 | 49.51 | 8.4 |
| 9.0 | 1.87 | 1.61 | 1.90 | -0.20 | -0.09 | 0.16 | 1.60 | 1.75 | 1.45 | -0.04 | 0.00 | -0.06 | 1.449 | 0.552 | 50.37 | 8.2 |
| 9.1 | 1.80 | 1.45 | 1.75 | -0.22 | -0.08 | -0.08 | 1.56 | 1.65 | 1.48 | -0.19 | -0.02 | -0.01 | 1.406 | 0.555 | 51.23 | 7.8 |
| 9.2 | 1.74 | 1.55 | 1.88 | -0.18 | -0.01 | -0.01 | 1.42 | 1.45 | 1.36 | -0.27 | 0.00 | -0.05 | 1.406 | 0.503 | 46.90 | 6.9 |
| 9.3 | 1.81 | 1.73 | 2.06 | 0.00 | -0.05 | -0.04 | 1.30 | 1.29 | 1.25 | -0.25 | -0.05 | -0.05 | 1.437 | 0.444 | 41.88 | 6.4 |
| 9.4 | 1.86 | 1.68 | 1.98 | -0.02 | -0.02 | -0.02 | 1.25 | 1.40 | 1.20 | -0.29 | 0.12 | -0.24 | 1.429 | 0.448 | 42.68 | 6.4 |
| 9.5 | 2.02 | 1.73 | 2.20 | 0.04 | -0.06 | 0.07 | 1.17 | 1.31 | 1.28 | -0.20 | 0.10 | -0.05 | 1.471 | 0.426 | 41.04 | 6.5 |
| 9.6 | 2.13 | 1.92 | 2.14 | -0.07 | -0.04 | 0.01 | 1.33 | 1.22 | 1.22 | -0.28 | 0.14 | -0.19 | 1.496 | 0.419 | 40.80 | 6.6 |
| 9.7 | 1.94 | 1.92 | 2.15 | 0.00 | -0.16 | 0.06 | 1.37 | 1.47 | 1.37 | -0.30 | 0.13 | -0.16 | 1.491 | 0.471 | 46.28 | 7.3 |
| 9.8 | 1.79 | 1.75 | 2.08 | 0.14 | -0.13 | 0.21 | 1.26 | 1.43 | 1.43 | -0.22 | -0.05 | -0.11 | 1.449 | 0.474 | 47.12 | 7.1 |
| 9.9 | 1.91 | 1.97 | 2.01 | 0.13 | 0.00 | 0.17 | 1.35 | 1.42 | 1.33 | -0.10 | -0.03 | 0.01 | 1.475 | 0.462 | 46.39 | 7.0 |
| 10.0 | 1.98 | 1.82 | 1.99 | 0.05 | -0.07 | 0.11 | 1.26 | 1.47 | 1.23 | -0.11 | 0.00 | -0.06 | 1.462 | 0.452 | 45.82 | 6.7 |
| 10.1 | 1.89 | 1.90 | 2.05 | 0.07 | -0.08 | 0.19 | 1.33 | 1.31 | 1.29 | -0.11 | 0.06 | -0.03 | 1.466 | 0.446 | 45.70 | 6.7 |
| 10.2 | 1.94 | 1.96 | 2.06 | -0.02 | -0.02 | 0.10 | 1.28 | 1.31 | 1.40 | -0.05 | 0.03 | 0.01 | 1.479 | 0.449 | 46.45 | 6.8 |
| 10.3 | 1.99 | 2.09 | 2.19 | -0.02 | -0.07 | 0.11 | 1.13 | 1.37 | 1.21 | -0.19 | 0.08 | 0.03 | 1.503 | 0.411 | 42.95 | 6.6 |
| 10.4 | 2.10 | 2.00 | 2.34 | 0.01 | -0.14 | 0.14 | 1.26 | 1.47 | 1.21 | -0.19 | 0.09 | 0.05 | 1.527 | 0.430 | 45.28 | 7.1 |
| 10.5 | 2.06 | 1.98 | 2.33 | 0.12 | -0.12 | 0.10 | 1.34 | 1.51 | 1.43 | -0.20 | 0.03 | 0.12 | 1.530 | 0.465 | 49.50 | 7.6 |
| 10.6 | 2.10 | 2.07 | 2.40 | 0.12 | -0.11 | 0.00 | 1.28 | 1.44 | 1.45 | -0.17 | 0.11 | 0.11 | 1.547 | 0.449 | 48.25 | 7.6 |
| 10.7 | 1.96 | 2.01 | 2.30 | 0.13 | -0.12 | -0.07 | 1.33 | 1.50 | 1.52 | -0.18 | -0.03 | -0.02 | 1.522 | 0.476 | 51.61 | 7.6 |
| 10.8 | 2.02 | 1.98 | 2.25 | 0.16 | -0.04 | 0.06 | 1.47 | 1.63 | 1.64 | -0.06 | -0.10 | -0.06 | 1.534 | 0.515 | 56.36 | 8.3 |
| 10.9 | 1.99 | 1.97 | 2.25 | 0.12 | -0.05 | 0.04 | 1.47 | 1.64 | 1.58 | -0.17 | -0.07 | 0.05 | 1.527 | 0.512 | 56.58 | 8.2 |
| 11.0 | 1.96 | 1.91 | 2.22 | 0.12 | 0.03 | 0.02 | 1.34 | 1.62 | 1.58 | -0.06 | -0.06 | 0.04 | 1.511 | 0.502 | 55.93 | 7.9 |
| 11.1 | 1.91 | 1.85 | 2.12 | 0.04 | 0.01 | 0.13 | 1.44 | 1.73 | 1.62 | -0.06 | -0.10 | -0.09 | 1.498 | 0.533 | 59.97 | 8.2 |
| 11.2 | 2.03 | 1.83 | 2.16 | 0.09 | 0.12 | 0.03 | 1.42 | 1.73 | 1.76 | -0.10 | 0.02 | 0.08 | 1.516 | 0.539 | 61.24 | 8.5 |
| 11.3 | 2.04 | 1.82 | 2.12 | 0.17 | 0.10 | 0.03 | 1.31 | 1.60 | 1.61 | -0.05 | 0.05 | 0.03 | 1.499 | 0.502 | 57.54 | 7.8 |
| 11.4 | 2.09 | 1.86 | 2.17 | 0.11 | 0.10 | -0.04 | 1.43 | 1.80 | 1.70 | -0.07 | 0.05 | -0.01 | 1.527 | 0.538 | 62.18 | 8.6 |
| 11.5 | 1.88 | 1.61 | 2.00 | 0.11 | 0.05 | 0.06 | 1.33 | 1.68 | 1.65 | -0.05 | 0.12 | -0.03 | 1.455 | 0.534 | 62.25 | 7.9 |
| 11.6 | 2.04 | 1.68 | 2.01 | 0.09 | 0.03 | 0.07 | 1.39 | 1.53 | 1.60 | 0.00 | 0.13 | 0.05 | 1.474 | 0.511 | 60.10 | 7.7 |
| 11.7 | 1.88 | 1.60 | 1.93 | 0.15 | -0.11 | 0.02 | 1.44 | 1.58 | 1.77 | -0.08 | 0.07 | 0.00 | 1.451 | 0.549 | 65.16 | 8.1 |
| 11.8 | 1.94 | 1.70 | 1.90 | 0.09 | 0.04 | 0.06 | 1.38 | 1.43 | 1.56 | -0.08 | 0.06 | 0.04 | 1.449 | 0.502 | 59.99 | 7.3 |
| 11.9 | 1.88 | 1.64 | 1.95 | 0.12 | -0.05 | 0.01 | 1.42 | 1.66 | 1.57 | -0.01 | 0.13 | 0.01 | 1.451 | 0.533 | 64.35 | 7.8 |
| 12.0 | 1.91 | 1.63 | 2.10 | 0.11 | -0.03 | -0.01 | 1.39 | 1.57 | 1.60 | -0.02 | 0.06 | -0.01 | 1.466 | 0.518 | 63.03 | 7.7 |
| 12.1 | 2.08 | 1.66 | 2.18 | 0.05 | 0.00 | -0.03 | 1.43 | 1.53 | 1.78 | -0.03 | 0.07 | 0.04 | 1.500 | 0.527 | 64.67 | 8.2 |
| 12.2 | 2.04 | 1.63 | 2.10 | 0.08 | 0.00 | 0.01 | 1.48 | 1.53 | 1.75 | -0.01 | 0.09 | -0.06 | 1.486 | 0.533 | 65.94 | 8.1 |
| 12.3 | 2.05 | 1.66 | 2.03 | 0.10 | -0.06 | -0.01 | 1.43 | 1.53 | 1.78 | 0.02 | 0.07 | 0.06 | 1.481 | 0.533 | 66.42 | 8.1 |
| 12.4 | 2.04 | 1.58 | 1.95 | 0.05 | 0.00 | 0.00 | 1.41 | 1.45 | 1.77 | -0.07 | -0.03 | -0.05 | 1.462 | 0.527 | 66.30 | 7.8 |
| 12.5 | 2.03 | 1.75 | 1.90 | 0.10 | -0.05 | 0.02 | 1.48 | 1.40 | 1.67 | 0.00 | 0.02 | -0.06 | 1.469 | 0.516 | 65.38 | 7.7 |
| 12.6 | 1.98 | 1.69 | 2.05 | 0.09 | 0.03 | 0.05 | 1.61 | 1.41 | 1.80 | 0.02 | 0.02 | -0.04 | 1.483 | 0.541 | 69.07 | 8.1 |
| 12.7 | 2.01 | 1.65 | 1.88 | 0.02 | 0.02 | -0.04 | 1.56 | 1.43 | 1.78 | 0.01 | 0.11 | -0.07 | 1.464 | 0.543 | 69.86 | 8.0 |
| 12.8 | 1.99 | 1.84 | 1.85 | 0.03 | -0.05 | 0.09 | 1.57 | 1.44 | 1.86 | -0.09 | 0.12 | -0.03 | 1.480 | 0.549 | 71.19 | 8.3 |
| 12.9 | 1.89 | 1.74 | 1.80 | 0.11 | -0.06 | 0.04 | 1.53 | 1.49 | 1.65 | -0.07 | 0.08 | -0.09 | 1.449 | 0.537 | 70.26 | 7.8 |
| 13.0 | 2.08 | 1.73 | 1.92 | 0.09 | -0.03 | 0.09 | 1.66 | 1.46 | 1.65 | -0.10 | 0.08 | -0.03 | 1.483 | 0.535 | 70.53 | 8.1 |
| 13.1 | 1.90 | 1.72 | 1.94 | 0.14 | -0.08 | 0.08 | 1.64 | 1.55 | 1.66 | -0.03 | 0.08 | -0.01 | 1.468 | 0.551 | 73.11 | 8.2 |
| 13.2 | 1.96 | 1.81 | 2.05 | 0.17 | -0.05 | 0.12 | 1.65 | 1.50 | 1.93 | 0.04 | 0.04 | -0.01 | 1.502 | 0.563 | 75.35 | 8.7 |
| 13.3 | 1.98 | 1.74 | 1.86 | 0.10 | -0.07 | 0.08 | 1.66 | 1.41 | 1.80 | 0.05 | 0.05 | 0.10 | 1.470 | 0.551 | 74.31 | 8.2 |
| 13.4 | 1.90 | 1.93 | 1.92 | 0.12 | -0.01 | 0.08 | 1.66 | 1.51 | 1.73 | 0.05 | -0.01 | 0.05 | 1.489 | 0.550 | 74.66 | 8.3 |
| 13.5 | 1.89 | 1.82 | 1.92 | 0.04 | -0.06 | 0.08 | 1.76 | 1.69 | 1.80 | 0.14 | 0.13 | 0.00 | 1.490 | 0.588 | 80.47 | 9.0 |
| 13.6 | 1.91 | 1.71 | 2.01 | 0.01 | -0.08 | 0.05 | 1.68 | 1.58 | 1.88 | -0.01 | 0.08 | 0.03 | 1.487 | 0.577 | 79.54 | 8.7 |
| 13.7 | 1.76 | 1.75 | 1.87 | 0.04 | -0.16 | 0.06 | 1.71 | 1.54 | 2.00 | 0.02 | 0.05 | 0.05 | 1.467 | 0.596 | 82.81 | 8.9 |
| 13.8 | 1.83 | 1.78 | 1.89 | 0.07 | -0.09 | 0.09 | 1.61 | 1.60 | 1.93 | -0.01 | -0.04 | -0.02 | 1.474 | 0.582 | 81.42 | 8.7 |
| 13.9 | 1.76 | 1.74 | 1.75 | 0.05 | -0.01 | 0.15 | 1.64 | 1.60 | 2.04 | 0.06 | -0.01 | 0.09 | 1.454 | 0.605 | 85.19 | 8.9 |
| 14.0 | 1.81 | 1.86 | 1.70 | 0.07 | -0.01 | 0.08 | 1.48 | 1.57 | 2.01 | -0.01 | 0.08 | 0.06 | 1.458 | 0.577 | 81.88 | 8.6 |
| 14.5 | 2.00 | 1.94 | 1.86 | 0.11 | -0.10 | 0.06 | 1.65 | 1.57 | 1.86 | -0.08 | 0.04 | 0.10 | 1.500 | 0.564 | 82.94 | 8.7 |
| 15.0 | 2.72 | 2.03 | 1.76 | 0.03 | -0.29 | -0.04 | 2.69 | 2.12 | 2.96 | 0.23 | -0.36 | 0.13 | 1.666 | 0.777 | 118.17 | 13.6 |
| 15.5 | 1.01 | 0.63 | 1.21 | 0.00 | 0.17 | 0.08 | 2.16 | 2.50 | 2.28 | 0.27 | -0.15 | -0.25 | 1.313 | 0.879 | 138.15 | 14.3 |
| 16.0 | 1.19 | 1.10 | 1.22 | -0.19 | 0.14 | 0.10 | 2.13 | 1.99 | 2.16 | -0.08 | -0.08 | 0.10 | 1.335 | 0.783 | 126.90 | 12.0 |
| 16.5 | 1.30 | 1.05 | 1.03 | -0.04 | 0.09 | 0.00 | 2.35 | 2.21 | 2.35 | -0.09 | 0.20 | -0.01 | 1.359 | 0.847 | 141.65 | 13.5 |
| 17.0 | 1.01 | 0.87 | 0.83 | 0.06 | 0.12 | 0.07 | 2.14 | 2.03 | 2.13 | -0.05 | 0.13 | 0.04 | 1.263 | 0.831 | 143.13 | 13.1 |
| 17.5 | 0.67 | 0.70 | 0.66 | 0.07 | 0.04 | 0.07 | 2.26 | 1.97 | 2.23 | -0.12 | 0.12 | 0.05 | 1.211 | 0.888 | 157.47 | 14.6 |
| 18.0 | 0.27 | 0.31 | 0.25 | 0.09 | 0.01 | -0.07 | 2.12 | 2.00 | 2.31 | -0.09 | 0.17 | 0.06 | 1.103 | 0.970 | 177.03 | 17.7 |
| 18.5 | 0.30 | 0.30 | 0.10 | 0.05 | -0.13 | 0.00 | 1.85 | 1.98 | 2.02 | -0.06 | 0.19 | 0.14 | 1.048 | 0.930 | 174.34 | 17.1 |
| 19.0 | 0.16 | 0.15 | 0.11 | 0.08 | -0.09 | -0.07 | 1.72 | 1.57 | 1.72 | 0.08 | 0.02 | 0.08 | 0.953 | 0.877 | 168.90 | 16.9 |
| 19.5 | 0.16 | 0.22 | 0.03 | -0.02 | -0.13 | -0.06 | 1.55 | 1.39 | 1.46 | 0.01 | 0.04 | -0.01 | 0.897 | 0.816 | 161.32 | 15.9 |
| 20.0 | 0.15 | 0.22 | 0.06 | 0.02 | -0.12 | -0.07 | 1.31 | 1.27 | 1.28 | -0.04 | -0.04 | -0.03 | 0.849 | 0.759 | 153.83 | 15.2 |
| 20.5 | 0.16 | 0.18 | 0.12 | 0.04 | -0.09 | -0.08 | 1.20 | 1.23 | 1.24 | 0.00 | 0.02 | 0.11 | 0.833 | 0.735 | 152.67 | 14.6 |
| 21.0 | 0.23 | 0.13 | 0.19 | 0.04 | -0.05 | -0.08 | 1.06 | 1.14 | 1.09 | -0.01 | 0.00 | -0.01 | 0.805 | 0.681 | 144.93 | 13.5 |
| 21.5 | 0.26 | 0.31 | 0.17 | 0.05 | -0.03 | -0.04 | 1.11 | 1.04 | 1.08 | -0.04 | 0.06 | -0.03 | 0.822 | 0.654 | 142.57 | 12.3 |
| 22.0 | 0.29 | 0.29 | 0.18 | 0.02 | -0.02 | -0.01 | 1.04 | 0.99 | 0.95 | 0.04 | 0.01 | -0.01 | 0.799 | 0.621 | 138.45 | 11.8 |
| 22.5 | 0.21 | 0.32 | 0.21 | 0.06 | -0.04 | 0.00 | 1.06 | 0.96 | 1.02 | -0.01 | 0.04 | 0.00 | 0.803 | 0.632 | 144.16 | 12.0 |
| 23.0 | 0.15 | 0.27 | 0.22 | -0.02 | -0.09 | -0.05 | 1.07 | 1.05 | 1.03 | 0.02 | 0.01 | 0.06 | 0.801 | 0.655 | 152.80 | 12.8 |
| 23.5 | 0.20 | 0.13 | 0.10 | 0.00 | -0.06 | -0.02 | 0.90 | 0.91 | 0.88 | 0.03 | -0.01 | -0.01 | 0.726 | 0.616 | 146.82 | 13.6 |
| 24.0 | 0.10 | 0.13 | 0.09 | 0.01 | 0.00 | -0.04 | 0.92 | 0.91 | 0.96 | -0.01 | -0.03 | 0.06 | 0.722 | 0.643 | 156.50 | 14.5 |
| 24.5 | -0.01 | 0.02 | 0.08 | -0.02 | -0.08 | -0.03 | 0.81 | 0.89 | 0.87 | 0.01 | 0.01 | -0.04 | 0.667 | 0.643 | 159.71 | 16.5 |
| 25.0 | 0.06 | 0.11 | 0.07 | 0.03 | -0.04 | -0.01 | 0.73 | 0.76 | 0.76 | -0.02 | 0.00 | 0.00 | 0.647 | 0.580 | 146.94 | 15.1 |

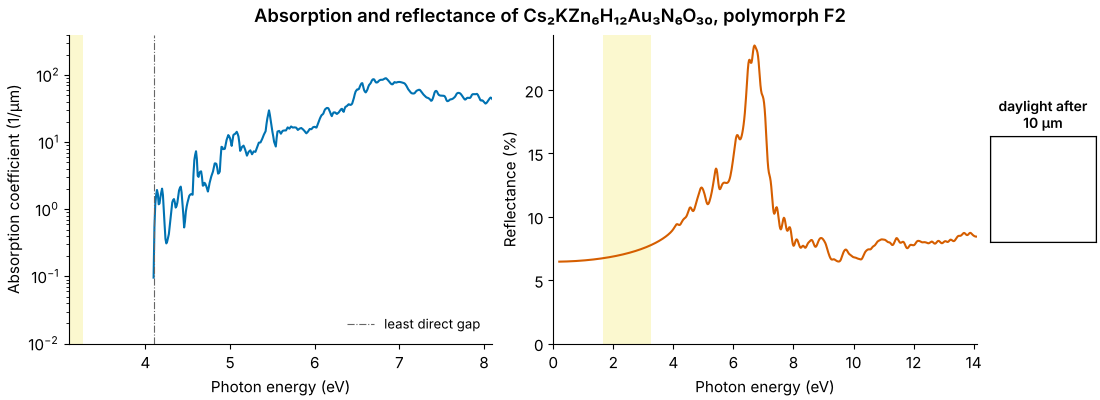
Ordering F2-2 (P1). The absorption coefficient of the mean permittivity (left), and the reflectance face on as a mean over polarisations, smoothed by 0.05 eV (middle), moved up by 1.02 eV to HSE06's gap. Yellow marks the visible range. The square is the colour of daylight after 10 µm of the crystal, with no loss to reflection.

Daylight that has passed 10 µm of the crystal has the CIELAB coordinates L* 100, a* 0, b* 0, which is colourless. With no shift it has L* 100, a* 0, b* 0, which is colourless. Daylight and the eye are the CIE's standards, D65 and the observer of 1931. Excitons, which are left out, absorb below the gap, and so could colour it.

These are the most prominent peaks of the mean ε₂ between bands below 14 eV, after smoothing by 0.1 eV. The shares are those of the transitions within 0.25 eV of each, by the shells on which they start and end.

| Energy (eV) | ε₂ | Largest shares |
| --- | --- | --- |
| 6.70 | 4.60 | O p → O p 31% and O p → N p 24% |

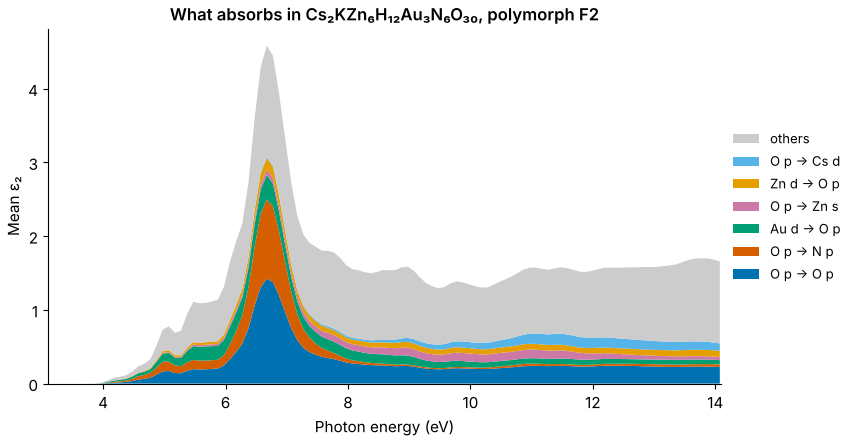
Ordering F2-2 (P1). The mean ε₂, moved up by 1.02 eV to HSE06's gap, smoothed by 0.1 eV and split by the shells on which its transitions start and end. The shares are those at the coarser mesh's points, by the states' weights in the atoms' spheres.

#### Energy loss and films

A fast electron loses energy in proportion to −Im(1/ε), which peaks at a plasmon, where ε₁ passes through zero. A peak at which ε₁ stays far from zero comes from transitions between bands, and the main plasmon can lie above the range shown. Local fields, which are left out, move such peaks, and transitions above 30 eV count here only by their static part. The curve is highest near the end of its range, and isn't reliable there, since local fields can damp such a rise strongly and the calculated bands are running out.

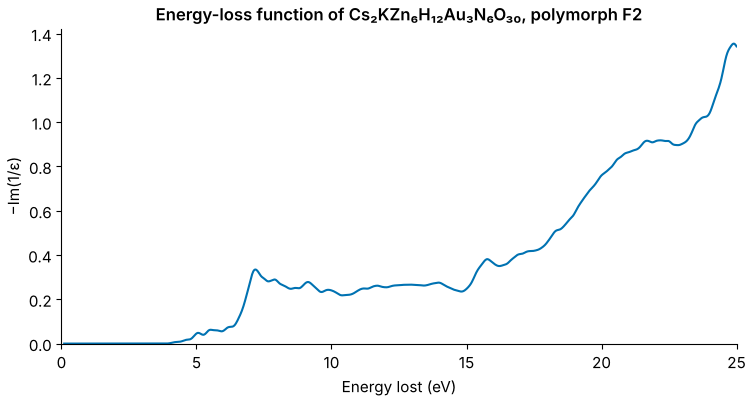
Ordering F2-2 (P1). The loss function of the mean permittivity, as fast electrons would see it at small angles, moved up by 1.02 eV to HSE06's gap, smoothed by 0.1 eV.

A free-standing film of thickness d passes the share |(1 − r²) e^(iδ) / (1 − r² e^(2iδ))|² of the light, with r = (√ε − 1)/(√ε + 1) and δ = 2π √ε d/λ. The table gives it in %, for the mean permittivity.

| Wavelength (nm) | 50 nm | 200 nm | 1000 nm |
| --- | --- | --- | --- |
| 193 | 11.2 | 0.1 | 0.0 |
| 248 | 48.1 | 7.9 | 0.0 |
| 355 | 72.4 | 99.8 | 96.4 |
| 405 | 74.6 | 84.0 | 80.5 |
| 486 | 78.8 | 76.0 | 95.2 |
| 589 | 83.3 | 92.8 | 91.6 |
| 656 | 85.7 | 99.5 | 89.8 |
| 1064 | 93.5 | 80.0 | 92.1 |
| 1550 | 96.8 | 77.7 | 92.4 |
| 2500 | 98.7 | 85.7 | 81.1 |

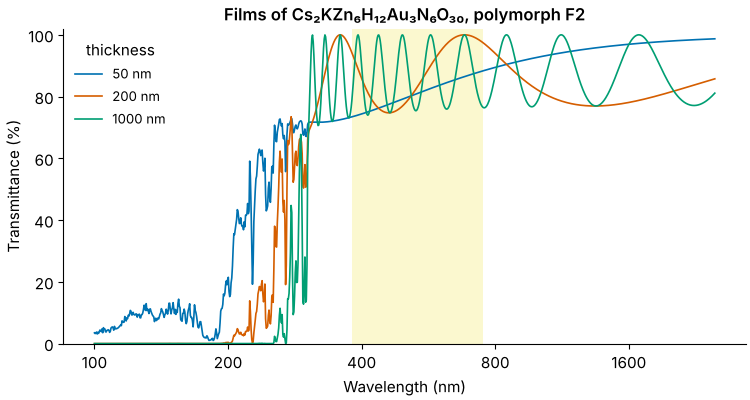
Ordering F2-2 (P1). The transmittance of free-standing films of fine grains, with their interference fringes, moved up by 1.02 eV to HSE06's gap. Yellow marks the visible range.

#### Refractive index

Under the gap the principal indices are the roots of the tensor's eigenvalues, and the birefringence is the greatest less the least. The lattice's part, which lowers the index in the infrared, is left out.

| Wavelength (nm) | Least | Middle | Greatest | Mean | Birefringence |
| --- | --- | --- | --- | --- | --- |
| 355 | 1.719 | 1.806 | 1.851 | 1.792 | 0.133 |
| 405 | 1.692 | 1.772 | 1.814 | 1.759 | 0.122 |
| 486 | 1.669 | 1.742 | 1.783 | 1.731 | 0.114 |
| 589 | 1.654 | 1.724 | 1.763 | 1.714 | 0.109 |
| 656 | 1.648 | 1.717 | 1.755 | 1.707 | 0.107 |
| 1064 | 1.635 | 1.700 | 1.737 | 1.690 | 0.102 |
| 1550 | 1.630 | 1.695 | 1.731 | 1.685 | 0.101 |
| 2500 | 1.628 | 1.692 | 1.728 | 1.683 | 0.100 |
| 5000 | 1.627 | 1.691 | 1.727 | 1.681 | 0.100 |

The Abbe number is (n₅₈₉ − 1)/(n₄₈₆ − n₆₅₆) = 0.7136/0.02442 = 29. Infrared phonons and excitons, which are missing, would both lower it.

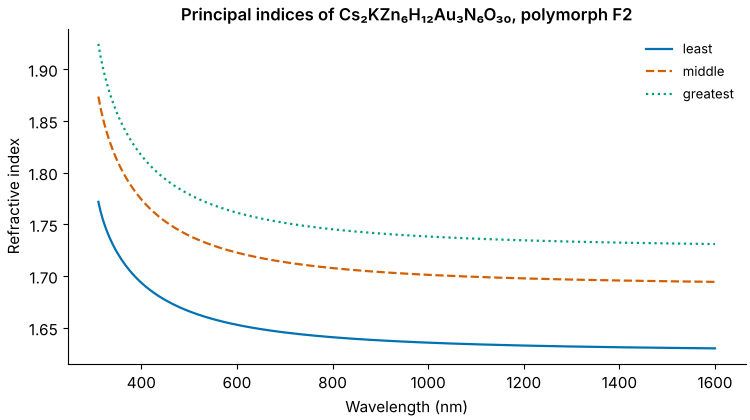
Ordering F2-2 (P1). The three principal refractive indices where the crystal doesn't absorb by direct transitions, moved up by 1.02 eV to HSE06's gap. The lattice's part is left out.

Up to 3.07 eV the mean permittivity fits Sellmeier's form n² = 1.8736 + 0.9543 λ²/(λ² − 0.03601), with λ in µm, and misses by 1.2e-04 as a root mean square. From it come the group index, n − λ dn/dλ, and the dispersion of the group velocity, λ³/(2πc²) d²n/dλ². The lattice's part, which turns the dispersion negative in the infrared, is left out.

| Wavelength (nm) | Index | Group index | Dispersion (fs²/mm) |
| --- | --- | --- | --- |
| 405 | 1.760 | 1.955 | 563 |
| 486 | 1.732 | 1.849 | 368 |
| 589 | 1.714 | 1.786 | 257 |
| 656 | 1.707 | 1.763 | 216 |
| 1064 | 1.691 | 1.710 | 113 |
| 1550 | 1.686 | 1.695 | 73 |
| 2500 | 1.683 | 1.687 | 44 |

#### Excitons

The gap is indirect, so this is the exciton between the two band edges, and not the one that light makes directly. The band structure's run gave the edges' curvatures along x, y and z, as inverse masses in units of the free electron's: 0.047, 0.252, 0.005 for holes and 0.115, -0.005, 0.121 for electrons. Their means are 0.101 and 0.077, so the reduced mass is μ = 1/(0.101 + 0.077) = 5.607. With the electronic permittivity ε = 2.83, the hydrogen model binds an exciton by 13.606 eV × μ/ε² = 9541 meV, at a radius of 0.529 Å × ε/μ = 0.3 Å. That radius is under 8 Å, the least at which the model is trusted here, so the number only says that the exciton is tightly bound.

#### Error bars

Each value was found again from the coarser mesh's spectrum, and with the gap raised by its own error bar. Its error bar is the root of the sum of the two changes' squares. That covers the sampling of the Brillouin zone alone, and not along a₃, where both meshes have the same count. The last column has each value with r²SCAN+rVV10's own gap, and so shows how much it hangs on the functional. Neither covers excitons, local fields or the lattice's motion.

|  | Finer mesh | Coarser mesh | Gap raised by its error bar | ± | With no shift |
| --- | --- | --- | --- | --- | --- |
| Mean electronic permittivity after the shift | 2.828 | 2.831 | 2.823 | 0.005 | 3.045 |
| Least principal permittivity | 2.646 | 2.648 | 2.642 | 0.004 | 2.830 |
| Greatest principal permittivity | 2.981 | 2.986 | 2.976 | 0.007 | 3.223 |
| Mean index at 589 nm | 1.7136 | 1.7145 | 1.7119 | 0.0019 | 1.7980 |
| Birefringence at 589 nm without local fields | 0.1088 | 0.1098 | 0.1084 | 0.0011 | 0.1295 |
| Abbe number | 29.2 | 29.2 | 29.5 | 0.3 | 17.7 |
| Energy at which absorption first reaches 1 per µm (eV) | 4.114 | 4.115 | 4.138 | 0.025 | 3.095 |
| Absorption 0.5 eV above the least direct gap (1/µm) | 7.24 | 6.94 | 7.28 | 0.29 | 5.67 |
| Absorption 1 eV above the least direct gap (1/µm) | 12.49 | 13.15 | 12.66 | 0.69 | 9.98 |
| Reflectance at 589 nm (%) | 6.92 | 6.93 | 6.90 | 0.03 | 8.14 |

The error bar of HSE06's gaps is the 0.0240 eV between its two meshes, and covers the mesh alone.

### Means over the orderings

The weights are scaled to add to one: 0.799 and 0.201. The spread is the weighted standard deviation, and the error bar is the weighted mean of the orderings' own.

|  | F2-1 (P1) | F2-2 (P1) | Weighted mean | Spread |
| --- | --- | --- | --- | --- |
| Gap in r²SCAN+rVV10 (eV) | 2.99 | 3.04 | 3.00 | 0.02 |
| Least direct gap in r²SCAN+rVV10 (eV) | 2.99 | 3.07 | 3.01 | 0.03 |
| Gap in HSE06 (eV) | 4.03 | 4.07 | 4.04 ± 0.02 | 0.01 |
| Least direct gap after the shift (eV) | 4.03 | 4.10 | 4.04 ± 0.02 | 0.03 |
| Change of the gap by spin–orbit coupling (eV) | -0.14 | -0.14 | -0.14 | 0.00 |
| Gap in HSE06 with r²SCAN's spin–orbit change (eV) | 3.89 | 3.93 | 3.90 ± 0.02 | 0.01 |
| Mean electronic permittivity after the shift | 2.81 | 2.83 | 2.81 ± 0.01 | 0.01 |
| Most that the missing bands could add to it, by the sum rule | 0.59 | 0.59 | 0.59 | 0.00 |
| Least principal permittivity | 2.64 | 2.65 | 2.64 ± 0.01 | 0.00 |
| Greatest principal permittivity | 2.97 | 2.98 | 2.97 ± 0.01 | 0.01 |
| Mean permittivity with no shift | 3.02 | 3.04 | 3.03 | 0.01 |
| Mean index at 589 nm | 1.707 | 1.714 | 1.708 ± 0.002 | 0.003 |
| Birefringence at 589 nm without local fields | 0.106 | 0.109 | 0.107 ± 0.001 | 0.001 |
| Abbe number | 30 | 29 | 29 ± 1 | 0 |
| Energy at which absorption first reaches 1 per µm (eV) | 4.25 | 4.11 | 4.22 ± 0.03 | 0.05 |
| Absorption 0.5 eV above the least direct gap (1/µm) | 5.0 | 7.2 | 5.5 ± 0.1 | 0.9 |
| Absorption 1 eV above the least direct gap (1/µm) | 7.0 | 12.5 | 8.1 ± 1.1 | 2.2 |
| Exciton's radius in the hydrogen model (Å) | 0.3 | 0.3 | 0.3 | 0.0 |
| Reflectance at 589 nm (%) | 6.8 | 6.9 | 6.8 ± 0.1 | 0.0 |

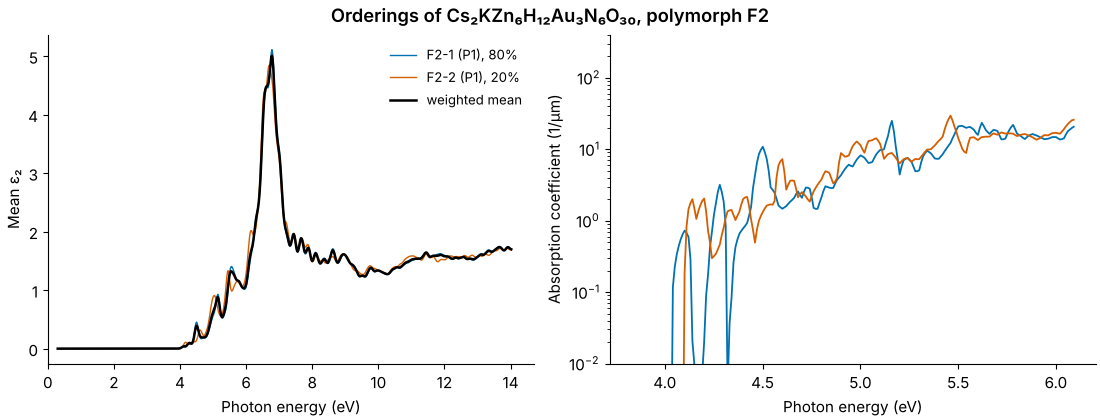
The mean ε₂ of each ordering, with the weight that it stands for at 300 K, and their weighted mean, smoothed by 0.05 eV (left), and each one's absorption near its edge (right). Any shift is each ordering's own.

### Limits

The shift rests on HSE06. Another hybrid can give another gap, which the error bars don't cover.

The exciton's radius is too small for the hydrogen model, so its binding is only a rough size.

Local fields differ between the axes, so they can change the birefringence by far more than its error bar here. A self-consistent response to a field includes them, and this spectrum doesn't.



Further known sources of error: the limited number of empty bands.

## Carrier masses of Cs2KZn6H12Au3N6O30 (F2)

The bands are VASP's, in r²SCAN, with a Hubbard U where the polymorph has one.

The values are those of one ordering, F2-1, which stands for 80% of the polymorph at 300 K. The other orderings are left out, and so is the scattering by disorder.

### The bands

The cell, in Å, is the one relaxed in r²SCAN+rVV10, with 60 atoms. Tensors below are in its Cartesian frame, directions in square brackets are the nearest short multiples of its vectors, within 8°, and k-points are fractions of its reciprocal vectors.

```
    8.1661     0.0278    -0.0188
   -3.1318     7.5427     0.0002
   -0.0886    -3.2052    12.1245
```

The density was found in r²SCAN without spin–orbit coupling, in VASP, with plane waves to 500 eV on a 4×4×2 mesh. rVV10, which serves the forces, is left out.

VASP printed these iterations, with the energy, its change and the residuals:

```
       N       E                     dE             d eps       ncg     rms          rms(c)
DAV:   1    -0.597597576026E+03   -0.59760E+03   -0.10481E+01 15536   0.315E+01    0.596E+00
DAV:   2    -0.597405831312E+03    0.19174E+00   -0.16068E+00 16416   0.243E+01    0.450E+00
DAV:   3    -0.597416651785E+03   -0.10820E-01   -0.24896E-01 18000   0.551E+00    0.254E+00
DAV:   4    -0.597416267713E+03    0.38407E-03   -0.61600E-02 16528   0.542E+00    0.361E-01
DAV:   5    -0.597415566612E+03    0.70110E-03   -0.16475E-02 16632   0.266E+00    0.152E-01
DAV:   6    -0.597416163630E+03   -0.59702E-03   -0.68635E-03 15928   0.587E-01    0.142E-01
DAV:   7    -0.597416170392E+03   -0.67628E-05   -0.10831E-03 10744   0.550E-01    0.709E-02
DAV:   8    -0.597416145601E+03    0.24792E-04   -0.28054E-04  8856   0.266E-01    0.221E-02
DAV:   9    -0.597416139960E+03    0.56411E-05   -0.13868E-04  8192   0.146E-01    0.177E-02
DAV:  10    -0.597416135030E+03    0.49300E-05   -0.42967E-05  7168   0.113E-01
   1 F= -.59741614E+03 E0= -.59741614E+03  d E =-.958304E-41
```

Transport needs the bands' slopes within a few kT of each edge, which a uniform mesh smooths over where a valley is narrow. So the levels were found on a 6×6×4 mesh. No band bends sharply enough near an edge to need a finer spacing there. The mesh has 76 distinct k-points. 14 valence and 7 conduction bands come within 1.2 eV of the edges, and BoltzTraP2 fitted each by a Fourier series that reaches 90 Å in real space. The density, the levels and the fit took 8093 s on 16 CPUs (AMD EPYC).

These are the levels in eV that VASP returned at those k-points, beginning with the nearest to either edge. V1 is the highest valence level and C1 the lowest conduction level.

| k | V3 | V2 | V1 | C1 | C2 | C3 |
| --- | --- | --- | --- | --- | --- | --- |
| (0, 0.5, 0.5) | 0.7506 | 0.7863 | 1.2026 | 4.1920 | 4.4306 | 4.5913 |
| (0, 0.5, 0) | 0.7452 | 0.7861 | 1.2029 | 4.1958 | 4.4385 | 4.6026 |
| (0, 0.5, 0.25) | 0.7482 | 0.7862 | 1.2027 | 4.1939 | 4.4345 | 4.5961 |
| (0, 0.333, 0.25) | 0.7587 | 0.7837 | 1.1989 | 4.1997 | 4.4440 | 4.5566 |
| (0, 0.333, 0) | 0.7543 | 0.7850 | 1.1987 | 4.2003 | 4.4469 | 4.5571 |
| (0, 0.333, 0.5) | 0.7596 | 0.7851 | 1.1984 | 4.1973 | 4.4377 | 4.5550 |
| (0, 0.333, −0.25) | 0.7554 | 0.7862 | 1.1983 | 4.1978 | 4.4404 | 4.5549 |
| (0.167, 0.333, −0.25) | 0.7490 | 0.7933 | 1.1919 | 4.2022 | 4.4341 | 4.5988 |
| (0.167, 0.333, 0.5) | 0.7501 | 0.7934 | 1.1917 | 4.2023 | 4.4302 | 4.6022 |
| (0.167, 0.333, 0) | 0.7452 | 0.7924 | 1.1921 | 4.2044 | 4.4356 | 4.6075 |
| (0.167, 0.333, 0.25) | 0.7467 | 0.7924 | 1.1919 | 4.2045 | 4.4316 | 4.6116 |
| (0, 0.167, 0.25) | 0.7655 | 0.7856 | 1.1900 | 4.2114 | 4.4333 | 4.4915 |
| (0, 0.167, 0) | 0.7631 | 0.7860 | 1.1898 | 4.2115 | 4.4353 | 4.4854 |
| (0, 0.167, 0.5) | 0.7665 | 0.7874 | 1.1896 | 4.2097 | 4.4250 | 4.4965 |
| (0, 0.167, −0.25) | 0.7641 | 0.7877 | 1.1894 | 4.2097 | 4.4260 | 4.4914 |
| (0.167, 0.167, 0) | 0.7605 | 0.7904 | 1.1891 | 4.2080 | 4.4497 | 4.5726 |
| (0.167, 0.167, 0.25) | 0.7626 | 0.7896 | 1.1887 | 4.2086 | 4.4494 | 4.5756 |
| (0.167, 0.167, −0.25) | 0.7632 | 0.7924 | 1.1886 | 4.2071 | 4.4500 | 4.5572 |
| (0.167, 0.5, −0.25) | 0.7513 | 0.7895 | 1.1884 | 4.2088 | 4.4217 | 4.5784 |
| (0.167, 0.167, 0.5) | 0.7651 | 0.7916 | 1.1883 | 4.2077 | 4.4496 | 4.5600 |
| (0.167, 0.5, 0.5) | 0.7515 | 0.7900 | 1.1883 | 4.2071 | 4.4146 | 4.5903 |
| (0.167, 0.5, 0) | 0.7466 | 0.7897 | 1.1880 | 4.2105 | 4.4218 | 4.5826 |
| (0.167, 0.5, 0.25) | 0.7471 | 0.7903 | 1.1879 | 4.2089 | 4.4148 | 4.5967 |
| (0, 0, 0) | 0.7624 | 0.7899 | 1.1851 | 4.2195 | 4.3860 | 4.4925 |
| (0, 0, 0.25) | 0.7631 | 0.7909 | 1.1850 | 4.2186 | 4.3869 | 4.4953 |
| (0, 0, 0.5) | 0.7640 | 0.7919 | 1.1848 | 4.2176 | 4.3876 | 4.4981 |
| (0.167, −0.333, −0.25) | 0.7600 | 0.7883 | 1.1806 | 4.2219 | 4.4046 | 4.5374 |
| (0.167, −0.333, 0.5) | 0.7623 | 0.7884 | 1.1804 | 4.2187 | 4.3978 | 4.5566 |
| (0.167, 0, 0) | 0.7664 | 0.7908 | 1.1802 | 4.2189 | 4.4212 | 4.5373 |
| (0.167, 0, −0.25) | 0.7676 | 0.7929 | 1.1801 | 4.2199 | 4.4206 | 4.5286 |
| (0.167, 0, 0.25) | 0.7682 | 0.7898 | 1.1799 | 4.2174 | 4.4270 | 4.5386 |
| (0.167, 0, 0.5) | 0.7694 | 0.7920 | 1.1798 | 4.2184 | 4.4265 | 4.5300 |
| (0.167, −0.333, 0) | 0.7564 | 0.7886 | 1.1797 | 4.2222 | 4.4015 | 4.5394 |
| (0.167, −0.333, 0.25) | 0.7587 | 0.7887 | 1.1794 | 4.2191 | 4.3950 | 4.5590 |
| (0.167, −0.167, −0.25) | 0.7631 | 0.7931 | 1.1756 | 4.2290 | 4.3851 | 4.5312 |
| (0.167, −0.167, 0.5) | 0.7656 | 0.7929 | 1.1753 | 4.2251 | 4.3879 | 4.5419 |
| (0.167, −0.167, 0) | 0.7627 | 0.7918 | 1.1749 | 4.2278 | 4.3832 | 4.5326 |
| (0.167, −0.167, 0.25) | 0.7651 | 0.7915 | 1.1747 | 4.2239 | 4.3862 | 4.5432 |
| (0.333, 0.167, −0.25) | 0.7595 | 0.7983 | 1.1700 | 4.2222 | 4.4288 | 4.6037 |
| (0.333, 0.167, 0) | 0.7565 | 0.7968 | 1.1704 | 4.2224 | 4.4291 | 4.6058 |
| (0.333, 0.167, 0.5) | 0.7589 | 0.7986 | 1.1698 | 4.2241 | 4.4273 | 4.6105 |
| (0.333, 0.167, 0.25) | 0.7559 | 0.7971 | 1.1701 | 4.2243 | 4.4276 | 4.6126 |
| (0.333, 0.333, −0.25) | 0.7466 | 0.7953 | 1.1645 | 4.2247 | 4.4121 | 4.6018 |
| (0.333, 0.333, 0.5) | 0.7467 | 0.7960 | 1.1647 | 4.2251 | 4.4086 | 4.6128 |
| (0.333, 0, 0.25) | 0.7687 | 0.7949 | 1.1672 | 4.2260 | 4.4327 | 4.6060 |
| (0.333, 0, 0) | 0.7690 | 0.7951 | 1.1675 | 4.2263 | 4.4281 | 4.6014 |
| (0.333, 0.333, 0) | 0.7425 | 0.7945 | 1.1643 | 4.2270 | 4.4102 | 4.5993 |
| (0.333, 0.333, 0.25) | 0.7427 | 0.7952 | 1.1646 | 4.2274 | 4.4067 | 4.6091 |
| (0.333, 0, −0.25) | 0.7710 | 0.7969 | 1.1674 | 4.2288 | 4.4268 | 4.5960 |
| (0.333, 0, 0.5) | 0.7705 | 0.7966 | 1.1670 | 4.2284 | 4.4315 | 4.6002 |
| (0.333, −0.167, 0.25) | 0.7626 | 0.7977 | 1.1569 | 4.2302 | 4.4090 | 4.5998 |
| (0.333, 0.5, 0.5) | 0.7500 | 0.7918 | 1.1592 | 4.2308 | 4.3908 | 4.5977 |
| (0.5, 0, 0) | 0.7706 | 0.7957 | 1.1600 | 4.2315 | 4.4262 | 4.6023 |
| (0.333, −0.167, 0.5) | 0.7632 | 0.7992 | 1.1577 | 4.2330 | 4.4091 | 4.5996 |
| (0.5, 0.167, −0.25) | 0.7614 | 0.7964 | 1.1531 | 4.2330 | 4.4181 | 4.6052 |
| (0.333, 0.5, 0.25) | 0.7456 | 0.7919 | 1.1582 | 4.2331 | 4.3859 | 4.5927 |
| (0.5, 0, 0.25) | 0.7705 | 0.7964 | 1.1598 | 4.2335 | 4.4259 | 4.6048 |
| (0.333, −0.333, 0.25) | 0.7552 | 0.7938 | 1.1536 | 4.2341 | 4.3837 | 4.5893 |
| (0.333, −0.333, 0.5) | 0.7574 | 0.7945 | 1.1551 | 4.2342 | 4.3881 | 4.5939 |
| (0.333, 0.5, −0.25) | 0.7486 | 0.7914 | 1.1589 | 4.2343 | 4.3909 | 4.5806 |
| (0.333, −0.167, 0) | 0.7605 | 0.7980 | 1.1572 | 4.2349 | 4.3985 | 4.5981 |
| (0.5, 0.167, 0) | 0.7599 | 0.7958 | 1.1533 | 4.2350 | 4.4134 | 4.6018 |
| (0.5, 0, 0.5) | 0.7703 | 0.7969 | 1.1595 | 4.2354 | 4.4254 | 4.6078 |
| (0.5, 0.167, 0.5) | 0.7613 | 0.7975 | 1.1534 | 4.2359 | 4.4160 | 4.6069 |
| (0.5, 0.333, 0.5) | 0.7505 | 0.7959 | 1.1457 | 4.2367 | 4.3968 | 4.5989 |
| (0.333, 0.5, 0) | 0.7441 | 0.7914 | 1.1579 | 4.2368 | 4.3857 | 4.5779 |
| (0.5, 0.333, −0.25) | 0.7492 | 0.7948 | 1.1447 | 4.2369 | 4.3952 | 4.5974 |
| (0.5, 0.5, 0.5) | 0.7486 | 0.7919 | 1.1442 | 4.2369 | 4.3873 | 4.5892 |
| (0.333, −0.167, −0.25) | 0.7611 | 0.7996 | 1.1579 | 4.2380 | 4.3984 | 4.5977 |
| (0.5, 0.167, 0.25) | 0.7598 | 0.7970 | 1.1537 | 4.2380 | 4.4114 | 4.6033 |
| (0.333, −0.333, −0.25) | 0.7535 | 0.7950 | 1.1551 | 4.2411 | 4.3800 | 4.5804 |
| (0.333, −0.333, 0) | 0.7514 | 0.7942 | 1.1536 | 4.2412 | 4.3754 | 4.5783 |
| (0.5, 0.5, 0.25) | 0.7453 | 0.7916 | 1.1432 | 4.2416 | 4.3795 | 4.5870 |
| (0.5, 0.333, 0.25) | 0.7466 | 0.7957 | 1.1455 | 4.2423 | 4.3875 | 4.5967 |
| (0.5, 0.333, 0) | 0.7452 | 0.7945 | 1.1445 | 4.2425 | 4.3858 | 4.5951 |
| (0.5, 0.5, 0) | 0.7421 | 0.7912 | 1.1424 | 4.2469 | 4.3712 | 4.5849 |

BoltzTraP2 returned 1.2029 eV for the valence band's top and 4.1920 eV for the conduction band's bottom. Their difference is a gap of 2.989 eV, against 3.003 eV in the run that relaxed the cell, which had rVV10 and other settings. A semilocal gap is too narrow, and a hybrid functional widens it by mixing in exact exchange. In separate runs in our DFT code, the dielectric-dependent hybrid of r²SCAN made this state's gap 3.022 eV wider than r²SCAN did, so for transport the two sides were moved that much further apart. That matters only for carriers that heat excites across it, and leaves the masses as they are.

A series can swing between its points, so 28 further k-points beside the edges were calculated and kept out of the fit:

| k | V1 calculated | V1 fitted | C1 calculated | C1 fitted |
| --- | --- | --- | --- | --- |
| (0.012, 0.329, 0.011) | 1.1990 | 1.1990 | 4.1999 | 4.1999 |
| (0.009, 0.359, −0.028) | 1.2002 | 1.2001 | 4.1984 | 4.1984 |
| (−0.032, 0.349, 0.071) | 1.1977 | 1.1976 | 4.2021 | 4.2022 |
| (−0.059, 0.401, −0.057) | 1.1976 | 1.1976 | 4.2014 | 4.2015 |
| (0.012, 0.329, 0.261) | 1.1991 | 1.1991 | 4.1992 | 4.1992 |
| (0.009, 0.359, 0.222) | 1.2003 | 1.2003 | 4.1980 | 4.1980 |
| (−0.032, 0.349, 0.321) | 1.1977 | 1.1977 | 4.2004 | 4.2006 |
| (−0.059, 0.401, 0.193) | 1.1980 | 1.1980 | 4.2011 | 4.2012 |
| (0.012, 0.329, −0.489) | 1.1987 | 1.1986 | 4.1968 | 4.1968 |
| (0.009, 0.359, 0.472) | 1.1999 | 1.1999 | 4.1955 | 4.1955 |
| (−0.032, 0.349, −0.429) | 1.1972 | 1.1972 | 4.1985 | 4.1987 |
| (−0.059, 0.401, 0.443) | 1.1977 | 1.1977 | 4.1986 | 4.1987 |
| (0.012, 0.329, −0.239) | 1.1986 | 1.1986 | 4.1974 | 4.1974 |
| (0.009, 0.359, −0.278) | 1.1998 | 1.1998 | 4.1958 | 4.1958 |
| (−0.032, 0.349, −0.179) | 1.1972 | 1.1972 | 4.2002 | 4.2003 |
| (−0.059, 0.401, −0.307) | 1.1973 | 1.1974 | 4.1988 | 4.1989 |
| (0.012, 0.495, 0.011) | 1.2028 | 1.2028 | 4.1958 | 4.1959 |
| (0.009, −0.474, −0.028) | 1.2027 | 1.2027 | 4.1960 | 4.1960 |
| (−0.032, −0.484, 0.071) | 1.2024 | 1.2024 | 4.1959 | 4.1960 |
| (−0.059, −0.432, −0.057) | 1.2015 | 1.2014 | 4.1969 | 4.1969 |
| (0.012, 0.495, 0.261) | 1.2027 | 1.2026 | 4.1938 | 4.1939 |
| (0.009, −0.474, 0.222) | 1.2025 | 1.2024 | 4.1943 | 4.1943 |
| (−0.032, −0.484, 0.321) | 1.2022 | 1.2022 | 4.1934 | 4.1934 |
| (−0.059, −0.432, 0.193) | 1.2013 | 1.2013 | 4.1952 | 4.1952 |
| (0.012, 0.495, −0.489) | 1.2025 | 1.2025 | 4.1921 | 4.1921 |
| (0.009, −0.474, 0.472) | 1.2024 | 1.2024 | 4.1922 | 4.1923 |
| (−0.032, −0.484, −0.429) | 1.2022 | 1.2021 | 4.1927 | 4.1927 |
| (−0.059, −0.432, 0.443) | 1.2011 | 1.2011 | 4.1933 | 4.1933 |

Over all the bands, weighted by how near each level is to its edge, the root mean square miss is 0.1 meV. The series doesn't overshoot the calculated edges.

### Valleys and band edges

A valley is a minimum of a band's distance from the gap. Minima with a barrier of under 15 meV between them count as one valley, which is placed at a point of symmetry if it holds one, and its depth is that of its lowest point. These lie within 0.3 eV of their edge. Copies are those that symmetry makes, less any that are joined in that way, and more copies or bands hold more carriers at the same energy.

| Carriers | k | Depth (eV) | Copies | Bands |
| --- | --- | --- | --- | --- |
| holes | (0, 0.5, 0) | 0.000 | 1 | 1 |
| electrons | (0, 0.5, 0.5) | 0.000 | 1 | 1 |
| electrons | (0.5, 0.5, 0) | 0.179 | 1 | 1 |
| electrons | (0, 0, 0) | 0.290 | 1 | 1 |

The highest valence band is 0.06 eV wide among the calculated points, and the lowest conduction band 0.05 eV.

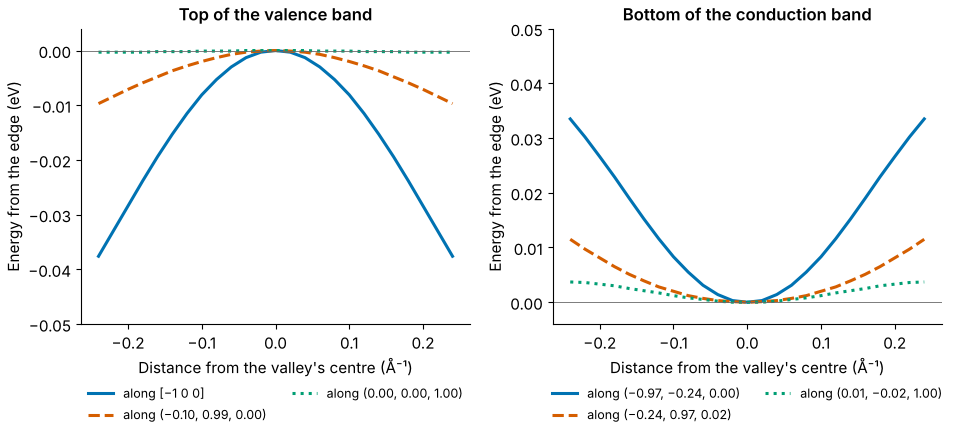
The interpolated bands of Cs2KZn6H12Au3N6O30 (F2) near each edge, in r²SCAN, along the three principal axes of that side's conductivity. Thick lines are the band at the edge, and thin ones any of the next three that come into view. The two panels have their own scales.

The band at the holes' edge, in eV from that edge, through k = (0, 0.5, 0):

| Distance (Å⁻¹) | Along [−1 0 0] | Along (−0.10, 0.99, 0.00) | Along (0.00, 0.00, 1.00) |
| --- | --- | --- | --- |
| −0.24 | −0.0376 | −0.0097 | −0.0003 |
| −0.22 | −0.0330 | −0.0084 | −0.0003 |
| −0.20 | −0.0284 | −0.0071 | −0.0003 |
| −0.18 | −0.0238 | −0.0059 | −0.0003 |
| −0.16 | −0.0194 | −0.0048 | −0.0002 |
| −0.14 | −0.0153 | −0.0037 | −0.0002 |
| −0.12 | −0.0115 | −0.0028 | −0.0002 |
| −0.10 | −0.0081 | −0.0020 | −0.0001 |
| −0.08 | −0.0053 | −0.0013 | −0.0001 |
| −0.06 | −0.0030 | −0.0007 | −0.0001 |
| −0.04 | −0.0013 | −0.0003 | 0.0000 |
| −0.02 | −0.0003 | −0.0001 | 0.0000 |
| 0.00 | 0.0000 | 0.0000 | 0.0000 |
| 0.02 | −0.0003 | −0.0001 | 0.0000 |
| 0.04 | −0.0013 | −0.0003 | 0.0000 |
| 0.06 | −0.0030 | −0.0007 | −0.0001 |
| 0.08 | −0.0053 | −0.0013 | −0.0001 |
| 0.10 | −0.0081 | −0.0020 | −0.0001 |
| 0.12 | −0.0115 | −0.0028 | −0.0002 |
| 0.14 | −0.0153 | −0.0037 | −0.0002 |
| 0.16 | −0.0194 | −0.0048 | −0.0002 |
| 0.18 | −0.0238 | −0.0059 | −0.0003 |
| 0.20 | −0.0284 | −0.0071 | −0.0003 |
| 0.22 | −0.0330 | −0.0084 | −0.0003 |
| 0.24 | −0.0376 | −0.0097 | −0.0003 |

Its rise is its mean move away from the gap at ±0.04 Å⁻¹, and a parabola has m/mₑ = 3.81 eV Å² × k² over that rise. These masses are the fitted series' at this one point, and the next section's average over all the warm carriers.

| Along | Rise (meV) | Mass (mₑ) |
| --- | --- | --- |
| [−1 0 0] | 1.30 | 4.7 |
| (−0.10, 0.99, 0.00) | 0.30 | 20 |
| (0.00, 0.00, 1.00) | 0.00 | flat |

The band at the electrons' edge, in eV from that edge, through k = (0, 0.5, 0.5):

| Distance (Å⁻¹) | Along (−0.97, −0.24, 0.00) | Along (−0.24, 0.97, 0.02) | Along (0.01, −0.02, 1.00) |
| --- | --- | --- | --- |
| −0.24 | 0.0335 | 0.0115 | 0.0037 |
| −0.22 | 0.0302 | 0.0097 | 0.0036 |
| −0.20 | 0.0266 | 0.0081 | 0.0033 |
| −0.18 | 0.0229 | 0.0065 | 0.0030 |
| −0.16 | 0.0190 | 0.0051 | 0.0025 |
| −0.14 | 0.0152 | 0.0039 | 0.0021 |
| −0.12 | 0.0116 | 0.0028 | 0.0017 |
| −0.10 | 0.0083 | 0.0020 | 0.0012 |
| −0.08 | 0.0055 | 0.0012 | 0.0008 |
| −0.06 | 0.0031 | 0.0007 | 0.0005 |
| −0.04 | 0.0014 | 0.0003 | 0.0002 |
| −0.02 | 0.0003 | 0.0001 | 0.0000 |
| 0.00 | 0.0000 | 0.0000 | 0.0000 |
| 0.02 | 0.0003 | 0.0001 | 0.0000 |
| 0.04 | 0.0014 | 0.0003 | 0.0002 |
| 0.06 | 0.0031 | 0.0007 | 0.0005 |
| 0.08 | 0.0055 | 0.0012 | 0.0008 |
| 0.10 | 0.0083 | 0.0020 | 0.0012 |
| 0.12 | 0.0116 | 0.0028 | 0.0017 |
| 0.14 | 0.0152 | 0.0039 | 0.0021 |
| 0.16 | 0.0190 | 0.0051 | 0.0025 |
| 0.18 | 0.0229 | 0.0065 | 0.0030 |
| 0.20 | 0.0266 | 0.0081 | 0.0033 |
| 0.22 | 0.0302 | 0.0097 | 0.0036 |
| 0.24 | 0.0335 | 0.0115 | 0.0037 |

Its rises and masses are found in the same way.

| Along | Rise (meV) | Mass (mₑ) |
| --- | --- | --- |
| (−0.97, −0.24, 0.00) | 1.40 | 4.4 |
| (−0.24, 0.97, 0.02) | 0.30 | 20 |
| (0.01, −0.02, 1.00) | 0.20 | flat |

### Effective masses

The mass that counts for conduction averages over every valley and band that the carriers occupy. With one time τ between collisions, σ = ne²τ/m, so the calculated σ/τ and n give the tensor 1/m without any knowledge of τ.

For holes at 300 K, BoltzTraP2 returned these densities and conductivities, with σ/τ in 10¹⁶ S/(m s):

| Fermi level into the band (eV) | Holes per cm³ | xx | xy | xz | yy | yz | zz |
| --- | --- | --- | --- | --- | --- | --- | --- |
| −0.290 | 1.36×10¹⁶ | 0.0030 | 0.0003 | 0.0000 | 0.0004 | 0.0000 | 0.0000 |
| −0.270 | 2.95×10¹⁶ | 0.0065 | 0.0006 | 0.0000 | 0.0009 | 0.0000 | 0.0000 |
| −0.250 | 6.40×10¹⁶ | 0.0141 | 0.0013 | 0.0000 | 0.0019 | 0.0000 | 0.0000 |
| −0.230 | 1.39×10¹⁷ | 0.0305 | 0.0028 | −0.0001 | 0.0041 | 0.0000 | 0.0000 |
| −0.210 | 3.01×10¹⁷ | 0.0662 | 0.0061 | −0.0001 | 0.0089 | 0.0000 | 0.0001 |
| −0.190 | 6.51×10¹⁷ | 0.1435 | 0.0132 | −0.0003 | 0.0192 | −0.0001 | 0.0001 |
| −0.170 | 1.41×10¹⁸ | 0.3108 | 0.0286 | −0.0007 | 0.0416 | −0.0002 | 0.0002 |
| −0.150 | 3.06×10¹⁸ | 0.6727 | 0.0618 | −0.0014 | 0.0901 | −0.0004 | 0.0005 |
| −0.130 | 6.61×10¹⁸ | 1.4538 | 0.1335 | −0.0031 | 0.1946 | −0.0009 | 0.0011 |
| −0.110 | 1.43×10¹⁹ | 3.1309 | 0.2871 | −0.0066 | 0.4186 | −0.0020 | 0.0024 |
| −0.090 | 3.07×10¹⁹ | 6.6925 | 0.6119 | −0.0141 | 0.8927 | −0.0043 | 0.0052 |
| −0.070 | 6.53×10¹⁹ | 14.0814 | 1.2802 | −0.0296 | 1.8690 | −0.0091 | 0.0111 |

Between those rows, the 1.0×10¹⁷ holes per cm³ of a net doping of 10¹⁷ have this σ/τ, in the same unit:

```
    0.022029     0.002024    -0.000046
    0.002024     0.002951    -0.000014
   -0.000046    -0.000014     0.000017
```

Dividing by ne²/mₑ = 0.2818, also in that unit, gives 1/m in 1/mₑ:

```
    0.07817     0.00718    -0.00016
    0.00718     0.01047    -0.00005
   -0.00016    -0.00005     0.00006
```

Its principal masses are 13 along [1 0 0], over 30 along (−0.10, 0.99, 0.00) and over 30 along (0.00, 0.00, 1.00). The conductivity mass of grains side by side is their harmonic mean, 33.8 mₑ, which says only that the band is flat and its carriers are localised. The Fermi level lies 0.238 eV from the edge, inside the gap, where one parabolic band of free electrons would hold 2.48×10¹⁵ per cm³. The density-of-states mass is therefore (1.00×10¹⁷/2.48×10¹⁵)^(2/3) = 11.8 mₑ.

With four different tenths of the k-points left out of the fit, though never the two at the edges, the conductivity mass is 33.83, 33.83, 33.83 and 33.79. Its largest change, 0.030 mₑ, is taken as the error from the sampling.

For electrons at 300 K, BoltzTraP2 returned these densities and conductivities, with σ/τ in 10¹⁶ S/(m s):

| Fermi level into the band (eV) | Electrons per cm³ | xx | xy | xz | yy | yz | zz |
| --- | --- | --- | --- | --- | --- | --- | --- |
| −0.290 | 1.29×10¹⁶ | 0.0020 | 0.0004 | 0.0000 | 0.0006 | 0.0000 | 0.0001 |
| −0.270 | 2.81×10¹⁶ | 0.0044 | 0.0008 | 0.0000 | 0.0012 | 0.0000 | 0.0001 |
| −0.250 | 6.08×10¹⁶ | 0.0095 | 0.0018 | −0.0001 | 0.0027 | 0.0000 | 0.0003 |
| −0.230 | 1.32×10¹⁷ | 0.0206 | 0.0039 | −0.0001 | 0.0058 | 0.0001 | 0.0006 |
| −0.210 | 2.86×10¹⁷ | 0.0447 | 0.0085 | −0.0002 | 0.0125 | 0.0002 | 0.0014 |
| −0.190 | 6.19×10¹⁷ | 0.0969 | 0.0184 | −0.0005 | 0.0271 | 0.0003 | 0.0030 |
| −0.170 | 1.34×10¹⁸ | 0.2099 | 0.0398 | −0.0012 | 0.0586 | 0.0007 | 0.0065 |
| −0.150 | 2.91×10¹⁸ | 0.4544 | 0.0862 | −0.0025 | 0.1269 | 0.0015 | 0.0140 |
| −0.130 | 6.29×10¹⁸ | 0.9819 | 0.1861 | −0.0055 | 0.2741 | 0.0033 | 0.0303 |
| −0.110 | 1.36×10¹⁹ | 2.1139 | 0.4004 | −0.0118 | 0.5899 | 0.0072 | 0.0654 |
| −0.090 | 2.92×10¹⁹ | 4.5155 | 0.8540 | −0.0252 | 1.2587 | 0.0154 | 0.1402 |
| −0.070 | 6.23×10¹⁹ | 9.4869 | 1.7881 | −0.0530 | 2.6385 | 0.0329 | 0.2968 |

Between those rows, the 1.0×10¹⁷ electrons per cm³ of a net doping of 10¹⁷ have this σ/τ, in the same unit:

```
    0.015652     0.002969    -0.000087
    0.002969     0.004372     0.000053
   -0.000087     0.000053     0.000483
```

Dividing by ne²/mₑ = 0.2818, also in that unit, gives 1/m in 1/mₑ:

```
    0.05554     0.01054    -0.00031
    0.01054     0.01551     0.00019
   -0.00031     0.00019     0.00171
```

Its principal masses are 17 along (0.97, 0.24, 0.00), over 30 along (−0.24, 0.97, 0.02) and over 30 along (0.01, −0.02, 1.00). The conductivity mass of grains side by side is their harmonic mean, 41.2 mₑ, which says only that the band is flat and its carriers are localised. The Fermi level lies 0.237 eV from the edge, inside the gap, where one parabolic band of free electrons would hold 2.60×10¹⁵ per cm³. The density-of-states mass is therefore (1.00×10¹⁷/2.60×10¹⁵)^(2/3) = 11.4 mₑ.

With four different tenths of the k-points left out of the fit, though never the two at the edges, the conductivity mass is 41.23, 41.31, 41.25 and 41.45. Its largest change, 0.23 mₑ, is taken as the error from the sampling. BoltzTraP2's four fits and sums, for both carriers, took 8 s on 4 CPUs (AMD EPYC).

Hotter carriers reach further from the edge, where a band is no longer a parabola and other valleys begin:

| Carriers | T (K) | Lightest | Middle | Heaviest | Conductivity mass | Density-of-states mass |
| --- | --- | --- | --- | --- | --- | --- |
| holes | 300 | 12.7 | over 30 | over 30 | over 30 | 11.8 |
| holes | 600 | 23.7 | over 30 | over 30 | over 30 | 7.88 |
| holes | 900 | over 30 | over 30 | over 30 | over 30 | 5.93 |
| electrons | 300 | 17.2 | over 30 | over 30 | over 30 | 11.4 |
| electrons | 600 | over 30 | over 30 | over 30 | over 30 | 7.95 |
| electrons | 900 | over 30 | over 30 | over 30 | over 30 | 6.25 |

### The undoped crystal

A band holds carriers as N = 2(m kT/2πħ²)^(3/2) levels at its edge would, with m the density-of-states mass above. Heat then excites nᵢ = √(N_c N_v) exp(−E_g/2kT) of each kind. The gap is 2.989 + 3.022 = 6.011 eV, with the correction from the dielectric-dependent hybrid of r²SCAN, and is kept at its value for atoms at rest. Hybrids differ in how much exact exchange they mix in, and so in the gap. In the calculation of this polymorph's optics, HSE06 widens it by 4.039 − 3.004 = 1.035 eV. That would multiply nᵢ at 300 K by exp((3.022 − 1.035) eV/2kT), which is about 4.9×10¹⁶, and shows how uncertain nᵢ is.

| T (K) | N_c (per cm³) | N_v (per cm³) | E_g/2kT | nᵢ (per cm³) | Fermi level above the valence top (eV) |
| --- | --- | --- | --- | --- | --- |
| 300 | 9.64×10²⁰ | 1.01×10²¹ | 116.26 | 3.19×10⁻³⁰ | 3.006 |
| 600 | 1.59×10²¹ | 1.57×10²¹ | 58.13 | 8.99×10⁻⁵ | 3.005 |
| 900 | 2.04×10²¹ | 1.89×10²¹ | 38.75 | 29000 | 3.003 |

### Limits

A mass's error bar is its largest change when a tenth of the k-points is left out of the fit. That covers the sampling alone, and not the functional or the model. Spin–orbit coupling is left out of F2-1, though heavy elements make up much of a band edge in the run that relaxed the cell, so that side's mass is uncertain. No Boltzmann mobility is given for holes. The holes' conductivity mass is over 3 electron masses, so they would go only about an atomic spacing between collisions, and band transport doesn't describe them. No Boltzmann mobility is given for electrons. The electrons' conductivity mass is over 3 electron masses, so they would go only about an atomic spacing between collisions, and band transport doesn't describe them. Whether the crystal can be doped is a question for its defects.

## Thermoelectric transport in Cs2KZn6H12Au3N6O30 (F2)

The bands are VASP's, in r²SCAN, with a Hubbard U where the polymorph has one.

The values are those of one ordering, F2-1, which stands for 80% of the polymorph at 300 K. The other orderings are left out, and so is the scattering by disorder. The bands, and any rates of scattering, are those of the calculation of the carriers.

### From the bands alone

The Seebeck coefficient S is the mean entropy that a carrier takes with it, over its charge. It depends on how the time between collisions changes with energy, and not on its size, so with few carriers, all of one kind, the bands nearly settle it. Rigid bands are filled to each doping. Two simple models show how much it hangs on the scattering: one time for all carriers, and a rate in proportion to the density of states, as sound waves give. σ/τ is the conductivity for each second of that one time. A mean S is tr(σS)/tr σ, in which each direction counts by its conductivity, so off-diagonal terms can put it outside the three entries shown. The second model's rate can turn the sign of S, which is that model's doing and no prediction. Where heat excites about as many carriers as the doping gives, electrons and holes cancel in S, which then hangs on the gap and on the ratio of their times.

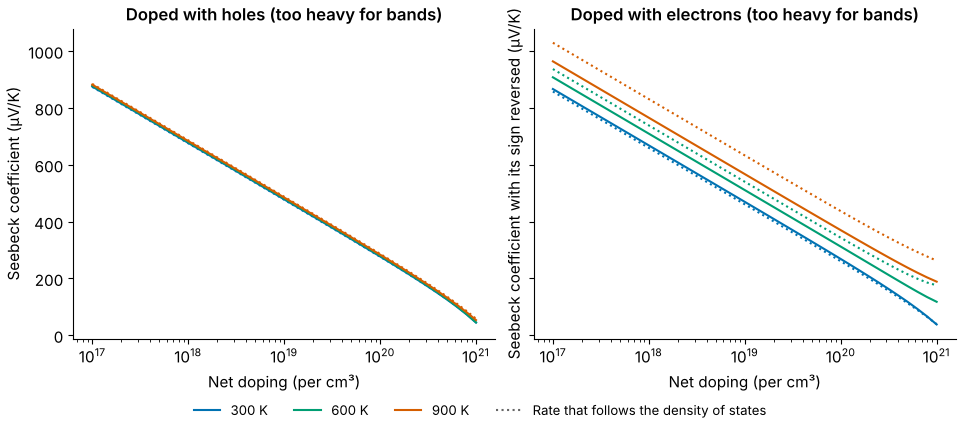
The Seebeck coefficient of Cs2KZn6H12Au3N6O30 (F2) from its bands alone, for grains side by side. Solid lines give every carrier the same time between collisions, and dotted ones a rate of scattering in proportion to the density of states. Where the carriers are too heavy for bands, the values are only formal.

With holes, which are too heavy for band transport, so that these are formal values, BoltzTraP2's sums give the following, with S in μV/K:

| T (K) | Net doping per cm³ | Fermi level into the band (eV) | S xx | S yy | S zz | Mean S | Mean S in the second model | σ/τ (S/(m s)) |
| --- | --- | --- | --- | --- | --- | --- | --- | --- |
| 300 | 10¹⁷ | −0.238 | +878 | +865 | +896 | +876 | +874 | 8.33×10¹³ |
| 300 | 3×10¹⁷ | −0.210 | +784 | +770 | +801 | +781 | +780 | 2.50×10¹⁴ |
| 300 | 10¹⁸ | −0.179 | +680 | +667 | +698 | +677 | +676 | 8.33×10¹⁴ |
| 300 | 3×10¹⁸ | −0.150 | +585 | +572 | +603 | +583 | +581 | 2.50×10¹⁵ |
| 300 | 10¹⁹ | −0.119 | +481 | +468 | +499 | +479 | +477 | 8.30×10¹⁵ |
| 300 | 3×10¹⁹ | −0.091 | +386 | +373 | +404 | +383 | +382 | 2.47×10¹⁶ |
| 300 | 10²⁰ | −0.059 | +280 | +267 | +299 | +278 | +277 | 8.04×10¹⁶ |
| 300 | 3×10²⁰ | −0.027 | +179 | +167 | +199 | +176 | +177 | 2.23×10¹⁷ |
| 300 | 10²¹ | +0.016 | +46 | +40 | +73 | +45 | +48 | 5.32×10¹⁷ |
| 600 | 10¹⁷ | −0.500 | +879 | +875 | +904 | +879 | +881 | 4.43×10¹³ |
| 600 | 3×10¹⁷ | −0.443 | +785 | +781 | +809 | +784 | +786 | 1.33×10¹⁴ |
| 600 | 10¹⁸ | −0.380 | +681 | +677 | +705 | +680 | +682 | 4.43×10¹⁴ |
| 600 | 3×10¹⁸ | −0.324 | +586 | +582 | +610 | +585 | +587 | 1.33×10¹⁵ |
| 600 | 10¹⁹ | −0.261 | +482 | +478 | +507 | +481 | +483 | 4.42×10¹⁵ |
| 600 | 3×10¹⁹ | −0.204 | +387 | +383 | +411 | +386 | +388 | 1.32×10¹⁶ |
| 600 | 10²⁰ | −0.140 | +281 | +277 | +306 | +280 | +282 | 4.27×10¹⁶ |
| 600 | 3×10²⁰ | −0.079 | +179 | +176 | +207 | +179 | +181 | 1.18×10¹⁷ |
| 600 | 10²¹ | +0.003 | +46 | +45 | +87 | +46 | +50 | 2.80×10¹⁷ |
| 900 | 10¹⁷ | −0.763 | +882 | +887 | +995 | +882 | +885 | 2.96×10¹³ |
| 900 | 3×10¹⁷ | −0.678 | +787 | +793 | +901 | +787 | +790 | 8.88×10¹³ |
| 900 | 10¹⁸ | −0.585 | +683 | +689 | +797 | +684 | +686 | 2.96×10¹⁴ |
| 900 | 3×10¹⁸ | −0.500 | +588 | +594 | +702 | +589 | +592 | 8.87×10¹⁴ |
| 900 | 10¹⁹ | −0.406 | +485 | +490 | +599 | +485 | +488 | 2.95×10¹⁵ |
| 900 | 3×10¹⁹ | −0.320 | +389 | +395 | +504 | +390 | +392 | 8.79×10¹⁵ |
| 900 | 10²⁰ | −0.225 | +283 | +290 | +403 | +284 | +287 | 2.85×10¹⁶ |
| 900 | 3×10²⁰ | −0.133 | +182 | +190 | +314 | +183 | +186 | 7.91×10¹⁶ |
| 900 | 10²¹ | −0.013 | +52 | +70 | +248 | +54 | +58 | 1.89×10¹⁷ |

With four different tenths of the k-points left out of the fit, the mean S at 300 K and 10¹⁹ holes per cm³ is +478.6, +478.6, +478.6 and +478.6.

With electrons, which are too heavy for band transport, so that these are formal values, BoltzTraP2's sums give the following, with S in μV/K:

| T (K) | Net doping per cm³ | Fermi level into the band (eV) | S xx | S yy | S zz | Mean S | Mean S in the second model | σ/τ (S/(m s)) |
| --- | --- | --- | --- | --- | --- | --- | --- | --- |
| 300 | 10¹⁷ | −0.237 | −868 | −863 | −901 | −867 | −858 | 6.84×10¹³ |
| 300 | 3×10¹⁷ | −0.209 | −773 | −769 | −806 | −772 | −763 | 2.05×10¹⁴ |
| 300 | 10¹⁸ | −0.178 | −670 | −665 | −702 | −668 | −660 | 6.83×10¹⁴ |
| 300 | 3×10¹⁸ | −0.149 | −575 | −570 | −607 | −574 | −565 | 2.05×10¹⁵ |
| 300 | 10¹⁹ | −0.118 | −471 | −466 | −504 | −470 | −461 | 6.80×10¹⁵ |
| 300 | 3×10¹⁹ | −0.089 | −376 | −371 | −409 | −374 | −366 | 2.02×10¹⁶ |
| 300 | 10²⁰ | −0.057 | −270 | −265 | −304 | −269 | −261 | 6.52×10¹⁶ |
| 300 | 3×10²⁰ | −0.026 | −168 | −165 | −204 | −168 | −161 | 1.77×10¹⁷ |
| 300 | 10²¹ | +0.016 | −36 | −40 | −78 | −38 | −39 | 3.94×10¹⁷ |
| 600 | 10¹⁷ | −0.500 | −891 | −945 | −929 | −908 | −937 | 3.59×10¹³ |
| 600 | 3×10¹⁷ | −0.443 | −796 | −851 | −834 | −813 | −842 | 1.08×10¹⁴ |
| 600 | 10¹⁸ | −0.381 | −692 | −747 | −730 | −710 | −739 | 3.59×10¹⁴ |
| 600 | 3×10¹⁸ | −0.324 | −598 | −652 | −635 | −615 | −644 | 1.08×10¹⁵ |
| 600 | 10¹⁹ | −0.262 | −494 | −549 | −532 | −511 | −540 | 3.58×10¹⁵ |
| 600 | 3×10¹⁹ | −0.205 | −399 | −454 | −437 | −416 | −446 | 1.07×10¹⁶ |
| 600 | 10²⁰ | −0.141 | −294 | −352 | −332 | −312 | −344 | 3.47×10¹⁶ |
| 600 | 3×10²⁰ | −0.080 | −195 | −262 | −236 | −217 | −253 | 9.70×10¹⁶ |
| 600 | 10²¹ | −0.001 | −82 | −184 | −130 | −118 | −176 | 2.49×10¹⁷ |
| 900 | 10¹⁷ | −0.769 | −936 | −1014 | −977 | −964 | −1030 | 2.87×10¹³ |
| 900 | 3×10¹⁷ | −0.684 | −841 | −919 | −882 | −869 | −935 | 8.60×10¹³ |
| 900 | 10¹⁸ | −0.591 | −737 | −815 | −778 | −766 | −831 | 2.87×10¹⁴ |
| 900 | 3×10¹⁸ | −0.506 | −643 | −721 | −684 | −671 | −737 | 8.60×10¹⁴ |
| 900 | 10¹⁹ | −0.412 | −539 | −617 | −580 | −567 | −633 | 2.86×10¹⁵ |
| 900 | 3×10¹⁹ | −0.326 | −444 | −523 | −485 | −473 | −539 | 8.56×10¹⁵ |
| 900 | 10²⁰ | −0.231 | −341 | −420 | −382 | −370 | −437 | 2.81×10¹⁶ |
| 900 | 3×10²⁰ | −0.141 | −248 | −329 | −289 | −278 | −348 | 8.14×10¹⁶ |
| 900 | 10²¹ | −0.027 | −155 | −237 | −194 | −189 | −263 | 2.44×10¹⁷ |

With four different tenths of the k-points left out of the fit, the mean S at 300 K and 10¹⁹ electrons per cm³ is −469.7, −469.7, −469.5 and −469.5.

### Limits

The error bar on a Seebeck coefficient from the bands alone is its largest change when a tenth of the k-points is left out of the fit. That covers the sampling alone, and not the functional or the model. Spin–orbit coupling is left out of F2-1, though heavy elements make up much of a band edge in the run that relaxed the cell, so that side's mass is uncertain. No power factor is given for holes. The holes' conductivity mass is over 3 electron masses, so they would go only about an atomic spacing between collisions, and band transport doesn't describe them. No power factor is given for electrons. The electrons' conductivity mass is over 3 electron masses, so they would go only about an atomic spacing between collisions, and band transport doesn't describe them. The holes are so heavy that they may hop, and the Seebeck coefficient of a band then doesn't apply. The electrons are so heavy that they may hop, and the Seebeck coefficient of a band then doesn't apply. The bands are taken as rigid, and as they are at 0 K. Whether the crystal can be doped so far, or survives these temperatures, isn't decided here.
